# Simulated properties of EuAs3W3O18, polymorph S1 (part 2 of 2)

The nominal charges in EuAs3W3O18 are Eu +3, As +5, W +6 and O -2. A structure search gave the polymorphs and their orderings their names. “The learned potential” is the interatomic potential of that search. PET-MAD and PET-OMat are open learned potentials, and are named wherever they're used. Our DFT code, like VASP, is a plane-wave DFT code. These logs supplement a report on the compound, whose other calculations supply the inputs that aren't derived here.

S1, an ordered state, as relaxed in r²SCAN+rVV10 with no U, in fractional coordinates:
Cc; a 13.375, b 6.435, c 15.305, α 90.0, β 93.1, γ 90.0
Eu 4a 0.340 0.255 0.918
As 4a 0.281 0.000 0.702
As 4a 0.020 0.972 0.751
As 4a 0.020 0.478 0.579
W 4a 0.319 0.495 0.658
W 4a 0.086 0.492 0.805
W 4a 0.092 0.989 0.531
O 4a 0.104 0.284 0.564
O 4a 0.349 0.779 0.696
O 4a 0.102 0.795 0.794
O 4a 0.072 0.693 0.537
O 4a 0.071 0.197 0.785
O 4a 0.329 0.199 0.642
O 4a 0.483 0.028 0.869
O 4a 0.489 0.458 0.957
O 4a 0.409 0.927 0.532
O 4a 0.402 0.434 0.784
O 4a 0.275 0.066 0.804
O 4a 0.190 0.461 0.878
O 4a 0.168 0.954 0.651
O 4a 0.480 0.488 0.642
O 4a 0.295 0.557 0.548
O 4a 0.203 0.490 0.707
O 4a 0.196 0.031 0.969
O 4a 0.011 0.526 0.687
Eu has 8 O at 2.25–2.57 Å; As has 4 O at 1.63–1.73 Å; W has 5 or 6 O at 1.73–2.23 Å (uncounted ones from 2.32).
By those neighbours, no two Eu share an anion; no two As share an anion; the W polyhedra share corners with one another and form isolated groups. All the bonds between cations and anions together form a three-dimensional network.

A calculation below may use another cell or other axes, or relax the structure again.

## Valence photoemission of EuAs3W3O18, polymorph S1

An X-ray ejects a valence electron from close to a nucleus, where its orbital is much as in the free atom. So the spectrum is the density of filled states, with each element's s, p, d and f parts weighted by that atomic shell's cross-section: I(E) = Σ (σ/s) × D(E), with s the share that is explained below. The weights fall at different rates as the photons harden, so two photon energies tell the orbitals apart.

The states are from r²SCAN+U, at a cutoff of 500 eV, on the structure that r²SCAN+rVV10 relaxed, and are repeated in LAK, a meta-GGA of another design, for an error bar. Their energies are Kohn–Sham levels, which put localised bands at too small a binding energy. Spin–orbit splitting, satellites, lifetimes and the angle of emission are left out. Spectra are broadened to 0.6 eV at half height.

A cross-section is for a whole electron, while D(E) counts only the part of each state that lies inside the atoms' spheres. So each cross-section is divided by the share of the free atom's orbital that lies inside the same sphere. That is rough where the share is small, as for a cation's empty outer shells.

Nothing bound by more than 34 eV is shown, nor these shells, which lie near that limit or are frozen in the core: W 4f.

Polymorph S1 has the space group Cc and 50 atoms in its cell.

Spins in S1 are collinear and opposed, the lowest order found in this cell, though all that were tried are within 1 meV a cell; in EuAsO4 are parallel (ferromagnetic), as relaxed, which need not be the lowest order. The atoms of S1 stay where they were relaxed with parallel spins, and ± leaves out relaxing them again. U − J is 7.5 eV on Eu (set by HSE06's gap), in r²SCAN and LAK alike. The orbitals' filling isn't controlled, so a shell that can be filled in several ways need not be in the lowest, or in the same one in every run.

For reference, WO3, As2O5 and EuAsO4 are relaxed in the same way and put through the same calculation. They made up the lowest mixture of competing phases at 0 K in the learned potential of the structure search. DFT may favour another mixture, so a sample that split could hold other phases, with other spectra.

The cross-sections are calculated for free atoms in their ground configurations, in the Hartree–Fock–Slater model, without relativity. For each electron of a shell l they are σ = (4π²αω/3)[l R(l − 1)² + (l + 1) R(l + 1)²]/(2l + 1), with R the radial dipole integral to the continuum. Each orbital is given the cross-section of the element's outermost shell of that kind. Where the filled s or p shell beneath is in the valence too, states within 6 eV of that deep band's peak are given the deep shell's cross-section instead. A d or f part with no such shell in the valence is mostly the neighbours' tails, and gets no weight.

| Shell | Level in the free atom (eV) | Barns per electron at 1.5 keV | Barns per electron at 6 keV | Radius set for the sphere (Å) | Share inside it |
| --- | --- | --- | --- | --- | --- |
| O 2s | -29.2 | 934 | 18.3 | 0.85 | 0.85 |
| O 2p | -14.2 | 63.5 | 0.31 | 0.85 | 0.778 |
| As 4s | -17.4 | 904 | 52.7 | 1.19 | 0.734 |
| As 4p | -7.9 | 534 | 13.2 | 1.19 | 0.496 |
| Eu 6p | -2.8 | 72.8 | 4.1 | 1.45 | 0.03 |
| Eu 5p | -27.3 | 1750 | 98.2 | 1.45 | 0.957 |
| Eu 5d | -4.6 | 692 | 15.1 | 1.45 | 0.615 |
| Eu 4f | -13.7 | 2410 | 10.2 | 1.45 | 0.995 |
| W 6s | -6.6 | 271 | 20.8 | 1.45 | 0.309 |
| W 6p | -3.4 | 113 | 7.55 | 1.45 | 0.0901 |
| W 5d | -9.3 | 1600 | 50.6 | 1.45 | 0.881 |
| Eu 6s | -4.9 | 163 | 11.7 | 1.45 | 0.115 |

### EuAs3W3O18, polymorph S1

In r²SCAN+U, on a 5×4×2 mesh, the highest filled level is at 1.8530 eV. The settings and the last cycles are below, and then, as a sample of VASP's projections, those of the highest filled band of spin up at the first k-point. The atoms are 36 O, 6 As, 2 Eu, 6 W, in that order.

```
ENCUT = 500
ISMEAR = 0
SIGMA = 0.03
ISPIN = 2
LDAU = True
LDAUL = -1 -1 3 -1
LDAUU = 0.0 0.0 7.5 0.0
METAGGA = R2SCAN
LORBIT = 1
RWIGS = 0.85 1.19 1.45 1.45

       N       E                     dE             d eps       ncg     rms          rms(c)
DAV:  30    -0.801507950964E+03   -0.49091E-03   -0.56279E-04 27120   0.894E-02    0.309E-01
DAV:  31    -0.801507934624E+03    0.16340E-04   -0.34356E-05 17336   0.325E-02
   1 F= -.80150793E+03 E0= -.80150793E+03  d E =-.136330E-14  mag=     0.0000

band   212 # energy    1.85298134 # occ.  1.00000000
ion      s     py     pz     px    dxy    dyz    dz2    dxz  x2-y2  fy3x2   fxyz   fyz2    fz3   fxz2   fzx2    fx3    tot
    1  0.000  0.000  0.000  0.000  0.000  0.000  0.000  0.000  0.000  0.000  0.000  0.000  0.000  0.000  0.000  0.000  0.000
    2  0.000  0.001  0.001  0.001  0.000  0.000  0.000  0.000  0.000  0.000  0.000  0.000  0.000  0.000  0.000  0.000  0.003
    3  0.000  0.000  0.000  0.000  0.000  0.000  0.000  0.000  0.000  0.000  0.000  0.000  0.000  0.000  0.000  0.000  0.001
    4  0.000  0.000  0.004  0.000  0.000  0.000  0.000  0.000  0.000  0.000  0.000  0.000  0.000  0.000  0.000  0.000  0.004
    5  0.000  0.000  0.000  0.000  0.000  0.000  0.000  0.000  0.000  0.000  0.000  0.000  0.000  0.000  0.000  0.000  0.001
    6  0.000  0.001  0.006  0.000  0.000  0.000  0.000  0.000  0.000  0.000  0.000  0.000  0.000  0.000  0.000  0.000  0.006
    7  0.000  0.000  0.074  0.009  0.000  0.000  0.000  0.000  0.000  0.000  0.000  0.000  0.000  0.000  0.000  0.000  0.083
    8  0.000  0.001  0.005  0.003  0.000  0.000  0.000  0.000  0.000  0.000  0.000  0.000  0.000  0.000  0.000  0.000  0.008
    9  0.000  0.000  0.050  0.014  0.000  0.000  0.000  0.000  0.000  0.000  0.000  0.000  0.000  0.000  0.000  0.000  0.064
   10  0.000  0.000  0.000  0.000  0.000  0.000  0.000  0.000  0.000  0.000  0.000  0.000  0.000  0.000  0.000  0.000  0.000
   11  0.000  0.000  0.000  0.024  0.000  0.000  0.000  0.000  0.000  0.000  0.000  0.000  0.000  0.000  0.000  0.000  0.024
   12  0.000  0.002  0.067  0.012  0.000  0.000  0.000  0.000  0.000  0.000  0.000  0.000  0.000  0.000  0.000  0.000  0.081
   13  0.000  0.001  0.002  0.000  0.000  0.000  0.000  0.000  0.000  0.000  0.000  0.000  0.000  0.000  0.000  0.000  0.004
   14  0.000  0.000  0.000  0.000  0.000  0.000  0.000  0.000  0.000  0.000  0.000  0.000  0.000  0.000  0.000  0.000  0.000
   15  0.000  0.001  0.002  0.021  0.000  0.000  0.000  0.000  0.000  0.000  0.000  0.000  0.000  0.000  0.000  0.000  0.025
   16  0.000  0.001  0.015  0.011  0.000  0.000  0.000  0.000  0.000  0.000  0.000  0.000  0.000  0.000  0.000  0.000  0.026
   17  0.000  0.000  0.007  0.000  0.000  0.000  0.000  0.000  0.000  0.000  0.000  0.000  0.000  0.000  0.000  0.000  0.008
   18  0.000  0.004  0.000  0.024  0.000  0.000  0.000  0.000  0.000  0.000  0.000  0.000  0.000  0.000  0.000  0.000  0.029
   19  0.000  0.000  0.004  0.001  0.000  0.000  0.000  0.000  0.000  0.000  0.000  0.000  0.000  0.000  0.000  0.000  0.005
   20  0.000  0.001  0.006  0.000  0.000  0.000  0.000  0.000  0.000  0.000  0.000  0.000  0.000  0.000  0.000  0.000  0.007
   21  0.000  0.000  0.000  0.000  0.000  0.000  0.000  0.000  0.000  0.000  0.000  0.000  0.000  0.000  0.000  0.000  0.001
   22  0.000  0.000  0.000  0.000  0.000  0.000  0.000  0.000  0.000  0.000  0.000  0.000  0.000  0.000  0.000  0.000  0.001
   23  0.000  0.000  0.000  0.000  0.000  0.000  0.000  0.000  0.000  0.000  0.000  0.000  0.000  0.000  0.000  0.000  0.001
   24  0.000  0.001  0.001  0.001  0.000  0.000  0.000  0.000  0.000  0.000  0.000  0.000  0.000  0.000  0.000  0.000  0.003
   25  0.000  0.000  0.062  0.008  0.000  0.000  0.000  0.000  0.000  0.000  0.000  0.000  0.000  0.000  0.000  0.000  0.070
   26  0.000  0.000  0.005  0.003  0.000  0.000  0.000  0.000  0.000  0.000  0.000  0.000  0.000  0.000  0.000  0.000  0.008
   27  0.000  0.000  0.063  0.018  0.000  0.000  0.000  0.000  0.000  0.000  0.000  0.000  0.000  0.000  0.000  0.000  0.081
   28  0.000  0.000  0.000  0.000  0.000  0.000  0.000  0.000  0.000  0.000  0.000  0.000  0.000  0.000  0.000  0.000  0.000
   29  0.000  0.000  0.000  0.019  0.000  0.000  0.000  0.000  0.000  0.000  0.000  0.000  0.000  0.000  0.000  0.000  0.020
   30  0.000  0.001  0.055  0.009  0.000  0.000  0.000  0.000  0.000  0.000  0.000  0.000  0.000  0.000  0.000  0.000  0.066
   31  0.000  0.001  0.002  0.000  0.000  0.000  0.000  0.000  0.000  0.000  0.000  0.000  0.000  0.000  0.000  0.000  0.004
   32  0.000  0.000  0.000  0.000  0.000  0.000  0.000  0.000  0.000  0.000  0.000  0.000  0.000  0.000  0.000  0.000  0.000
   33  0.000  0.002  0.002  0.022  0.000  0.000  0.000  0.000  0.000  0.000  0.000  0.000  0.000  0.000  0.000  0.000  0.025
   34  0.000  0.001  0.013  0.011  0.000  0.000  0.000  0.000  0.000  0.000  0.000  0.000  0.000  0.000  0.000  0.000  0.025
   35  0.000  0.000  0.007  0.000  0.000  0.000  0.000  0.000  0.000  0.000  0.000  0.000  0.000  0.000  0.000  0.000  0.007
   36  0.000  0.004  0.000  0.026  0.000  0.000  0.000  0.000  0.000  0.000  0.000  0.000  0.000  0.000  0.000  0.000  0.030
   37  0.000  0.000  0.000  0.000  0.000  0.000  0.000  0.000  0.000  0.000  0.000  0.000  0.000  0.000  0.000  0.000  0.002
   38  0.000  0.000  0.000  0.000  0.000  0.000  0.000  0.000  0.000  0.000  0.000  0.000  0.000  0.000  0.000  0.000  0.000
   39  0.000  0.000  0.001  0.000  0.000  0.000  0.000  0.000  0.000  0.000  0.000  0.000  0.000  0.001  0.000  0.000  0.004
   40  0.000  0.000  0.000  0.000  0.000  0.000  0.000  0.000  0.000  0.000  0.000  0.000  0.000  0.000  0.000  0.000  0.001
   41  0.000  0.000  0.000  0.000  0.000  0.000  0.000  0.000  0.000  0.000  0.000  0.000  0.000  0.000  0.000  0.000  0.000
   42  0.000  0.000  0.001  0.000  0.000  0.000  0.001  0.000  0.000  0.000  0.000  0.000  0.000  0.002  0.000  0.000  0.005
   43  0.000  0.000  0.000  0.000  0.000  0.000  0.000  0.000  0.000  0.000  0.000  0.000  0.000  0.000  0.000  0.000  0.003
   44  0.000  0.000  0.000  0.000  0.000  0.000  0.000  0.000  0.000  0.000  0.000  0.000  0.000  0.000  0.000  0.000  0.002
   45  0.000  0.001  0.002  0.000  0.000  0.000  0.000  0.000  0.000  0.000  0.000  0.000  0.000  0.002  0.000  0.000  0.006
   46  0.000  0.000  0.000  0.004  0.000  0.000  0.001  0.000  0.000  0.001  0.000  0.000  0.000  0.004  0.000  0.001  0.012
   47  0.000  0.000  0.000  0.000  0.000  0.000  0.000  0.000  0.000  0.000  0.000  0.000  0.000  0.001  0.000  0.000  0.001
   48  0.000  0.001  0.002  0.000  0.000  0.000  0.000  0.000  0.000  0.000  0.000  0.000  0.000  0.002  0.000  0.000  0.006
   49  0.000  0.000  0.001  0.004  0.000  0.000  0.001  0.000  0.000  0.001  0.000  0.000  0.000  0.003  0.000  0.001  0.010
   50  0.000  0.000  0.000  0.000  0.000  0.000  0.000  0.000  0.000  0.000  0.000  0.000  0.000  0.001  0.000  0.000  0.002
tot    0.003  0.029  0.462  0.247  0.001  0.001  0.003  0.002  0.001  0.002  0.001  0.001  0.000  0.016  0.001  0.003  0.774
```

The run in LAK gave nothing, since the electrons didn't settle.

The filled states of r²SCAN+U, per eV and atom, summed from VASP's projections with a Gaussian of standard deviation 0.15 eV, and the two spectra in barns per eV and atom, are below. Rows with next to no filled states are left out.

| Binding energy (eV) | O s | O p | As s | As p | As d | As f | Eu p | Eu d | Eu f | W s | W p | W d | W f | At 1.5 keV | At 6 keV |
| --- | --- | --- | --- | --- | --- | --- | --- | --- | --- | --- | --- | --- | --- | --- | --- |
| -0.4 | 0.000 | 0.001 | 0.000 | 0.000 | 0.000 | 0.000 | 0.000 | 0.000 | 0.000 | 0.000 | 0.000 | 0.000 | 0.000 | 2.74 | 0.0524 |
| -0.2 | 0.000 | 0.028 | 0.000 | 0.000 | 0.000 | 0.000 | 0.000 | 0.000 | 0.000 | 0.000 | 0.000 | 0.000 | 0.001 | 11.3 | 0.21 |
| 0.0 | 0.001 | 0.176 | 0.000 | 0.000 | 0.002 | 0.002 | 0.000 | 0.001 | 0.000 | 0.000 | 0.002 | 0.002 | 0.003 | 30.6 | 0.547 |
| 0.2 | 0.002 | 0.442 | 0.000 | 0.001 | 0.005 | 0.005 | 0.001 | 0.002 | 0.001 | 0.000 | 0.004 | 0.004 | 0.008 | 58 | 1.02 |
| 0.4 | 0.003 | 0.659 | 0.000 | 0.002 | 0.009 | 0.007 | 0.001 | 0.003 | 0.002 | 0.001 | 0.005 | 0.008 | 0.012 | 84.3 | 1.5 |
| 0.6 | 0.003 | 0.726 | 0.000 | 0.002 | 0.011 | 0.007 | 0.001 | 0.003 | 0.002 | 0.001 | 0.006 | 0.011 | 0.015 | 102 | 1.9 |
| 0.8 | 0.004 | 0.713 | 0.000 | 0.003 | 0.012 | 0.006 | 0.001 | 0.003 | 0.002 | 0.001 | 0.007 | 0.015 | 0.017 | 111 | 2.21 |
| 1.0 | 0.004 | 0.679 | 0.000 | 0.003 | 0.013 | 0.005 | 0.001 | 0.003 | 0.002 | 0.001 | 0.009 | 0.017 | 0.017 | 114 | 2.44 |
| 1.2 | 0.004 | 0.630 | 0.000 | 0.004 | 0.013 | 0.005 | 0.001 | 0.003 | 0.001 | 0.001 | 0.009 | 0.018 | 0.017 | 113 | 2.59 |
| 1.4 | 0.004 | 0.516 | 0.000 | 0.004 | 0.012 | 0.004 | 0.001 | 0.003 | 0.001 | 0.002 | 0.009 | 0.019 | 0.015 | 112 | 2.78 |
| 1.6 | 0.004 | 0.468 | 0.001 | 0.004 | 0.012 | 0.003 | 0.002 | 0.003 | 0.001 | 0.002 | 0.011 | 0.022 | 0.014 | 115 | 3.11 |
| 1.8 | 0.004 | 0.441 | 0.001 | 0.004 | 0.012 | 0.003 | 0.002 | 0.004 | 0.001 | 0.003 | 0.013 | 0.023 | 0.012 | 124 | 3.64 |
| 2.0 | 0.005 | 0.408 | 0.001 | 0.005 | 0.011 | 0.002 | 0.002 | 0.004 | 0.001 | 0.006 | 0.018 | 0.025 | 0.011 | 141 | 4.45 |
| 2.2 | 0.007 | 0.435 | 0.001 | 0.007 | 0.011 | 0.002 | 0.003 | 0.005 | 0.002 | 0.010 | 0.023 | 0.034 | 0.010 | 164 | 5.39 |
| 2.4 | 0.009 | 0.444 | 0.001 | 0.009 | 0.011 | 0.002 | 0.003 | 0.005 | 0.002 | 0.011 | 0.024 | 0.044 | 0.009 | 183 | 6.04 |
| 2.6 | 0.009 | 0.369 | 0.001 | 0.010 | 0.009 | 0.001 | 0.002 | 0.004 | 0.002 | 0.008 | 0.018 | 0.050 | 0.007 | 195 | 6.33 |
| 2.8 | 0.008 | 0.328 | 0.001 | 0.011 | 0.007 | 0.001 | 0.001 | 0.003 | 0.002 | 0.006 | 0.015 | 0.068 | 0.006 | 212 | 6.71 |
| 3.0 | 0.008 | 0.311 | 0.001 | 0.011 | 0.006 | 0.001 | 0.001 | 0.003 | 0.002 | 0.006 | 0.012 | 0.086 | 0.006 | 235 | 7.33 |
| 3.2 | 0.007 | 0.302 | 0.001 | 0.010 | 0.006 | 0.001 | 0.001 | 0.003 | 0.002 | 0.007 | 0.009 | 0.100 | 0.005 | 266 | 8.21 |
| 3.4 | 0.008 | 0.343 | 0.002 | 0.013 | 0.007 | 0.001 | 0.002 | 0.003 | 0.003 | 0.009 | 0.009 | 0.120 | 0.005 | 303 | 9.24 |
| 3.6 | 0.010 | 0.381 | 0.002 | 0.017 | 0.008 | 0.002 | 0.002 | 0.005 | 0.005 | 0.009 | 0.009 | 0.136 | 0.006 | 329 | 9.93 |
| 3.8 | 0.009 | 0.354 | 0.003 | 0.017 | 0.008 | 0.001 | 0.002 | 0.005 | 0.005 | 0.006 | 0.007 | 0.132 | 0.005 | 327 | 9.73 |
| 4.0 | 0.008 | 0.321 | 0.002 | 0.015 | 0.008 | 0.001 | 0.002 | 0.004 | 0.006 | 0.004 | 0.006 | 0.121 | 0.004 | 300 | 8.66 |
| 4.2 | 0.007 | 0.247 | 0.002 | 0.012 | 0.007 | 0.001 | 0.001 | 0.002 | 0.009 | 0.004 | 0.005 | 0.091 | 0.002 | 276 | 7.15 |
| 4.4 | 0.007 | 0.177 | 0.002 | 0.016 | 0.004 | 0.000 | 0.001 | 0.002 | 0.031 | 0.004 | 0.004 | 0.055 | 0.002 | 308 | 5.96 |
| 4.6 | 0.008 | 0.163 | 0.002 | 0.026 | 0.003 | 0.000 | 0.001 | 0.002 | 0.107 | 0.005 | 0.004 | 0.036 | 0.001 | 423 | 5.74 |
| 4.8 | 0.008 | 0.170 | 0.002 | 0.031 | 0.002 | 0.000 | 0.001 | 0.002 | 0.221 | 0.007 | 0.004 | 0.035 | 0.002 | 525 | 6.07 |
| 5.0 | 0.008 | 0.183 | 0.001 | 0.035 | 0.002 | 0.000 | 0.001 | 0.002 | 0.165 | 0.008 | 0.006 | 0.041 | 0.003 | 491 | 5.97 |
| 5.2 | 0.008 | 0.162 | 0.001 | 0.036 | 0.002 | 0.000 | 0.000 | 0.001 | 0.051 | 0.005 | 0.007 | 0.035 | 0.003 | 401 | 5.49 |
| 5.4 | 0.007 | 0.154 | 0.001 | 0.039 | 0.002 | 0.000 | 0.000 | 0.001 | 0.084 | 0.004 | 0.007 | 0.032 | 0.003 | 424 | 5.54 |
| 5.6 | 0.007 | 0.165 | 0.001 | 0.041 | 0.002 | 0.000 | 0.000 | 0.001 | 0.194 | 0.005 | 0.006 | 0.038 | 0.002 | 528 | 6.19 |
| 5.8 | 0.008 | 0.179 | 0.002 | 0.044 | 0.002 | 0.000 | 0.000 | 0.001 | 0.209 | 0.004 | 0.006 | 0.047 | 0.002 | 538 | 6.63 |
| 6.0 | 0.008 | 0.194 | 0.002 | 0.050 | 0.002 | 0.000 | 0.000 | 0.001 | 0.076 | 0.005 | 0.005 | 0.053 | 0.002 | 414 | 6.53 |
| 6.2 | 0.006 | 0.207 | 0.003 | 0.057 | 0.004 | 0.001 | 0.000 | 0.001 | 0.009 | 0.010 | 0.003 | 0.057 | 0.001 | 278 | 6.11 |
| 6.4 | 0.007 | 0.196 | 0.003 | 0.056 | 0.004 | 0.001 | 0.000 | 0.000 | 0.002 | 0.011 | 0.002 | 0.052 | 0.001 | 188 | 5.12 |
| 6.6 | 0.006 | 0.113 | 0.002 | 0.033 | 0.002 | 0.000 | 0.000 | 0.000 | 0.001 | 0.006 | 0.001 | 0.028 | 0.000 | 114 | 3.33 |
| 6.8 | 0.001 | 0.022 | 0.001 | 0.007 | 0.000 | 0.000 | 0.000 | 0.000 | 0.000 | 0.001 | 0.000 | 0.006 | 0.000 | 50.1 | 1.48 |
| 7.0 | 0.000 | 0.001 | 0.000 | 0.000 | 0.000 | 0.000 | 0.000 | 0.000 | 0.000 | 0.000 | 0.000 | 0.000 | 0.000 | 13.9 | 0.409 |
| 8.2 | 0.001 | 0.001 | 0.001 | 0.000 | 0.000 | 0.000 | 0.000 | 0.000 | 0.000 | 0.000 | 0.000 | 0.000 | 0.000 | 16.5 | 0.717 |
| 8.4 | 0.008 | 0.017 | 0.015 | 0.000 | 0.000 | 0.000 | 0.000 | 0.000 | 0.000 | 0.000 | 0.002 | 0.002 | 0.001 | 47.3 | 2.05 |
| 8.6 | 0.024 | 0.049 | 0.042 | 0.001 | 0.000 | 0.000 | 0.001 | 0.000 | 0.000 | 0.001 | 0.004 | 0.006 | 0.002 | 87.8 | 3.8 |
| 8.8 | 0.024 | 0.053 | 0.044 | 0.002 | 0.000 | 0.000 | 0.001 | 0.000 | 0.000 | 0.002 | 0.004 | 0.009 | 0.001 | 125 | 5.39 |
| 9.0 | 0.038 | 0.087 | 0.072 | 0.003 | 0.000 | 0.000 | 0.001 | 0.000 | 0.000 | 0.005 | 0.005 | 0.017 | 0.002 | 149 | 6.4 |
| 9.2 | 0.031 | 0.075 | 0.062 | 0.003 | 0.000 | 0.000 | 0.001 | 0.000 | 0.000 | 0.005 | 0.003 | 0.016 | 0.001 | 140 | 6 |
| 9.4 | 0.017 | 0.042 | 0.034 | 0.001 | 0.000 | 0.000 | 0.000 | 0.000 | 0.000 | 0.003 | 0.001 | 0.010 | 0.001 | 105 | 4.48 |
| 9.6 | 0.013 | 0.033 | 0.028 | 0.001 | 0.000 | 0.000 | 0.000 | 0.000 | 0.000 | 0.003 | 0.001 | 0.008 | 0.000 | 70.2 | 3.01 |
| 9.8 | 0.007 | 0.018 | 0.015 | 0.001 | 0.000 | 0.000 | 0.000 | 0.000 | 0.000 | 0.002 | 0.000 | 0.005 | 0.000 | 41.3 | 1.77 |
| 10.0 | 0.002 | 0.004 | 0.004 | 0.000 | 0.000 | 0.000 | 0.000 | 0.000 | 0.000 | 0.000 | 0.000 | 0.001 | 0.000 | 18.2 | 0.776 |
| 10.2 | 0.000 | 0.000 | 0.000 | 0.000 | 0.000 | 0.000 | 0.000 | 0.000 | 0.000 | 0.000 | 0.000 | 0.000 | 0.000 | 5.21 | 0.223 |
| 15.8 | 0.002 | 0.000 | 0.000 | 0.000 | 0.000 | 0.000 | 0.002 | 0.000 | 0.000 | 0.000 | 0.000 | 0.000 | 0.000 | 36.8 | 1.62 |
| 16.0 | 0.022 | 0.001 | 0.000 | 0.001 | 0.000 | 0.000 | 0.027 | 0.000 | 0.000 | 0.000 | 0.001 | 0.002 | 0.001 | 105 | 4.61 |
| 16.2 | 0.060 | 0.003 | 0.001 | 0.002 | 0.001 | 0.000 | 0.073 | 0.000 | 0.000 | 0.001 | 0.004 | 0.006 | 0.001 | 193 | 8.37 |
| 16.4 | 0.083 | 0.004 | 0.001 | 0.003 | 0.001 | 0.000 | 0.097 | 0.000 | 0.000 | 0.002 | 0.005 | 0.008 | 0.002 | 250 | 10.4 |
| 16.6 | 0.088 | 0.003 | 0.001 | 0.002 | 0.001 | 0.000 | 0.063 | 0.000 | 0.000 | 0.002 | 0.006 | 0.009 | 0.002 | 273 | 10.2 |
| 16.8 | 0.156 | 0.003 | 0.000 | 0.002 | 0.001 | 0.000 | 0.025 | 0.000 | 0.000 | 0.003 | 0.011 | 0.017 | 0.004 | 328 | 10.3 |
| 17.0 | 0.291 | 0.004 | 0.001 | 0.003 | 0.001 | 0.000 | 0.022 | 0.000 | 0.000 | 0.007 | 0.020 | 0.029 | 0.008 | 431 | 12.2 |
| 17.2 | 0.409 | 0.006 | 0.001 | 0.006 | 0.002 | 0.000 | 0.024 | 0.001 | 0.000 | 0.012 | 0.025 | 0.036 | 0.012 | 490 | 13.4 |
| 17.4 | 0.296 | 0.005 | 0.002 | 0.010 | 0.004 | 0.001 | 0.021 | 0.001 | 0.000 | 0.008 | 0.014 | 0.020 | 0.007 | 446 | 12.1 |
| 17.6 | 0.210 | 0.004 | 0.002 | 0.012 | 0.004 | 0.001 | 0.019 | 0.001 | 0.000 | 0.004 | 0.007 | 0.010 | 0.003 | 377 | 10.2 |
| 17.8 | 0.232 | 0.003 | 0.002 | 0.010 | 0.004 | 0.001 | 0.022 | 0.000 | 0.000 | 0.005 | 0.008 | 0.015 | 0.004 | 368 | 9.98 |
| 18.0 | 0.254 | 0.003 | 0.001 | 0.010 | 0.004 | 0.001 | 0.029 | 0.000 | 0.000 | 0.006 | 0.008 | 0.016 | 0.004 | 417 | 11.2 |
| 18.2 | 0.343 | 0.004 | 0.001 | 0.022 | 0.010 | 0.001 | 0.030 | 0.000 | 0.000 | 0.003 | 0.007 | 0.013 | 0.003 | 502 | 13.3 |
| 18.4 | 0.437 | 0.005 | 0.001 | 0.031 | 0.013 | 0.002 | 0.048 | 0.000 | 0.000 | 0.003 | 0.008 | 0.014 | 0.004 | 575 | 15.2 |
| 18.6 | 0.417 | 0.005 | 0.001 | 0.030 | 0.012 | 0.002 | 0.049 | 0.000 | 0.000 | 0.005 | 0.007 | 0.014 | 0.003 | 575 | 15.3 |
| 18.8 | 0.355 | 0.005 | 0.001 | 0.027 | 0.010 | 0.002 | 0.041 | 0.000 | 0.000 | 0.006 | 0.005 | 0.011 | 0.002 | 491 | 13 |
| 19.0 | 0.230 | 0.003 | 0.001 | 0.018 | 0.006 | 0.001 | 0.024 | 0.000 | 0.000 | 0.005 | 0.002 | 0.007 | 0.001 | 364 | 9.49 |
| 19.2 | 0.174 | 0.003 | 0.001 | 0.015 | 0.004 | 0.001 | 0.006 | 0.000 | 0.000 | 0.006 | 0.001 | 0.004 | 0.001 | 251 | 6.43 |
| 19.4 | 0.115 | 0.002 | 0.000 | 0.010 | 0.003 | 0.000 | 0.004 | 0.000 | 0.000 | 0.004 | 0.001 | 0.003 | 0.000 | 183 | 5.44 |
| 19.6 | 0.025 | 0.001 | 0.001 | 0.002 | 0.000 | 0.000 | 0.031 | 0.000 | 0.000 | 0.001 | 0.000 | 0.001 | 0.000 | 192 | 8.14 |
| 19.8 | 0.038 | 0.001 | 0.005 | 0.001 | 0.000 | 0.000 | 0.157 | 0.000 | 0.000 | 0.001 | 0.001 | 0.001 | 0.000 | 265 | 13 |
| 20.0 | 0.051 | 0.002 | 0.008 | 0.002 | 0.000 | 0.000 | 0.165 | 0.000 | 0.000 | 0.001 | 0.001 | 0.001 | 0.000 | 290 | 14.1 |
| 20.2 | 0.057 | 0.003 | 0.017 | 0.001 | 0.000 | 0.001 | 0.045 | 0.000 | 0.000 | 0.001 | 0.001 | 0.001 | 0.000 | 258 | 11.2 |
| 20.4 | 0.142 | 0.007 | 0.048 | 0.000 | 0.000 | 0.003 | 0.021 | 0.000 | 0.000 | 0.001 | 0.001 | 0.002 | 0.001 | 250 | 9.3 |
| 20.6 | 0.161 | 0.007 | 0.054 | 0.000 | 0.000 | 0.003 | 0.025 | 0.000 | 0.000 | 0.001 | 0.001 | 0.003 | 0.001 | 244 | 8.47 |
| 20.8 | 0.097 | 0.005 | 0.032 | 0.000 | 0.000 | 0.002 | 0.012 | 0.000 | 0.000 | 0.001 | 0.001 | 0.002 | 0.000 | 206 | 6.93 |
| 21.0 | 0.108 | 0.005 | 0.036 | 0.000 | 0.000 | 0.002 | 0.004 | 0.000 | 0.000 | 0.002 | 0.001 | 0.001 | 0.000 | 158 | 5.17 |
| 21.2 | 0.071 | 0.003 | 0.024 | 0.000 | 0.000 | 0.001 | 0.002 | 0.000 | 0.000 | 0.002 | 0.001 | 0.001 | 0.000 | 104 | 3.32 |
| 21.4 | 0.012 | 0.001 | 0.004 | 0.000 | 0.000 | 0.000 | 0.000 | 0.000 | 0.000 | 0.000 | 0.000 | 0.000 | 0.000 | 46.7 | 1.48 |
| 21.6 | 0.000 | 0.000 | 0.000 | 0.000 | 0.000 | 0.000 | 0.000 | 0.000 | 0.000 | 0.000 | 0.000 | 0.000 | 0.000 | 12.6 | 0.399 |

The peaks at 1.5 keV are below.

| Phase | Binding energy (eV) | In LAK (eV) | Height (b/eV per atom) | Made of |
| --- | --- | --- | --- | --- |
| S1 | 3.7 | none | 332 | W d 71% |
| S1 | 4.9 | none | 526 | Eu f 72%, W d 13% |
| S1 | 5.7 | none | 553 | Eu f 71%, W d 14% |
| S1 | 9.1 | none | 149 | As s 48%, O s 22%, W d 17% |
| S1 | 17.2 | none | 490 | O s 73%, W d 10% |
| S1 | 18.5 | none | 587 | O s 75%, Eu p 14% |
| S1 | 20.0 | none | 290 | Eu p 73%, O s 21% |

### WO3, a competing phase

In r²SCAN, on a 4×4×4 mesh, the highest filled level is at 2.4646 eV. The settings and the last cycles are below, and then, as a sample of VASP's projections, those of the highest filled band at the first k-point. The atoms are 24 O, 8 W, in that order.

```
ENCUT = 500
ISMEAR = 0
SIGMA = 0.03
METAGGA = R2SCAN
LORBIT = 1
RWIGS = 0.85 1.45

       N       E                     dE             d eps       ncg     rms          rms(c)
DAV:   6    -0.646267448167E+03   -0.43875E-04   -0.22049E-04  9788   0.747E-02    0.518E-02
DAV:   7    -0.646267452430E+03   -0.42631E-05   -0.20952E-05  5788   0.365E-02
   1 F= -.64626745E+03 E0= -.64626745E+03  d E =-.295701E-64

band   128 # energy    2.46463494 # occ.  2.00000000
ion      s     py     pz     px    dxy    dyz    dz2    dxz  x2-y2  fy3x2   fxyz   fyz2    fz3   fxz2   fzx2    fx3    tot
    1  0.000  0.001  0.028  0.004  0.000  0.000  0.000  0.000  0.000  0.000  0.000  0.000  0.000  0.000  0.000  0.000  0.033
    2  0.000  0.001  0.028  0.004  0.000  0.000  0.000  0.000  0.000  0.000  0.000  0.000  0.000  0.000  0.000  0.000  0.033
    3  0.000  0.000  0.012  0.003  0.000  0.000  0.000  0.000  0.000  0.000  0.000  0.000  0.000  0.000  0.000  0.000  0.015
    4  0.000  0.000  0.012  0.003  0.000  0.000  0.000  0.000  0.000  0.000  0.000  0.000  0.000  0.000  0.000  0.000  0.015
    5  0.000  0.001  0.028  0.004  0.000  0.000  0.000  0.000  0.000  0.000  0.000  0.000  0.000  0.000  0.000  0.000  0.033
    6  0.000  0.001  0.028  0.004  0.000  0.000  0.000  0.000  0.000  0.000  0.000  0.000  0.000  0.000  0.000  0.000  0.033
    7  0.000  0.000  0.012  0.003  0.000  0.000  0.000  0.000  0.000  0.000  0.000  0.000  0.000  0.000  0.000  0.000  0.015
    8  0.000  0.000  0.012  0.003  0.000  0.000  0.000  0.000  0.000  0.000  0.000  0.000  0.000  0.000  0.000  0.000  0.015
    9  0.000  0.007  0.019  0.001  0.000  0.000  0.000  0.000  0.000  0.000  0.000  0.000  0.000  0.000  0.000  0.000  0.027
   10  0.000  0.007  0.019  0.001  0.000  0.000  0.000  0.000  0.000  0.000  0.000  0.000  0.000  0.000  0.000  0.000  0.027
   11  0.000  0.000  0.029  0.002  0.000  0.000  0.000  0.000  0.000  0.000  0.000  0.000  0.000  0.000  0.000  0.000  0.032
   12  0.000  0.000  0.029  0.002  0.000  0.000  0.000  0.000  0.000  0.000  0.000  0.000  0.000  0.000  0.000  0.000  0.032
   13  0.000  0.000  0.029  0.002  0.000  0.000  0.000  0.000  0.000  0.000  0.000  0.000  0.000  0.000  0.000  0.000  0.032
   14  0.000  0.000  0.029  0.002  0.000  0.000  0.000  0.000  0.000  0.000  0.000  0.000  0.000  0.000  0.000  0.000  0.032
   15  0.000  0.007  0.019  0.001  0.000  0.000  0.000  0.000  0.000  0.000  0.000  0.000  0.000  0.000  0.000  0.000  0.027
   16  0.000  0.007  0.019  0.001  0.000  0.000  0.000  0.000  0.000  0.000  0.000  0.000  0.000  0.000  0.000  0.000  0.027
   17  0.000  0.015  0.001  0.019  0.000  0.000  0.000  0.000  0.000  0.000  0.000  0.000  0.000  0.000  0.000  0.000  0.034
   18  0.000  0.015  0.001  0.019  0.000  0.000  0.000  0.000  0.000  0.000  0.000  0.000  0.000  0.000  0.000  0.000  0.034
   19  0.000  0.016  0.000  0.029  0.000  0.000  0.000  0.000  0.000  0.000  0.000  0.000  0.000  0.000  0.000  0.000  0.046
   20  0.000  0.016  0.000  0.029  0.000  0.000  0.000  0.000  0.000  0.000  0.000  0.000  0.000  0.000  0.000  0.000  0.046
   21  0.000  0.016  0.000  0.029  0.000  0.000  0.000  0.000  0.000  0.000  0.000  0.000  0.000  0.000  0.000  0.000  0.046
   22  0.000  0.016  0.000  0.029  0.000  0.000  0.000  0.000  0.000  0.000  0.000  0.000  0.000  0.000  0.000  0.000  0.046
   23  0.000  0.015  0.001  0.019  0.000  0.000  0.000  0.000  0.000  0.000  0.000  0.000  0.000  0.000  0.000  0.000  0.034
   24  0.000  0.015  0.001  0.019  0.000  0.000  0.000  0.000  0.000  0.000  0.000  0.000  0.000  0.000  0.000  0.000  0.034
   25  0.000  0.000  0.000  0.000  0.000  0.000  0.000  0.000  0.001  0.000  0.000  0.000  0.000  0.000  0.001  0.000  0.004
   26  0.000  0.000  0.000  0.000  0.000  0.000  0.000  0.000  0.001  0.000  0.000  0.000  0.000  0.000  0.001  0.000  0.004
   27  0.000  0.000  0.000  0.000  0.001  0.000  0.000  0.000  0.001  0.000  0.000  0.000  0.000  0.000  0.000  0.000  0.004
   28  0.000  0.000  0.000  0.000  0.001  0.000  0.000  0.000  0.001  0.000  0.000  0.000  0.000  0.000  0.000  0.000  0.004
   29  0.000  0.000  0.000  0.000  0.001  0.000  0.000  0.000  0.001  0.000  0.000  0.000  0.000  0.000  0.000  0.000  0.004
   30  0.000  0.000  0.000  0.000  0.001  0.000  0.000  0.000  0.001  0.000  0.000  0.000  0.000  0.000  0.000  0.000  0.004
   31  0.000  0.000  0.000  0.000  0.000  0.000  0.000  0.000  0.001  0.000  0.000  0.000  0.000  0.000  0.001  0.000  0.004
   32  0.000  0.000  0.000  0.000  0.000  0.000  0.000  0.000  0.001  0.000  0.000  0.000  0.000  0.000  0.001  0.000  0.004
tot    0.003  0.156  0.356  0.232  0.003  0.002  0.000  0.001  0.009  0.001  0.000  0.001  0.002  0.002  0.005  0.000  0.774
```

In LAK, on a 4×4×4 mesh, the highest filled level is at 2.5985 eV. The settings and the last cycles are below, and then, as a sample of VASP's projections, those of the highest filled band at the first k-point. The atoms are 24 O, 8 W, in that order.

```
ENCUT = 500
ISMEAR = 0
SIGMA = 0.03
METAGGA = LAK
LORBIT = 1
RWIGS = 0.85 1.45

       N       E                     dE             d eps       ncg     rms          rms(c)
DAV:   6     0.164811445668E+03   -0.95281E-04   -0.56161E-04 12244   0.116E-01    0.287E-01
DAV:   7     0.164811462750E+03    0.17082E-04   -0.22730E-05  5908   0.306E-02
   1 F= 0.16481146E+03 E0= 0.16481146E+03  d E =-.623474E-17

band   128 # energy    2.59849734 # occ.  2.00000000
ion      s     py     pz     px    dxy    dyz    dz2    dxz  x2-y2  fy3x2   fxyz   fyz2    fz3   fxz2   fzx2    fx3    tot
    1  0.000  0.001  0.028  0.004  0.000  0.000  0.000  0.000  0.000  0.000  0.000  0.000  0.000  0.000  0.000  0.000  0.033
    2  0.000  0.001  0.028  0.004  0.000  0.000  0.000  0.000  0.000  0.000  0.000  0.000  0.000  0.000  0.000  0.000  0.033
    3  0.000  0.000  0.012  0.003  0.000  0.000  0.000  0.000  0.000  0.000  0.000  0.000  0.000  0.000  0.000  0.000  0.015
    4  0.000  0.000  0.012  0.003  0.000  0.000  0.000  0.000  0.000  0.000  0.000  0.000  0.000  0.000  0.000  0.000  0.015
    5  0.000  0.001  0.028  0.004  0.000  0.000  0.000  0.000  0.000  0.000  0.000  0.000  0.000  0.000  0.000  0.000  0.033
    6  0.000  0.001  0.028  0.004  0.000  0.000  0.000  0.000  0.000  0.000  0.000  0.000  0.000  0.000  0.000  0.000  0.033
    7  0.000  0.000  0.012  0.003  0.000  0.000  0.000  0.000  0.000  0.000  0.000  0.000  0.000  0.000  0.000  0.000  0.015
    8  0.000  0.000  0.012  0.003  0.000  0.000  0.000  0.000  0.000  0.000  0.000  0.000  0.000  0.000  0.000  0.000  0.015
    9  0.000  0.007  0.019  0.001  0.000  0.000  0.000  0.000  0.000  0.000  0.000  0.000  0.000  0.000  0.000  0.000  0.026
   10  0.000  0.007  0.019  0.001  0.000  0.000  0.000  0.000  0.000  0.000  0.000  0.000  0.000  0.000  0.000  0.000  0.026
   11  0.000  0.000  0.029  0.002  0.000  0.000  0.000  0.000  0.000  0.000  0.000  0.000  0.000  0.000  0.000  0.000  0.031
   12  0.000  0.000  0.029  0.002  0.000  0.000  0.000  0.000  0.000  0.000  0.000  0.000  0.000  0.000  0.000  0.000  0.031
   13  0.000  0.000  0.029  0.002  0.000  0.000  0.000  0.000  0.000  0.000  0.000  0.000  0.000  0.000  0.000  0.000  0.031
   14  0.000  0.000  0.029  0.002  0.000  0.000  0.000  0.000  0.000  0.000  0.000  0.000  0.000  0.000  0.000  0.000  0.031
   15  0.000  0.007  0.019  0.001  0.000  0.000  0.000  0.000  0.000  0.000  0.000  0.000  0.000  0.000  0.000  0.000  0.026
   16  0.000  0.007  0.019  0.001  0.000  0.000  0.000  0.000  0.000  0.000  0.000  0.000  0.000  0.000  0.000  0.000  0.026
   17  0.000  0.015  0.001  0.018  0.000  0.000  0.000  0.000  0.000  0.000  0.000  0.000  0.000  0.000  0.000  0.000  0.034
   18  0.000  0.015  0.001  0.018  0.000  0.000  0.000  0.000  0.000  0.000  0.000  0.000  0.000  0.000  0.000  0.000  0.034
   19  0.000  0.016  0.000  0.029  0.000  0.000  0.000  0.000  0.000  0.000  0.000  0.000  0.000  0.000  0.000  0.000  0.046
   20  0.000  0.016  0.000  0.029  0.000  0.000  0.000  0.000  0.000  0.000  0.000  0.000  0.000  0.000  0.000  0.000  0.046
   21  0.000  0.016  0.000  0.029  0.000  0.000  0.000  0.000  0.000  0.000  0.000  0.000  0.000  0.000  0.000  0.000  0.046
   22  0.000  0.016  0.000  0.029  0.000  0.000  0.000  0.000  0.000  0.000  0.000  0.000  0.000  0.000  0.000  0.000  0.046
   23  0.000  0.015  0.001  0.018  0.000  0.000  0.000  0.000  0.000  0.000  0.000  0.000  0.000  0.000  0.000  0.000  0.034
   24  0.000  0.015  0.001  0.018  0.000  0.000  0.000  0.000  0.000  0.000  0.000  0.000  0.000  0.000  0.000  0.000  0.034
   25  0.000  0.000  0.000  0.000  0.000  0.000  0.000  0.000  0.001  0.000  0.000  0.000  0.000  0.000  0.001  0.000  0.004
   26  0.000  0.000  0.000  0.000  0.000  0.000  0.000  0.000  0.001  0.000  0.000  0.000  0.000  0.000  0.001  0.000  0.004
   27  0.000  0.000  0.000  0.000  0.001  0.000  0.000  0.000  0.001  0.000  0.000  0.000  0.000  0.000  0.000  0.000  0.004
   28  0.000  0.000  0.000  0.000  0.001  0.000  0.000  0.000  0.001  0.000  0.000  0.000  0.000  0.000  0.000  0.000  0.004
   29  0.000  0.000  0.000  0.000  0.001  0.000  0.000  0.000  0.001  0.000  0.000  0.000  0.000  0.000  0.000  0.000  0.004
   30  0.000  0.000  0.000  0.000  0.001  0.000  0.000  0.000  0.001  0.000  0.000  0.000  0.000  0.000  0.000  0.000  0.004
   31  0.000  0.000  0.000  0.000  0.000  0.000  0.000  0.000  0.001  0.000  0.000  0.000  0.000  0.000  0.001  0.000  0.004
   32  0.000  0.000  0.000  0.000  0.000  0.000  0.000  0.000  0.001  0.000  0.000  0.000  0.000  0.000  0.001  0.000  0.004
tot    0.002  0.159  0.355  0.228  0.003  0.002  0.000  0.001  0.009  0.001  0.000  0.001  0.002  0.002  0.005  0.000  0.771
```

The filled states of r²SCAN, per eV and atom, summed from VASP's projections with a Gaussian of standard deviation 0.15 eV, and the two spectra in barns per eV and atom, are below. Rows with next to no filled states are left out.

| Binding energy (eV) | O s | O p | W s | W p | W d | W f | At 1.5 keV | At 6 keV |
| --- | --- | --- | --- | --- | --- | --- | --- | --- |
| -0.4 | 0.000 | 0.001 | 0.000 | 0.000 | 0.000 | 0.000 | 3.53 | 0.0654 |
| -0.2 | 0.000 | 0.037 | 0.000 | 0.000 | 0.000 | 0.001 | 14.8 | 0.28 |
| 0.0 | 0.001 | 0.271 | 0.001 | 0.003 | 0.003 | 0.006 | 38.3 | 0.743 |
| 0.2 | 0.001 | 0.598 | 0.003 | 0.007 | 0.008 | 0.017 | 65.9 | 1.31 |
| 0.4 | 0.002 | 0.692 | 0.003 | 0.009 | 0.011 | 0.025 | 84.6 | 1.74 |
| 0.6 | 0.002 | 0.584 | 0.002 | 0.008 | 0.013 | 0.027 | 98.4 | 2.11 |
| 0.8 | 0.003 | 0.737 | 0.002 | 0.010 | 0.022 | 0.045 | 119 | 2.7 |
| 1.0 | 0.005 | 0.852 | 0.002 | 0.014 | 0.034 | 0.055 | 137 | 3.27 |
| 1.2 | 0.006 | 0.672 | 0.002 | 0.013 | 0.036 | 0.044 | 133 | 3.37 |
| 1.4 | 0.005 | 0.451 | 0.002 | 0.011 | 0.029 | 0.031 | 114 | 3.15 |
| 1.6 | 0.003 | 0.242 | 0.001 | 0.010 | 0.020 | 0.017 | 111 | 3.52 |
| 1.8 | 0.002 | 0.251 | 0.002 | 0.025 | 0.040 | 0.017 | 151 | 5.25 |
| 2.0 | 0.003 | 0.393 | 0.005 | 0.039 | 0.085 | 0.025 | 212 | 7.54 |
| 2.2 | 0.003 | 0.374 | 0.005 | 0.035 | 0.096 | 0.020 | 260 | 9.34 |
| 2.4 | 0.004 | 0.395 | 0.010 | 0.045 | 0.101 | 0.020 | 304 | 11.1 |
| 2.6 | 0.006 | 0.505 | 0.015 | 0.063 | 0.133 | 0.024 | 344 | 12.7 |
| 2.8 | 0.006 | 0.459 | 0.011 | 0.056 | 0.135 | 0.019 | 356 | 13 |
| 3.0 | 0.005 | 0.387 | 0.008 | 0.045 | 0.130 | 0.013 | 346 | 12.4 |
| 3.2 | 0.005 | 0.358 | 0.008 | 0.037 | 0.135 | 0.011 | 338 | 11.8 |
| 3.4 | 0.005 | 0.339 | 0.008 | 0.028 | 0.143 | 0.010 | 339 | 11.5 |
| 3.6 | 0.005 | 0.341 | 0.008 | 0.022 | 0.158 | 0.010 | 339 | 11.3 |
| 3.8 | 0.005 | 0.306 | 0.010 | 0.019 | 0.144 | 0.008 | 328 | 11 |
| 4.0 | 0.006 | 0.301 | 0.017 | 0.021 | 0.133 | 0.009 | 311 | 10.5 |
| 4.2 | 0.006 | 0.275 | 0.017 | 0.018 | 0.126 | 0.008 | 296 | 10.1 |
| 4.4 | 0.004 | 0.220 | 0.013 | 0.014 | 0.108 | 0.007 | 311 | 10.7 |
| 4.6 | 0.005 | 0.306 | 0.019 | 0.024 | 0.157 | 0.010 | 386 | 13.2 |
| 4.8 | 0.007 | 0.462 | 0.025 | 0.036 | 0.250 | 0.015 | 449 | 15.2 |
| 5.0 | 0.004 | 0.366 | 0.013 | 0.022 | 0.214 | 0.010 | 397 | 13.3 |
| 5.2 | 0.001 | 0.166 | 0.007 | 0.006 | 0.100 | 0.003 | 262 | 8.79 |
| 5.4 | 0.001 | 0.081 | 0.017 | 0.002 | 0.033 | 0.002 | 179 | 6.38 |
| 5.6 | 0.002 | 0.139 | 0.034 | 0.006 | 0.061 | 0.003 | 222 | 8.17 |
| 5.8 | 0.004 | 0.282 | 0.049 | 0.013 | 0.162 | 0.006 | 336 | 12 |
| 6.0 | 0.004 | 0.328 | 0.037 | 0.015 | 0.226 | 0.006 | 403 | 13.9 |
| 6.2 | 0.002 | 0.229 | 0.023 | 0.007 | 0.172 | 0.003 | 379 | 12.8 |
| 6.4 | 0.001 | 0.205 | 0.021 | 0.002 | 0.165 | 0.002 | 308 | 10.2 |
| 6.6 | 0.000 | 0.135 | 0.013 | 0.001 | 0.112 | 0.001 | 205 | 6.74 |
| 6.8 | 0.000 | 0.026 | 0.002 | 0.000 | 0.022 | 0.000 | 94.9 | 3.09 |
| 7.0 | 0.000 | 0.001 | 0.000 | 0.000 | 0.001 | 0.000 | 26.9 | 0.873 |
| 16.6 | 0.001 | 0.000 | 0.000 | 0.000 | 0.000 | 0.000 | 46.7 | 1.18 |
| 16.8 | 0.045 | 0.000 | 0.000 | 0.005 | 0.001 | 0.002 | 196 | 4.96 |
| 17.0 | 0.337 | 0.001 | 0.003 | 0.036 | 0.012 | 0.014 | 501 | 12.6 |
| 17.2 | 0.793 | 0.003 | 0.009 | 0.078 | 0.037 | 0.032 | 810 | 20.3 |
| 17.4 | 0.756 | 0.003 | 0.010 | 0.068 | 0.047 | 0.028 | 916 | 22.8 |
| 17.6 | 0.546 | 0.003 | 0.008 | 0.036 | 0.060 | 0.015 | 892 | 22 |
| 17.8 | 0.669 | 0.004 | 0.012 | 0.034 | 0.092 | 0.014 | 884 | 21.6 |
| 18.0 | 0.614 | 0.003 | 0.013 | 0.024 | 0.098 | 0.010 | 848 | 20.6 |
| 18.2 | 0.515 | 0.002 | 0.021 | 0.014 | 0.079 | 0.007 | 744 | 18.2 |
| 18.4 | 0.437 | 0.002 | 0.035 | 0.010 | 0.046 | 0.006 | 611 | 15.2 |
| 18.6 | 0.364 | 0.002 | 0.040 | 0.007 | 0.026 | 0.005 | 463 | 11.7 |
| 18.8 | 0.220 | 0.001 | 0.029 | 0.003 | 0.011 | 0.003 | 299 | 7.69 |
| 19.0 | 0.083 | 0.000 | 0.013 | 0.001 | 0.002 | 0.001 | 150 | 3.9 |
| 19.2 | 0.017 | 0.000 | 0.003 | 0.000 | 0.000 | 0.000 | 54.8 | 1.44 |
| 19.4 | 0.001 | 0.000 | 0.000 | 0.000 | 0.000 | 0.000 | 13.9 | 0.368 |

The peaks at 1.5 keV are below. A peak's place in LAK is the energy that has the same share of the electrons above it.

| Phase | Binding energy (eV) | In LAK (eV) | Height (b/eV per atom) | Made of |
| --- | --- | --- | --- | --- |
| WO3 | 1.1 ± <0.1 | 1.1 | 138 | W d 42%, O p 42%, W p 11% |
| WO3 | 2.8 ± <0.1 | 2.8 | 356 | W d 67%, W p 19%, O p 10% |
| WO3 | 4.8 ± <0.1 | 4.8 | 449 | W d 81% |
| WO3 | 6.0 ± 0.1 | 6.1 | 403 | W d 82% |
| WO3 | 17.4 ± 0.6 | 18.0 | 916 | O s 82% |

### As2O5, a competing phase

In r²SCAN, on a 6×3×3 mesh, the highest filled level is at 1.0495 eV. The settings and the last cycles are below, and then, as a sample of VASP's projections, those of the highest filled band at the first k-point. The atoms are 20 O, 8 As, in that order.

```
ENCUT = 500
ISMEAR = 0
SIGMA = 0.03
METAGGA = R2SCAN
LORBIT = 1
RWIGS = 0.85 1.19

       N       E                     dE             d eps       ncg     rms          rms(c)
DAV:   5    -0.271701217544E+03    0.35327E-03   -0.18914E-03  7656   0.300E-01    0.287E-02
DAV:   6    -0.271701227197E+03   -0.96536E-05   -0.25849E-04  5016   0.112E-01
   1 F= -.27170123E+03 E0= -.27170123E+03  d E =-.120501E-26

band   120 # energy    1.04710852 # occ.  2.00000000
ion      s     py     pz     px    dxy    dyz    dz2    dxz  x2-y2    tot
    1  0.000  0.002  0.001  0.006  0.000  0.000  0.000  0.000  0.000  0.008
    2  0.000  0.002  0.001  0.006  0.000  0.000  0.000  0.000  0.000  0.008
    3  0.000  0.002  0.001  0.006  0.000  0.000  0.000  0.000  0.000  0.008
    4  0.000  0.002  0.001  0.006  0.000  0.000  0.000  0.000  0.000  0.008
    5  0.000  0.002  0.002  0.010  0.000  0.000  0.000  0.000  0.000  0.014
    6  0.000  0.002  0.002  0.010  0.000  0.000  0.000  0.000  0.000  0.014
    7  0.000  0.002  0.002  0.010  0.000  0.000  0.000  0.000  0.000  0.014
    8  0.000  0.002  0.002  0.010  0.000  0.000  0.000  0.000  0.000  0.014
    9  0.000  0.005  0.056  0.060  0.000  0.000  0.000  0.000  0.000  0.122
   10  0.000  0.005  0.056  0.060  0.000  0.000  0.000  0.000  0.000  0.122
   11  0.000  0.005  0.056  0.060  0.000  0.000  0.000  0.000  0.000  0.122
   12  0.000  0.005  0.056  0.060  0.000  0.000  0.000  0.000  0.000  0.122
   13  0.000  0.004  0.009  0.006  0.000  0.000  0.000  0.000  0.000  0.019
   14  0.000  0.004  0.009  0.006  0.000  0.000  0.000  0.000  0.000  0.019
   15  0.000  0.004  0.009  0.006  0.000  0.000  0.000  0.000  0.000  0.019
   16  0.000  0.004  0.009  0.006  0.000  0.000  0.000  0.000  0.000  0.019
   17  0.000  0.002  0.011  0.009  0.000  0.000  0.000  0.000  0.000  0.022
   18  0.000  0.002  0.011  0.009  0.000  0.000  0.000  0.000  0.000  0.022
   19  0.000  0.002  0.011  0.009  0.000  0.000  0.000  0.000  0.000  0.022
   20  0.000  0.002  0.011  0.009  0.000  0.000  0.000  0.000  0.000  0.022
   21  0.000  0.000  0.000  0.000  0.000  0.000  0.000  0.001  0.000  0.002
   22  0.000  0.000  0.000  0.000  0.000  0.000  0.000  0.001  0.000  0.002
   23  0.000  0.000  0.000  0.000  0.000  0.000  0.000  0.001  0.000  0.002
   24  0.000  0.000  0.000  0.000  0.000  0.000  0.000  0.001  0.000  0.002
   25  0.001  0.000  0.000  0.000  0.000  0.000  0.000  0.000  0.000  0.002
   26  0.001  0.000  0.000  0.000  0.000  0.000  0.000  0.000  0.000  0.002
   27  0.001  0.000  0.000  0.000  0.000  0.000  0.000  0.000  0.000  0.002
   28  0.001  0.000  0.000  0.000  0.000  0.000  0.000  0.000  0.000  0.002
tot    0.008  0.057  0.316  0.367  0.002  0.001  0.001  0.004  0.000  0.756
```

In LAK, on a 6×3×3 mesh, the highest filled level is at 1.1340 eV. The settings and the last cycles are below, and then, as a sample of VASP's projections, those of the highest filled band at the first k-point. The atoms are 20 O, 8 As, in that order.

```
ENCUT = 500
ISMEAR = 0
SIGMA = 0.03
METAGGA = LAK
LORBIT = 1
RWIGS = 0.85 1.19

       N       E                     dE             d eps       ncg     rms          rms(c)
DAV:  10    -0.254590265825E+02    0.50468E-04   -0.53174E-06  2984   0.157E-02    0.119E-03
DAV:  11    -0.254590194787E+02    0.71038E-05   -0.24891E-06  2840   0.103E-02
   1 F= -.25459019E+02 E0= -.25459019E+02  d E =-.848059E-12

band   120 # energy    1.13399981 # occ.  2.00000000
ion      s     py     pz     px    dxy    dyz    dz2    dxz  x2-y2    tot
    1  0.000  0.002  0.001  0.005  0.000  0.000  0.000  0.000  0.000  0.008
    2  0.000  0.002  0.001  0.005  0.000  0.000  0.000  0.000  0.000  0.008
    3  0.000  0.002  0.001  0.005  0.000  0.000  0.000  0.000  0.000  0.008
    4  0.000  0.002  0.001  0.005  0.000  0.000  0.000  0.000  0.000  0.008
    5  0.000  0.002  0.002  0.010  0.000  0.000  0.000  0.000  0.000  0.014
    6  0.000  0.002  0.002  0.010  0.000  0.000  0.000  0.000  0.000  0.014
    7  0.000  0.002  0.002  0.010  0.000  0.000  0.000  0.000  0.000  0.014
    8  0.000  0.002  0.002  0.010  0.000  0.000  0.000  0.000  0.000  0.014
    9  0.000  0.006  0.056  0.059  0.000  0.000  0.000  0.000  0.000  0.121
   10  0.000  0.006  0.056  0.059  0.000  0.000  0.000  0.000  0.000  0.121
   11  0.000  0.006  0.056  0.059  0.000  0.000  0.000  0.000  0.000  0.121
   12  0.000  0.006  0.056  0.059  0.000  0.000  0.000  0.000  0.000  0.121
   13  0.000  0.004  0.009  0.007  0.000  0.000  0.000  0.000  0.000  0.020
   14  0.000  0.004  0.009  0.007  0.000  0.000  0.000  0.000  0.000  0.020
   15  0.000  0.004  0.009  0.007  0.000  0.000  0.000  0.000  0.000  0.020
   16  0.000  0.004  0.009  0.007  0.000  0.000  0.000  0.000  0.000  0.020
   17  0.000  0.002  0.011  0.010  0.000  0.000  0.000  0.000  0.000  0.023
   18  0.000  0.002  0.011  0.010  0.000  0.000  0.000  0.000  0.000  0.023
   19  0.000  0.002  0.011  0.010  0.000  0.000  0.000  0.000  0.000  0.023
   20  0.000  0.002  0.011  0.010  0.000  0.000  0.000  0.000  0.000  0.023
   21  0.000  0.000  0.000  0.000  0.000  0.000  0.000  0.001  0.000  0.002
   22  0.000  0.000  0.000  0.000  0.000  0.000  0.000  0.001  0.000  0.002
   23  0.000  0.000  0.000  0.000  0.000  0.000  0.000  0.001  0.000  0.002
   24  0.000  0.000  0.000  0.000  0.000  0.000  0.000  0.001  0.000  0.002
   25  0.001  0.000  0.000  0.000  0.000  0.000  0.000  0.000  0.000  0.002
   26  0.001  0.000  0.000  0.000  0.000  0.000  0.000  0.000  0.000  0.002
   27  0.001  0.000  0.000  0.000  0.000  0.000  0.000  0.000  0.000  0.002
   28  0.001  0.000  0.000  0.000  0.000  0.000  0.000  0.000  0.000  0.002
tot    0.007  0.059  0.315  0.365  0.002  0.001  0.001  0.004  0.000  0.754
```

The filled states of r²SCAN, per eV and atom, summed from VASP's projections with a Gaussian of standard deviation 0.15 eV, and the two spectra in barns per eV and atom, are below. Rows with next to no filled states are left out.

| Binding energy (eV) | O s | O p | As s | As p | As d | At 1.5 keV | At 6 keV |
| --- | --- | --- | --- | --- | --- | --- | --- |
| -0.4 | 0.000 | 0.002 | 0.000 | 0.000 | 0.000 | 1.64 | 0.0123 |
| -0.2 | 0.000 | 0.033 | 0.000 | 0.000 | 0.000 | 5.56 | 0.0416 |
| 0.0 | 0.000 | 0.147 | 0.000 | 0.001 | 0.001 | 11.8 | 0.0902 |
| 0.2 | 0.000 | 0.203 | 0.000 | 0.001 | 0.002 | 18.7 | 0.151 |
| 0.4 | 0.001 | 0.233 | 0.001 | 0.001 | 0.004 | 28.3 | 0.25 |
| 0.6 | 0.003 | 0.400 | 0.001 | 0.003 | 0.010 | 44.8 | 0.43 |
| 0.8 | 0.005 | 0.676 | 0.002 | 0.007 | 0.018 | 64.9 | 0.667 |
| 1.0 | 0.007 | 0.800 | 0.003 | 0.010 | 0.023 | 78.6 | 0.863 |
| 1.2 | 0.008 | 0.712 | 0.003 | 0.011 | 0.023 | 82.3 | 0.961 |
| 1.4 | 0.009 | 0.670 | 0.003 | 0.012 | 0.024 | 80.8 | 0.981 |
| 1.6 | 0.008 | 0.629 | 0.002 | 0.013 | 0.026 | 78.8 | 0.983 |
| 1.8 | 0.009 | 0.595 | 0.002 | 0.016 | 0.029 | 77.7 | 1.01 |
| 2.0 | 0.009 | 0.558 | 0.002 | 0.018 | 0.030 | 76.5 | 1.06 |
| 2.2 | 0.009 | 0.488 | 0.003 | 0.020 | 0.029 | 74.3 | 1.1 |
| 2.4 | 0.009 | 0.423 | 0.003 | 0.021 | 0.027 | 71.9 | 1.12 |
| 2.6 | 0.010 | 0.412 | 0.003 | 0.022 | 0.028 | 69.3 | 1.14 |
| 2.8 | 0.010 | 0.361 | 0.003 | 0.021 | 0.026 | 64.3 | 1.11 |
| 3.0 | 0.009 | 0.261 | 0.003 | 0.018 | 0.018 | 58.4 | 1.06 |
| 3.2 | 0.010 | 0.207 | 0.003 | 0.019 | 0.014 | 57.1 | 1.11 |
| 3.4 | 0.013 | 0.218 | 0.004 | 0.025 | 0.015 | 60.2 | 1.23 |
| 3.6 | 0.014 | 0.232 | 0.005 | 0.026 | 0.016 | 59.4 | 1.24 |
| 3.8 | 0.010 | 0.154 | 0.003 | 0.017 | 0.011 | 55 | 1.17 |
| 4.0 | 0.009 | 0.105 | 0.003 | 0.020 | 0.007 | 61.2 | 1.35 |
| 4.2 | 0.021 | 0.205 | 0.006 | 0.046 | 0.012 | 77.3 | 1.75 |
| 4.4 | 0.019 | 0.182 | 0.005 | 0.040 | 0.011 | 87.7 | 2 |
| 4.6 | 0.020 | 0.165 | 0.005 | 0.038 | 0.010 | 98.7 | 2.29 |
| 4.8 | 0.027 | 0.229 | 0.009 | 0.061 | 0.013 | 118 | 2.8 |
| 5.0 | 0.028 | 0.255 | 0.012 | 0.075 | 0.014 | 130 | 3.14 |
| 5.2 | 0.022 | 0.213 | 0.011 | 0.066 | 0.012 | 121 | 2.95 |
| 5.4 | 0.015 | 0.162 | 0.007 | 0.054 | 0.010 | 101 | 2.44 |
| 5.6 | 0.011 | 0.131 | 0.005 | 0.047 | 0.008 | 82.5 | 1.99 |
| 5.8 | 0.008 | 0.099 | 0.004 | 0.039 | 0.006 | 73.4 | 1.79 |
| 6.0 | 0.007 | 0.108 | 0.005 | 0.045 | 0.006 | 76.1 | 1.87 |
| 6.2 | 0.008 | 0.138 | 0.006 | 0.060 | 0.007 | 83.5 | 2.06 |
| 6.4 | 0.007 | 0.122 | 0.006 | 0.055 | 0.006 | 86.9 | 2.13 |
| 6.6 | 0.006 | 0.125 | 0.004 | 0.060 | 0.005 | 89.5 | 2.18 |
| 6.8 | 0.006 | 0.134 | 0.004 | 0.066 | 0.005 | 95.4 | 2.32 |
| 7.0 | 0.006 | 0.147 | 0.006 | 0.075 | 0.005 | 100 | 2.44 |
| 7.2 | 0.006 | 0.143 | 0.006 | 0.074 | 0.004 | 93.4 | 2.31 |
| 7.4 | 0.004 | 0.098 | 0.005 | 0.052 | 0.003 | 73.4 | 1.85 |
| 7.6 | 0.002 | 0.048 | 0.003 | 0.026 | 0.001 | 53.7 | 1.44 |
| 7.8 | 0.004 | 0.049 | 0.008 | 0.025 | 0.001 | 46.7 | 1.4 |
| 8.0 | 0.006 | 0.043 | 0.013 | 0.020 | 0.001 | 47.3 | 1.58 |
| 8.2 | 0.009 | 0.038 | 0.018 | 0.014 | 0.001 | 47.3 | 1.71 |
| 8.4 | 0.009 | 0.031 | 0.017 | 0.011 | 0.001 | 45.5 | 1.72 |
| 8.6 | 0.008 | 0.026 | 0.016 | 0.009 | 0.001 | 48.3 | 1.89 |
| 8.8 | 0.011 | 0.030 | 0.021 | 0.009 | 0.002 | 67.5 | 2.71 |
| 9.0 | 0.023 | 0.063 | 0.046 | 0.017 | 0.003 | 103 | 4.17 |
| 9.2 | 0.034 | 0.100 | 0.072 | 0.029 | 0.004 | 125 | 5.09 |
| 9.4 | 0.024 | 0.075 | 0.054 | 0.023 | 0.003 | 106 | 4.31 |
| 9.6 | 0.009 | 0.027 | 0.020 | 0.008 | 0.001 | 60.5 | 2.47 |
| 9.8 | 0.002 | 0.006 | 0.004 | 0.002 | 0.000 | 25.1 | 1.03 |
| 10.0 | 0.000 | 0.001 | 0.001 | 0.000 | 0.000 | 15.6 | 0.664 |
| 10.2 | 0.003 | 0.011 | 0.010 | 0.003 | 0.001 | 29.5 | 1.29 |
| 10.4 | 0.010 | 0.031 | 0.030 | 0.009 | 0.002 | 56.1 | 2.47 |
| 10.6 | 0.015 | 0.045 | 0.046 | 0.012 | 0.002 | 79.3 | 3.51 |
| 10.8 | 0.016 | 0.050 | 0.052 | 0.013 | 0.003 | 88.1 | 3.93 |
| 11.0 | 0.012 | 0.037 | 0.040 | 0.009 | 0.002 | 86.7 | 3.92 |
| 11.2 | 0.014 | 0.045 | 0.051 | 0.010 | 0.002 | 84.5 | 3.87 |
| 11.4 | 0.012 | 0.040 | 0.047 | 0.009 | 0.002 | 77.5 | 3.59 |
| 11.6 | 0.007 | 0.026 | 0.032 | 0.006 | 0.001 | 68.1 | 3.2 |
| 11.8 | 0.007 | 0.028 | 0.036 | 0.006 | 0.001 | 69.7 | 3.34 |
| 12.0 | 0.010 | 0.041 | 0.055 | 0.007 | 0.001 | 78.3 | 3.8 |
| 12.2 | 0.010 | 0.041 | 0.058 | 0.006 | 0.001 | 72.6 | 3.56 |
| 12.4 | 0.005 | 0.020 | 0.028 | 0.003 | 0.001 | 46.8 | 2.3 |
| 12.6 | 0.001 | 0.003 | 0.004 | 0.000 | 0.000 | 19.3 | 0.954 |
| 17.4 | 0.001 | 0.000 | 0.000 | 0.000 | 0.000 | 18.8 | 0.374 |
| 17.6 | 0.027 | 0.000 | 0.000 | 0.002 | 0.002 | 65.4 | 1.31 |
| 17.8 | 0.132 | 0.002 | 0.001 | 0.008 | 0.008 | 142 | 2.85 |
| 18.0 | 0.200 | 0.003 | 0.002 | 0.013 | 0.012 | 216 | 4.36 |
| 18.2 | 0.215 | 0.004 | 0.003 | 0.015 | 0.012 | 279 | 5.67 |
| 18.4 | 0.295 | 0.006 | 0.004 | 0.023 | 0.015 | 347 | 7.07 |
| 18.6 | 0.336 | 0.007 | 0.004 | 0.031 | 0.016 | 425 | 8.68 |
| 18.8 | 0.412 | 0.009 | 0.004 | 0.045 | 0.017 | 516 | 10.5 |
| 19.0 | 0.523 | 0.011 | 0.004 | 0.063 | 0.017 | 588 | 12 |
| 19.2 | 0.543 | 0.011 | 0.004 | 0.069 | 0.015 | 559 | 11.4 |
| 19.4 | 0.322 | 0.006 | 0.006 | 0.040 | 0.009 | 405 | 8.44 |
| 19.6 | 0.112 | 0.003 | 0.009 | 0.012 | 0.003 | 238 | 5.23 |
| 19.8 | 0.082 | 0.003 | 0.013 | 0.006 | 0.002 | 166 | 4.03 |
| 20.0 | 0.130 | 0.005 | 0.023 | 0.010 | 0.003 | 180 | 4.64 |
| 20.2 | 0.157 | 0.006 | 0.030 | 0.011 | 0.004 | 213 | 5.63 |
| 20.4 | 0.184 | 0.007 | 0.039 | 0.012 | 0.004 | 219 | 5.87 |
| 20.6 | 0.125 | 0.005 | 0.029 | 0.008 | 0.002 | 183 | 5.01 |
| 20.8 | 0.067 | 0.003 | 0.018 | 0.003 | 0.001 | 151 | 4.28 |
| 21.0 | 0.092 | 0.004 | 0.029 | 0.003 | 0.001 | 172 | 5.06 |
| 21.2 | 0.169 | 0.008 | 0.056 | 0.005 | 0.001 | 221 | 6.61 |
| 21.4 | 0.181 | 0.008 | 0.061 | 0.005 | 0.001 | 232 | 6.97 |
| 21.6 | 0.110 | 0.005 | 0.038 | 0.003 | 0.001 | 195 | 5.91 |
| 21.8 | 0.097 | 0.004 | 0.035 | 0.002 | 0.000 | 155 | 4.73 |
| 22.0 | 0.083 | 0.003 | 0.031 | 0.001 | 0.000 | 119 | 3.68 |
| 22.2 | 0.048 | 0.002 | 0.019 | 0.000 | 0.000 | 76.6 | 2.38 |
| 22.4 | 0.013 | 0.000 | 0.005 | 0.000 | 0.000 | 35.7 | 1.11 |
| 22.6 | 0.001 | 0.000 | 0.000 | 0.000 | 0.000 | 11 | 0.345 |

The peaks at 1.5 keV are below. A peak's place in LAK is the energy that has the same share of the electrons above it.

| Phase | Binding energy (eV) | In LAK (eV) | Height (b/eV per atom) | Made of |
| --- | --- | --- | --- | --- |
| As2O5 | 1.2 ± <0.1 | 1.2 | 82.3 | O p 71%, As p 14%, O s 10% |
| As2O5 | 5.0 ± <0.1 | 5.0 | 130 | As p 55%, O s 21%, O p 14% |
| As2O5 | 7.0 ± <0.1 | 7.0 | 100 | As p 75%, O p 11% |
| As2O5 | 9.2 ± <0.1 | 9.2 | 125 | As s 54%, O s 22%, As p 19% |
| As2O5 | 10.8 ± <0.1 | 10.8 | 88.1 | As s 65%, O s 18%, As p 14% |
| As2O5 | 12.1 ± 0.1 | 12.0 | 78.3 | As s 76%, O s 12% |
| As2O5 | 19.1 ± 0.5 | 19.6 | 591 | O s 88%, As p 11% |
| As2O5 | 20.3 ± 0.4 | 20.7 | 222 | O s 77%, As s 18% |
| As2O5 | 21.3 ± 0.4 | 21.7 | 234 | O s 71%, As s 27% |

### EuAsO4, a competing phase

In r²SCAN+U, on a 6×6×5 mesh, the highest filled level is at 3.7771 eV. The settings and the last cycles are below, and then, as a sample of VASP's projections, those of the highest filled band of spin up at the first k-point. The atoms are 8 O, 2 As, 2 Eu, in that order.

```
ENCUT = 500
ISMEAR = 0
SIGMA = 0.03
ISPIN = 2
LDAU = True
LDAUL = -1 -1 3
LDAUU = 0.0 0.0 7.5
METAGGA = R2SCAN
LORBIT = 1
RWIGS = 0.85 1.19 1.45

       N       E                     dE             d eps       ncg     rms          rms(c)
DAV:  37    -0.183016547470E+03   -0.10560E-03   -0.27034E-05 18680   0.967E-02    0.215E-02
DAV:  38    -0.183016549463E+03   -0.19929E-05   -0.37207E-05 18392   0.274E-02
   1 F= -.18301655E+03 E0= -.18301655E+03  d E =-.653291E-44  mag=    12.0000

band    62 # energy    3.77710240 # occ.  1.00000000
ion      s     py     pz     px    dxy    dyz    dz2    dxz  x2-y2  fy3x2   fxyz   fyz2    fz3   fxz2   fzx2    fx3    tot
    1  0.000  0.007  0.017  0.000  0.000  0.000  0.000  0.000  0.000  0.000  0.000  0.000  0.000  0.000  0.000  0.000  0.024
    2  0.000  0.007  0.017  0.000  0.000  0.000  0.000  0.000  0.000  0.000  0.000  0.000  0.000  0.000  0.000  0.000  0.024
    3  0.000  0.054  0.003  0.101  0.000  0.000  0.000  0.000  0.000  0.000  0.000  0.000  0.000  0.000  0.000  0.000  0.158
    4  0.000  0.054  0.003  0.101  0.000  0.000  0.000  0.000  0.000  0.000  0.000  0.000  0.000  0.000  0.000  0.000  0.158
    5  0.000  0.007  0.017  0.000  0.000  0.000  0.000  0.000  0.000  0.000  0.000  0.000  0.000  0.000  0.000  0.000  0.024
    6  0.000  0.007  0.017  0.000  0.000  0.000  0.000  0.000  0.000  0.000  0.000  0.000  0.000  0.000  0.000  0.000  0.024
    7  0.000  0.054  0.003  0.101  0.000  0.000  0.000  0.000  0.000  0.000  0.000  0.000  0.000  0.000  0.000  0.000  0.158
    8  0.000  0.054  0.003  0.101  0.000  0.000  0.000  0.000  0.000  0.000  0.000  0.000  0.000  0.000  0.000  0.000  0.158
    9  0.000  0.001  0.000  0.000  0.000  0.001  0.000  0.006  0.000  0.005  0.000  0.000  0.000  0.000  0.000  0.000  0.013
   10  0.000  0.001  0.000  0.000  0.000  0.001  0.000  0.006  0.000  0.005  0.000  0.000  0.000  0.000  0.000  0.000  0.013
   11  0.000  0.001  0.000  0.001  0.000  0.001  0.000  0.000  0.000  0.000  0.000  0.002  0.000  0.001  0.000  0.001  0.006
   12  0.000  0.001  0.000  0.001  0.000  0.001  0.000  0.000  0.000  0.000  0.000  0.002  0.000  0.001  0.000  0.001  0.006
tot    0.000  0.248  0.078  0.406  0.000  0.002  0.000  0.012  0.000  0.011  0.000  0.003  0.000  0.002  0.000  0.002  0.766
```

In LAK+U, on a 6×6×5 mesh, the highest filled level is at 3.9347 eV. The settings and the last cycles are below, and then, as a sample of VASP's projections, those of the highest filled band of spin up at the first k-point. The atoms are 8 O, 2 As, 2 Eu, in that order.

```
ENCUT = 500
ISMEAR = 0
SIGMA = 0.03
ISPIN = 2
LDAU = True
LDAUL = -1 -1 3
LDAUU = 0.0 0.0 7.5
METAGGA = LAK
LORBIT = 1
RWIGS = 0.85 1.19 1.45

       N       E                     dE             d eps       ncg     rms          rms(c)
DAV:  31     0.347523648803E+02   -0.12387E-04   -0.48218E-05 21312   0.285E-02    0.283E-01
DAV:  32     0.347523661667E+02    0.12865E-05   -0.23358E-05 18040   0.176E-02
   1 F= 0.34752366E+02 E0= 0.34752366E+02  d E =-.260035E-29  mag=    11.9999

band    62 # energy    3.93470085 # occ.  1.00000000
ion      s     py     pz     px    dxy    dyz    dz2    dxz  x2-y2  fy3x2   fxyz   fyz2    fz3   fxz2   fzx2    fx3    tot
    1  0.000  0.104  0.011  0.042  0.000  0.000  0.000  0.000  0.000  0.000  0.000  0.000  0.000  0.000  0.000  0.000  0.157
    2  0.000  0.104  0.011  0.042  0.000  0.000  0.000  0.000  0.000  0.000  0.000  0.000  0.000  0.000  0.000  0.000  0.157
    3  0.000  0.013  0.008  0.004  0.000  0.000  0.000  0.000  0.000  0.000  0.000  0.000  0.000  0.000  0.000  0.000  0.024
    4  0.000  0.013  0.008  0.004  0.000  0.000  0.000  0.000  0.000  0.000  0.000  0.000  0.000  0.000  0.000  0.000  0.024
    5  0.000  0.104  0.011  0.042  0.000  0.000  0.000  0.000  0.000  0.000  0.000  0.000  0.000  0.000  0.000  0.000  0.157
    6  0.000  0.103  0.011  0.042  0.000  0.000  0.000  0.000  0.000  0.000  0.000  0.000  0.000  0.000  0.000  0.000  0.157
    7  0.000  0.013  0.008  0.004  0.000  0.000  0.000  0.000  0.000  0.000  0.000  0.000  0.000  0.000  0.000  0.000  0.024
    8  0.000  0.013  0.008  0.004  0.000  0.000  0.000  0.000  0.000  0.000  0.000  0.000  0.000  0.000  0.000  0.000  0.024
    9  0.000  0.000  0.000  0.001  0.000  0.003  0.000  0.003  0.000  0.001  0.000  0.000  0.000  0.000  0.000  0.005  0.013
   10  0.000  0.000  0.000  0.001  0.000  0.003  0.000  0.003  0.000  0.001  0.000  0.000  0.000  0.000  0.000  0.005  0.013
   11  0.000  0.000  0.000  0.001  0.000  0.000  0.000  0.000  0.000  0.001  0.000  0.002  0.000  0.001  0.000  0.000  0.005
   12  0.000  0.000  0.000  0.001  0.000  0.000  0.000  0.000  0.000  0.001  0.000  0.002  0.000  0.001  0.000  0.000  0.005
tot    0.000  0.466  0.077  0.188  0.000  0.008  0.000  0.006  0.000  0.003  0.000  0.004  0.000  0.001  0.000  0.011  0.764
```

The filled states of r²SCAN+U, per eV and atom, summed from VASP's projections with a Gaussian of standard deviation 0.15 eV, and the two spectra in barns per eV and atom, are below. Rows with next to no filled states are left out.

| Binding energy (eV) | O s | O p | As s | As p | As d | As f | Eu s | Eu p | Eu d | Eu f | At 1.5 keV | At 6 keV |
| --- | --- | --- | --- | --- | --- | --- | --- | --- | --- | --- | --- | --- |
| -0.2 | 0.000 | 0.025 | 0.000 | 0.000 | 0.000 | 0.000 | 0.000 | 0.000 | 0.000 | 0.000 | 13.7 | 0.163 |
| 0.0 | 0.000 | 0.231 | 0.000 | 0.001 | 0.003 | 0.003 | 0.000 | 0.001 | 0.002 | 0.002 | 37.9 | 0.475 |
| 0.2 | 0.001 | 0.624 | 0.000 | 0.002 | 0.008 | 0.009 | 0.000 | 0.004 | 0.006 | 0.005 | 68.1 | 0.905 |
| 0.4 | 0.002 | 0.683 | 0.000 | 0.002 | 0.010 | 0.010 | 0.001 | 0.005 | 0.007 | 0.006 | 90.3 | 1.28 |
| 0.6 | 0.002 | 0.659 | 0.001 | 0.003 | 0.010 | 0.009 | 0.001 | 0.005 | 0.010 | 0.007 | 104 | 1.59 |
| 0.8 | 0.003 | 0.681 | 0.001 | 0.003 | 0.010 | 0.010 | 0.001 | 0.007 | 0.014 | 0.009 | 116 | 1.88 |
| 1.0 | 0.003 | 0.681 | 0.001 | 0.003 | 0.012 | 0.010 | 0.001 | 0.008 | 0.015 | 0.012 | 121 | 2.09 |
| 1.2 | 0.002 | 0.591 | 0.000 | 0.003 | 0.015 | 0.007 | 0.002 | 0.009 | 0.014 | 0.011 | 117 | 2.13 |
| 1.4 | 0.002 | 0.492 | 0.000 | 0.002 | 0.015 | 0.005 | 0.002 | 0.008 | 0.014 | 0.009 | 108 | 2.07 |
| 1.6 | 0.002 | 0.417 | 0.000 | 0.003 | 0.016 | 0.004 | 0.002 | 0.007 | 0.015 | 0.008 | 105 | 2.04 |
| 1.8 | 0.003 | 0.453 | 0.000 | 0.004 | 0.020 | 0.004 | 0.002 | 0.007 | 0.020 | 0.009 | 110 | 2.18 |
| 2.0 | 0.003 | 0.472 | 0.000 | 0.005 | 0.023 | 0.004 | 0.003 | 0.007 | 0.024 | 0.009 | 123 | 2.51 |
| 2.2 | 0.003 | 0.528 | 0.000 | 0.008 | 0.028 | 0.004 | 0.003 | 0.009 | 0.031 | 0.009 | 141 | 3.03 |
| 2.4 | 0.002 | 0.650 | 0.001 | 0.013 | 0.038 | 0.005 | 0.003 | 0.014 | 0.040 | 0.009 | 154 | 3.49 |
| 2.6 | 0.002 | 0.593 | 0.001 | 0.014 | 0.037 | 0.004 | 0.003 | 0.014 | 0.035 | 0.007 | 142 | 3.38 |
| 2.8 | 0.002 | 0.402 | 0.001 | 0.008 | 0.026 | 0.003 | 0.005 | 0.008 | 0.022 | 0.005 | 105 | 2.6 |
| 3.0 | 0.002 | 0.192 | 0.001 | 0.003 | 0.012 | 0.001 | 0.004 | 0.003 | 0.010 | 0.003 | 60.4 | 1.54 |
| 3.2 | 0.000 | 0.049 | 0.000 | 0.001 | 0.003 | 0.000 | 0.002 | 0.000 | 0.002 | 0.001 | 26.4 | 0.685 |
| 3.4 | 0.000 | 0.006 | 0.000 | 0.000 | 0.000 | 0.000 | 0.000 | 0.000 | 0.000 | 0.000 | 14.2 | 0.314 |
| 3.6 | 0.001 | 0.008 | 0.000 | 0.003 | 0.000 | 0.000 | 0.000 | 0.000 | 0.000 | 0.001 | 32.2 | 0.552 |
| 3.8 | 0.004 | 0.057 | 0.000 | 0.019 | 0.001 | 0.000 | 0.000 | 0.002 | 0.001 | 0.010 | 94.4 | 1.56 |
| 4.0 | 0.013 | 0.190 | 0.000 | 0.064 | 0.002 | 0.000 | 0.001 | 0.005 | 0.004 | 0.032 | 207 | 3.23 |
| 4.2 | 0.021 | 0.311 | 0.001 | 0.105 | 0.003 | 0.000 | 0.001 | 0.008 | 0.009 | 0.061 | 376 | 5.04 |
| 4.4 | 0.021 | 0.325 | 0.001 | 0.109 | 0.003 | 0.001 | 0.002 | 0.007 | 0.011 | 0.123 | 679 | 6.91 |
| 4.6 | 0.020 | 0.334 | 0.001 | 0.110 | 0.004 | 0.001 | 0.003 | 0.007 | 0.015 | 0.347 | 1200 | 9.29 |
| 4.8 | 0.017 | 0.323 | 0.001 | 0.106 | 0.004 | 0.000 | 0.003 | 0.007 | 0.015 | 0.812 | 1690 | 11.3 |
| 5.0 | 0.016 | 0.319 | 0.001 | 0.106 | 0.003 | 0.000 | 0.003 | 0.006 | 0.013 | 0.792 | 1670 | 10.9 |
| 5.2 | 0.014 | 0.285 | 0.000 | 0.097 | 0.002 | 0.000 | 0.004 | 0.004 | 0.012 | 0.305 | 1240 | 8.44 |
| 5.4 | 0.008 | 0.168 | 0.000 | 0.058 | 0.001 | 0.000 | 0.002 | 0.002 | 0.008 | 0.158 | 1150 | 7.02 |
| 5.6 | 0.003 | 0.059 | 0.000 | 0.019 | 0.000 | 0.000 | 0.001 | 0.001 | 0.003 | 0.722 | 1620 | 7.99 |
| 5.8 | 0.002 | 0.039 | 0.001 | 0.011 | 0.000 | 0.000 | 0.000 | 0.001 | 0.001 | 1.169 | 1780 | 8.07 |
| 6.0 | 0.001 | 0.013 | 0.000 | 0.004 | 0.000 | 0.000 | 0.000 | 0.000 | 0.000 | 0.353 | 1140 | 5.06 |
| 6.2 | 0.000 | 0.001 | 0.000 | 0.000 | 0.000 | 0.000 | 0.000 | 0.000 | 0.000 | 0.020 | 405 | 1.79 |
| 7.4 | 0.000 | 0.001 | 0.001 | 0.000 | 0.000 | 0.000 | 0.000 | 0.000 | 0.000 | 0.000 | 16.8 | 0.732 |
| 7.6 | 0.008 | 0.011 | 0.012 | 0.000 | 0.000 | 0.000 | 0.000 | 0.001 | 0.000 | 0.000 | 59.5 | 2.58 |
| 7.8 | 0.035 | 0.055 | 0.058 | 0.000 | 0.000 | 0.000 | 0.001 | 0.005 | 0.001 | 0.001 | 135 | 5.82 |
| 8.0 | 0.063 | 0.101 | 0.107 | 0.001 | 0.000 | 0.000 | 0.001 | 0.008 | 0.003 | 0.003 | 211 | 9.09 |
| 8.2 | 0.073 | 0.121 | 0.126 | 0.001 | 0.000 | 0.000 | 0.002 | 0.006 | 0.005 | 0.003 | 247 | 10.6 |
| 8.4 | 0.073 | 0.122 | 0.127 | 0.000 | 0.000 | 0.000 | 0.002 | 0.005 | 0.007 | 0.003 | 215 | 9.19 |
| 8.6 | 0.029 | 0.048 | 0.050 | 0.000 | 0.000 | 0.000 | 0.000 | 0.002 | 0.003 | 0.001 | 128 | 5.47 |
| 8.8 | 0.003 | 0.005 | 0.005 | 0.000 | 0.000 | 0.000 | 0.000 | 0.000 | 0.000 | 0.000 | 47.9 | 2.04 |
| 15.8 | 0.003 | 0.000 | 0.000 | 0.000 | 0.000 | 0.000 | 0.000 | 0.005 | 0.000 | 0.000 | 66.7 | 3.06 |
| 16.0 | 0.034 | 0.002 | 0.000 | 0.004 | 0.001 | 0.000 | 0.000 | 0.057 | 0.000 | 0.000 | 189 | 8.68 |
| 16.2 | 0.094 | 0.006 | 0.000 | 0.011 | 0.004 | 0.001 | 0.000 | 0.160 | 0.000 | 0.000 | 340 | 15.7 |
| 16.4 | 0.104 | 0.007 | 0.001 | 0.012 | 0.004 | 0.001 | 0.000 | 0.190 | 0.000 | 0.000 | 443 | 20.7 |
| 16.6 | 0.097 | 0.006 | 0.002 | 0.011 | 0.004 | 0.001 | 0.000 | 0.197 | 0.000 | 0.000 | 502 | 23.5 |
| 16.8 | 0.108 | 0.007 | 0.003 | 0.011 | 0.004 | 0.001 | 0.000 | 0.218 | 0.000 | 0.000 | 581 | 26.8 |
| 17.0 | 0.178 | 0.009 | 0.004 | 0.017 | 0.007 | 0.001 | 0.000 | 0.261 | 0.001 | 0.000 | 704 | 31.6 |
| 17.2 | 0.256 | 0.011 | 0.005 | 0.024 | 0.009 | 0.002 | 0.000 | 0.332 | 0.001 | 0.000 | 793 | 34.2 |
| 17.4 | 0.276 | 0.010 | 0.004 | 0.026 | 0.009 | 0.001 | 0.000 | 0.255 | 0.001 | 0.001 | 763 | 30.3 |
| 17.6 | 0.333 | 0.008 | 0.001 | 0.030 | 0.011 | 0.002 | 0.000 | 0.107 | 0.002 | 0.001 | 670 | 22.8 |
| 17.8 | 0.417 | 0.007 | 0.001 | 0.036 | 0.013 | 0.002 | 0.001 | 0.056 | 0.003 | 0.001 | 603 | 17.6 |
| 18.0 | 0.402 | 0.006 | 0.002 | 0.034 | 0.012 | 0.002 | 0.001 | 0.058 | 0.003 | 0.001 | 540 | 15.2 |
| 18.2 | 0.245 | 0.004 | 0.002 | 0.020 | 0.007 | 0.001 | 0.001 | 0.067 | 0.002 | 0.000 | 448 | 13.6 |
| 18.4 | 0.159 | 0.003 | 0.003 | 0.012 | 0.005 | 0.001 | 0.000 | 0.077 | 0.001 | 0.000 | 379 | 13 |
| 18.6 | 0.148 | 0.003 | 0.004 | 0.011 | 0.004 | 0.001 | 0.000 | 0.091 | 0.001 | 0.000 | 374 | 14.2 |
| 18.8 | 0.147 | 0.003 | 0.007 | 0.010 | 0.004 | 0.001 | 0.000 | 0.116 | 0.001 | 0.000 | 427 | 17.4 |
| 19.0 | 0.170 | 0.005 | 0.017 | 0.010 | 0.004 | 0.001 | 0.000 | 0.173 | 0.000 | 0.000 | 504 | 21.4 |
| 19.2 | 0.181 | 0.007 | 0.024 | 0.009 | 0.003 | 0.002 | 0.000 | 0.200 | 0.000 | 0.000 | 539 | 23.6 |
| 19.4 | 0.141 | 0.006 | 0.024 | 0.006 | 0.002 | 0.002 | 0.000 | 0.169 | 0.000 | 0.000 | 519 | 23.7 |
| 19.6 | 0.072 | 0.004 | 0.018 | 0.002 | 0.001 | 0.001 | 0.000 | 0.182 | 0.000 | 0.000 | 517 | 25.2 |
| 19.8 | 0.057 | 0.004 | 0.013 | 0.001 | 0.001 | 0.001 | 0.000 | 0.283 | 0.000 | 0.000 | 580 | 29.1 |
| 20.0 | 0.107 | 0.005 | 0.025 | 0.002 | 0.001 | 0.002 | 0.000 | 0.287 | 0.000 | 0.000 | 656 | 32.5 |
| 20.2 | 0.153 | 0.006 | 0.035 | 0.003 | 0.001 | 0.002 | 0.000 | 0.283 | 0.001 | 0.000 | 689 | 33.2 |
| 20.4 | 0.157 | 0.005 | 0.035 | 0.003 | 0.001 | 0.002 | 0.000 | 0.260 | 0.000 | 0.000 | 657 | 30.7 |
| 20.6 | 0.171 | 0.006 | 0.044 | 0.002 | 0.001 | 0.002 | 0.000 | 0.184 | 0.000 | 0.000 | 561 | 25.5 |
| 20.8 | 0.132 | 0.004 | 0.035 | 0.001 | 0.000 | 0.002 | 0.000 | 0.131 | 0.000 | 0.000 | 426 | 19 |
| 21.0 | 0.080 | 0.002 | 0.022 | 0.000 | 0.000 | 0.001 | 0.000 | 0.086 | 0.000 | 0.000 | 280 | 12.4 |
| 21.2 | 0.038 | 0.001 | 0.010 | 0.000 | 0.000 | 0.001 | 0.000 | 0.041 | 0.000 | 0.000 | 150 | 6.64 |
| 21.4 | 0.006 | 0.000 | 0.002 | 0.000 | 0.000 | 0.000 | 0.000 | 0.007 | 0.000 | 0.000 | 58.1 | 2.58 |
| 21.6 | 0.000 | 0.000 | 0.000 | 0.000 | 0.000 | 0.000 | 0.000 | 0.000 | 0.000 | 0.000 | 14.6 | 0.65 |

The peaks at 1.5 keV are below. A peak's place in LAK is the energy that has the same share of the electrons above it.

| Phase | Binding energy (eV) | In LAK (eV) | Height (b/eV per atom) | Made of |
| --- | --- | --- | --- | --- |
| EuAsO4 | 1.0 ± <0.1 | 1.0 | 121 | O p 43%, Eu f 21%, Eu p 16%, Eu d 13% |
| EuAsO4 | 2.4 ± <0.1 | 2.4 | 154 | O p 31%, Eu d 25%, Eu p 19%, Eu f 13% |
| EuAsO4 | 4.9 ± 0.1 | 5.0 | 1760 | Eu f 89% |
| EuAsO4 | 5.7 ± 0.2 | 5.9 | 1800 | Eu f 98% |
| EuAsO4 | 8.2 ± <0.1 | 8.2 | 247 | As s 56%, O s 29% |
| EuAsO4 | 17.2 ± 0.1 | 17.3 | 793 | Eu p 63%, O s 33% |
| EuAsO4 | 19.2 ± 0.2 | 19.4 | 539 | Eu p 61%, O s 32% |
| EuAsO4 | 20.2 ± 0.2 | 20.4 | 689 | Eu p 72%, O s 22% |

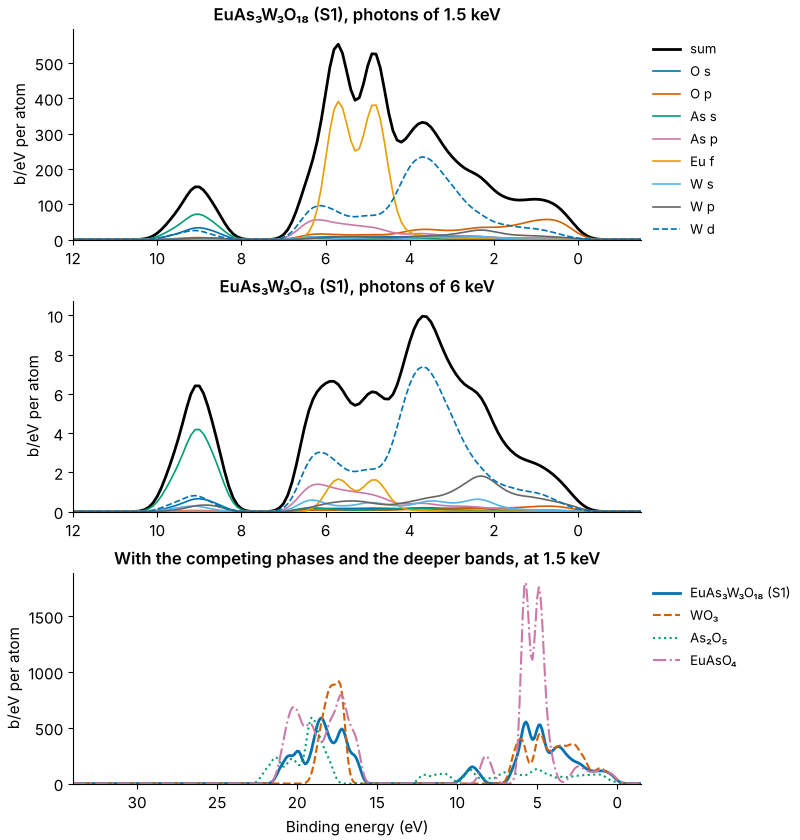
The valence photoemission of EuAs3W3O18 (S1) in r²SCAN+U without spin–orbit coupling, by orbital at two photon energies, and beside its competing phases. Each crystal's energies are counted from its own valence top, or Fermi level if it has no gap, and lines are drawn 0.6 eV wide. The first two panels are scaled to the upper band, so a deeper peak may run off them.

### Wall times

Each is the whole time from the start to the converged result. Like runs can differ several times over from one machine to another.

```
VASP, r²SCAN+U, valence states, EuAs3W3O18 (S1), 50 atoms, 500 eV, 5×4×2 k-points: 47.9 min on 16 virtual CPU cores (AMD EPYC)
VASP, r²SCAN, valence states, WO3, 32 atoms, 500 eV, 4×4×4 k-points: 5.5 min on 16 virtual CPU cores (AMD EPYC)
VASP, LAK, valence states, WO3, 32 atoms, 500 eV, 4×4×4 k-points: 5.7 min on 16 virtual CPU cores (AMD EPYC)
VASP, r²SCAN, valence states, As2O5, 28 atoms, 500 eV, 6×3×3 k-points: 1.9 min on 16 virtual CPU cores (AMD EPYC)
VASP, LAK, valence states, As2O5, 28 atoms, 500 eV, 6×3×3 k-points: 2.1 min on 16 virtual CPU cores (AMD EPYC)
VASP, r²SCAN+U, valence states, EuAsO4, 12 atoms, 500 eV, 6×6×5 k-points: 10.0 min on 16 virtual CPU cores (AMD EPYC)
VASP, LAK+U, valence states, EuAsO4, 12 atoms, 500 eV, 6×6×5 k-points: 8.3 min on 16 virtual CPU cores (AMD EPYC)
```

## Native point defects in polymorph S1 of EuAs₃W₃O₁₈

### The set-up

The host is state S1. Its space group is Cc, with 50 atoms in its smallest cell.

Each defect is put in a supercell of 100 atoms, whose edges are 7.42, 11.74 and 15.31 Å and whose angles are 91.8°, 92.8° and 81.0°. A defect lies 7.42 Å from its nearest image. The supercell's vectors are the rows (0, −1, 0), (−2, −1, 0) and (0, 0, −1) in the small cell's. The cell is held at the perfect crystal's size and shape, as suits a dilute defect, and all the atoms move, with no symmetry imposed.

The energies are from VASP in r²SCAN+rVV10, with plane waves to 420 eV and lighter PAW datasets than the crystal's own relaxation had, as is usual for supercells. The supercell has one k-point, (0.230, 0.312, −0.208), chosen so that the waves of the shortest lattice vectors are small there, which is meant to average a defect level's dispersion. A second point, (0.147, −0.438, 0.500), is used to measure the error of that choice. VASP's output for the small cell, with these settings, ended as follows.

```
       N       E                     dE             d eps       ncg     rms          rms(c)
...
DAV:  36    -0.777949985834E+03   -0.38932E-03   -0.95981E-05 11637   0.216E-01    0.174E+00
DAV:  37    -0.777949309999E+03    0.67583E-03   -0.54614E-05 10116   0.432E-01    0.173E+00
DAV:  38    -0.777949122354E+03    0.18765E-03   -0.37618E-05  9747   0.120E-01    0.169E+00
DAV:  39    -0.777950660935E+03   -0.15386E-02   -0.29891E-04 13572   0.928E-01    0.163E+00
DAV:  40    -0.777951561241E+03   -0.90031E-03   -0.25286E-04 13257   0.609E-01    0.160E+00
DAV:  41    -0.777952751411E+03   -0.11902E-02   -0.66591E-04 16326   0.112E+00    0.163E+00
DAV:  42    -0.777952968804E+03   -0.21739E-03   -0.68520E-04 18936   0.189E-01    0.173E+00
DAV:  43    -0.777952964844E+03    0.39604E-05   -0.20920E-04 13392   0.570E-02
   1 F= -.77795296E+03 E0= -.77795296E+03  d E =-.855292E-52  mag=    12.0000

  free  energy   TOTEN  =      -777.95296484 eV
  energy  without entropy=     -777.95296484  energy(sigma->0) =     -777.95296484
```

The perfect supercell's runs took 100 min of wall time on 16 CPU cores. VASP's last iterations for it, and its energy in eV, were these.

```
       N       E                     dE             d eps       ncg     rms          rms(c)
DAV:   1    -0.155581961030E+04   -0.15558E+04   -0.25907E-03   824   0.393E-01    0.144E-01
DAV:   2    -0.155581968324E+04   -0.72937E-04   -0.74170E-04   728   0.222E-01    0.188E-01
DAV:   3    -0.155581973876E+04   -0.55522E-04   -0.55504E-04   728   0.247E-01
   1 F= -.15558197E+04 E0= -.15558197E+04  d E =-.303701E-32  mag=    24.0000

  free  energy   TOTEN  =     -1555.81973876 eV
  energy  without entropy=    -1555.81973876  energy(sigma->0) =    -1555.81973876
```

With the second sampling of k, which measures the error of the first, it gave this.

```
   1 F= -.15561450E+04 E0= -.15561450E+04  d E =-.127674E-23  mag=    24.0000
```

Its levels round the gap, in eV, were these.

```
 spin component 1
 k-point     1 :       0.2300    0.3120   -0.2080
  band No.  band energies     occupation
    323       0.3172      1.00000
    324       0.3718      1.00000
    325       0.4128      1.00000
    326       0.4221      1.00000
    327       0.4777      1.00000
    328       0.4969      1.00000
    329       3.8458      0.00000
    330       3.9035      0.00000
    331       4.1259      0.00000
    332       4.1445      0.00000
    333       4.1471      0.00000
    334       4.1535      0.00000
 spin component 2
 k-point     1 :       0.2300    0.3120   -0.2080
  band No.  band energies     occupation
    299       0.3066      1.00000
    300       0.3478      1.00000
    301       0.4037      1.00000
    302       0.4138      1.00000
    303       0.4685      1.00000
    304       0.4870      1.00000
    305       3.8562      0.00000
    306       3.9119      0.00000
    307       4.1391      0.00000
    308       4.1736      0.00000
    309       4.3939      0.00000
    310       4.4321      0.00000
```

It printed this electrostatic potential at each atom, as an electron's energy in eV. Its atoms are O 1 to 72, As 73 to 84, Eu 85 to 88 and W 89 to 100.

```
       1 -77.0124       2 -77.1295       3 -77.3661       4 -77.1532       5 -77.4657
       6 -77.3033       7 -76.7344       8 -76.6441       9 -76.0541      10 -76.9379
      11 -76.0880      12 -76.5074      13 -76.9109      14 -77.4402      15 -76.9149
      16 -77.1717      17 -76.8207      18 -76.7783      19 -77.1755      20 -77.3220
      21 -77.4873      22 -77.0660      23 -77.3696      24 -77.1462      25 -76.7437
      26 -76.5471      27 -76.0572      28 -76.9586      29 -76.1232      30 -76.5164
      31 -76.9316      32 -77.4628      33 -76.9663      34 -77.1985      35 -76.7981
      36 -76.7824      37 -77.0372      38 -77.1420      39 -77.3471      40 -77.1381
      41 -77.4587      42 -77.2979      43 -76.6960      44 -76.6297      45 -76.0097
      46 -76.9812      47 -76.0923      48 -76.4900      49 -76.9010      50 -77.4358
      51 -76.9231      52 -77.1748      53 -76.8472      54 -76.7507      55 -77.1707
      56 -77.3369      57 -77.4627      58 -77.0702      59 -77.3749      60 -77.1487
      61 -76.7276      62 -76.5853      63 -76.0698      64 -77.0001      65 -76.1077
      66 -76.5513      67 -76.9287      68 -77.4680      69 -76.9506      70 -77.1934
      71 -76.7742      72 -76.7937      73 -58.6396      74 -59.2033      75 -58.5594
      76 -58.6639      77 -59.2031      78 -58.5756      79 -58.6413      80 -59.1839
      81 -58.5447      82 -58.6667      83 -59.2204      84 -58.5810      85 -49.4451
      86 -49.4111      87 -49.4495      88 -49.4443      89 -51.1370      90 -50.9628
      91 -50.9440      92 -51.1632      93 -50.9588      94 -50.9898      95 -51.1369
      96 -50.9421      97 -50.9322      98 -51.1537      99 -50.9570     100 -50.9833
```

With these settings the largest force in the small cell was 0.402 eV/Å, so its atoms were relaxed again, which left 0.017 eV/Å on a 4×4×2 mesh. All the work on the small cell took 38 min of wall time on 60 CPU cores. The perfect supercell's energy is −1555.8197 eV, or −15.5582 eV per atom, against −777.9530/50 = −15.5591 from the small cell on that mesh. Defects are compared with the perfect supercell, and the second sampling shows how much of that difference cancels. The ions' moments start parallel. A Hubbard term is added, with U − J = 7.5 eV on the f shell of Eu (fitted to give HSE06's gap), in the crystal and in every phase that holds that element.

A defect's formation energy is

E_f = E_defect − E_perfect + E_corr − Σ n_i μ_i + q (E_v + E_F),

where n_i atoms of element i are added from a reservoir at the chemical potential μ_i, q is the defect's charge, E_v is the top of the valence band, E_F is the Fermi level above it, and E_corr removes what the charge owes to the cell's finite size. The sections that follow find each term.

### The band edges and the screening

These are the small cell's levels, in eV, at the k-points that hold the valence band's top and the conduction band's bottom.

```
 spin component 1
 k-point     1 :       0.0000    0.0000    0.0000
  band No.  band energies     occupation
    161       0.3101      1.00000
    162       0.3456      1.00000
    163       0.4235      1.00000
    164       0.5457      1.00000
    165       4.1051      0.00000
    166       4.1324      0.00000
    167       4.1381      0.00000

 spin component 1
 k-point     2 :       0.5000    0.0000    0.0000
  band No.  band energies     occupation
    162       0.3602      1.00000
    163       0.3943      1.00000
    164       0.5074      1.00000
    165       3.8106      0.00000
    166       3.9171      0.00000
    167       4.1146      0.00000
    168       4.1449      0.00000
```

In the small cell the valence band's top is at 0.546 eV and the conduction band's bottom at 3.811 eV, from the cell's mean electrostatic potential. That is a gap of 3.26 eV with the Hubbard term, against 0.62 eV with the fuller PAW datasets and cutoff of the crystal's own relaxation and no such term.

The edges aren't shifted to a hybrid functional's here, so E_v = 0.546 eV and the gap of 3.26 eV are those of r²SCAN+rVV10+U. The calculation of the optical properties, which has its error bar, gave this polymorph an HSE06 gap of 3.21 eV, which is about the same, as is to be expected of a U that was fitted to such a gap.

A charged defect is screened by both the electrons and the relaxed ions, so its correction needs the static permittivity.

The tensor is the one that DFT gave for this polymorph's dielectric response, and its principal values are 8.8, 11.8 and 15.9.

| Static permittivity | x | y | z |
|---|---|---|---|
| x | 11.79 | 0.00 | 0.24 |
| y | 0.00 | 15.88 | 0.00 |
| z | 0.24 | 0.00 | 8.84 |

### The chemical potentials

The potentials must add up to the crystal's energy, and mustn't be so high that another phase would grow instead. From the competing phases that the structure search had relaxed in its learned potential, those that bound this region were picked, with the pure elements, and calculated with the supercells' settings. Each takes the form that that potential puts lowest at 0 K, or a nearly equal one, so molecular elements are solids or lone molecules with no thermal energy. A phase marked as estimated was too large, didn't finish or ended in a false electronic state, and keeps the height that the learned potential gives it against the calculated ones. A U suits ions and not metals, so the pure metals that have one, and their alloys, may be far too high, the more so if they ran without moments. That shifts their Δμ and every value against the pure elements, but cancels under any condition that those phases don't bound. A phase whose cell had already been relaxed in DFT, for the crystal's stability, keeps that cell, and only its atoms move.

VASP's last line for each phase is this, with the cell that it's for.

```
O24W8           1 F= -.62108127E+03 E0= -.62108127E+03  d E =-.299850E-17
O8As2Eu2        1 F= -.18115624E+03 E0= -.18115624E+03  d E =-.734183E-14  mag=    11.9999
Eu2             1 F= -.76719807E+02 E0= -.76714226E+02  d E =-.111620E-01  mag=    16.6466
As8O20          1 F= -.26675028E+03 E0= -.26675028E+03  d E =-.104981E-25
As8O16          1 F= -.23916694E+03 E0= -.23916694E+03  d E =-.188766E-39
W1              1 F= -.51384780E+02 E0= -.51384400E+02  d E =-.758999E-03
As2             1 F= -.29191926E+02 E0= -.29191581E+02  d E =-.689278E-03
O2              1 F= -.11352063E+02 E0= -.11352063E+02  d E =-.307837E-23  mag=     2.0000
```

A phase's energy is its E0 over its atoms, and its formation energy is that less the pure elements' in the same proportions. For the crystal that is −15.5591 − (0.0400 × (−38.3571) + 0.1200 × (−14.5958) + 0.1200 × (−51.3844) + 0.7200 × (−5.6760)) = −2.020 eV per atom.

| Phase | Space group | Energy (eV/atom) | Formation energy (eV/atom) | In the learned potential | Source |
|---|---|---|---|---|---|
| WO₃ | Pbcn | −19.4088 | −2.306 | −2.170 | DFT |
| EuAsO₄ | I4_1/a | −15.0964 | −2.487 | −2.528 | DFT |
| Eu | P6_3/mmc | −38.3571 | 0.000 | 0.000 | DFT |
| As₂O₃ | Fd-3m | −10.5766 | −1.333 | −1.346 | estimated |
| As₂O₅ | P2_12_12_1 | −9.5268 | −1.302 | −1.311 | DFT |
| AsO₂ | Pnma | −9.9653 | −1.316 | −1.331 | DFT |
| W | Im-3m | −51.3844 | 0.000 | 0.000 | DFT |
| As | R-3m | −14.5958 | 0.000 | 0.000 | DFT |
| O | a lone molecule | −5.6760 | 0.000 | 0.000 | DFT |
| EuAs₃W₃O₁₈ | Cc | −15.5591 | −2.020 |  | DFT |

With these settings the crystal lies 48 meV per atom above a mixture of WO₃, EuAsO₄ and As₂O₅, so no chemical potentials make it stable. A choice has to be made, and the one made here is to raise every other phase by those 48 meV per atom. The crystal then just touches that mixture, and the potentials can move only as far as the mixture's own can. This describes a metastable crystal that is kept from splitting, and a potential can exceed its pure element's by that much.

Writing Δμ for a potential less the pure element's, the crystal requires 0.0400 Δμ(Eu) + 0.1200 Δμ(As) + 0.1200 Δμ(W) + 0.7200 Δμ(O) = −2.020 eV. The region's corners are these, in eV.

| Δμ(Eu) | Δμ(As) | Δμ(W) | Δμ(O) | Phases that it touches |
|---|---|---|---|---|
| −10.32 | −4.51 | −9.17 | 0.05 | WO₃, EuAsO₄, As₂O₅, O |
| −8.48 | −1.46 | −5.51 | −1.17 | WO₃, EuAsO₄, As₂O₅, AsO₂ |

Two conditions are followed in full, each the mean of the corners at one extreme. O-rich, where the crystal touches WO₃, EuAsO₄, As₂O₅ and O, has Δμ = −10.32 eV for Eu, −4.51 eV for As, −9.17 eV for W and 0.05 eV for O. O-poor, where the crystal touches WO₃, EuAsO₄, As₂O₅ and AsO₂, has Δμ = −8.48 eV for Eu, −1.46 eV for As, −5.51 eV for W and −1.17 eV for O.

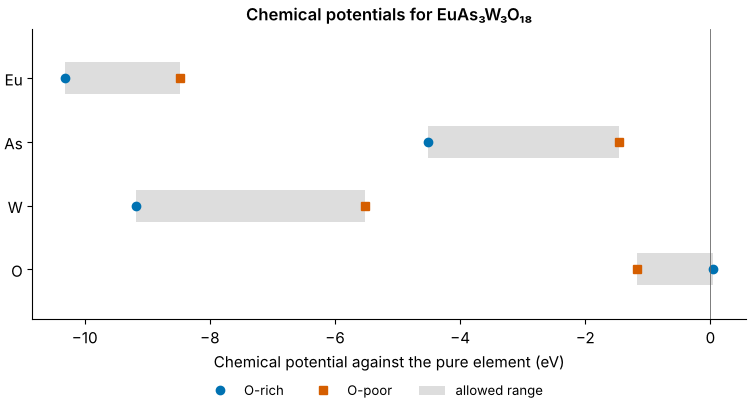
The range over which each element's chemical potential can vary, and its values under the two conditions that are used. The ranges aren't independent, since the potentials must add up to the crystal's own energy.

### Choosing each defect's site

The small cell has 25 distinct sites, and the widest corners of the atoms' Voronoi cells give 8 distinct voids. Its vectors are (0.000, −6.435, 0.000), (−6.688, 3.217, −0.022) and (0.877, 0.000, −15.280) Å.

| Site | Fractional coordinates | In the small cell | Nearest atom (Å) |
|---|---|---|---|
| Eu1 | 0.086 0.681 0.918 | 2 |  |
| As1 | 0.281 0.561 0.702 | 2 |  |
| As2 | 0.049 0.041 0.751 | 2 |  |
| As3 | 0.542 0.039 0.579 | 2 |  |
| W1 | 0.824 0.637 0.658 | 2 |  |
| W2 | 0.594 0.171 0.805 | 2 |  |
| W3 | 0.103 0.184 0.531 | 2 |  |
| O1 | 0.820 0.208 0.564 | 2 |  |
| O2 | 0.570 0.699 0.696 | 2 |  |
| O3 | 0.307 0.203 0.794 | 2 |  |
| O4 | 0.378 0.143 0.537 | 2 |  |
| O5 | 0.874 0.141 0.785 | 2 |  |
| O6 | 0.130 0.658 0.642 | 2 |  |
| O7 | 0.456 0.967 0.869 | 2 |  |
| O8 | 0.031 0.979 0.957 | 2 |  |
| O9 | 0.482 0.818 0.532 | 2 |  |
| O10 | 0.968 0.804 0.784 | 2 |  |
| O11 | 0.209 0.550 0.804 | 2 |  |
| O12 | 0.729 0.380 0.878 | 2 |  |
| O13 | 0.214 0.336 0.651 | 2 |  |
| O14 | 0.992 0.960 0.642 | 2 |  |
| O15 | 0.738 0.590 0.548 | 2 |  |
| O16 | 0.714 0.407 0.707 | 2 |  |
| O17 | 0.165 0.392 0.969 | 2 |  |
| O18 | 0.485 0.022 0.687 | 2 |  |
| void 1 | 0.591 0.679 0.920 | 2 | 2.78 |
| void 2 | 0.605 0.722 0.852 | 2 | 2.4 |
| void 3 | 0.545 0.638 0.990 | 2 | 2.34 |
| void 4 | 0.671 0.784 0.009 | 2 | 2.3 |
| void 5 | 0.737 0.689 0.901 | 2 | 2.29 |
| void 6 | 0.647 0.856 0.956 | 2 | 2.23 |
| void 7 | 0.541 0.527 0.813 | 2 | 2.22 |
| void 8 | 0.453 0.479 0.879 | 2 | 2.2 |

Every vacancy, interstitial and antisite was first relaxed, shaken and neutral, in the potential PET-OMat, with the far atoms held, and the lowest site of each kind went on to DFT. Cations and anions were put on one another's sites only where their electronegativities are close. Such a potential knows no charge states, so a charged defect may prefer another site. The table gives the energy that it returned for each, in eV, with a star where the relaxation hadn't ended. The perfect supercell's was −706.979.

| Defect | Sites | Chosen |
|---|---|---|
| Eu vacancy | Eu1 −683.093 | Eu1 |
| Eu interstitial | void 1 −724.624; void 2 −724.581; void 3 −724.644; void 4 −724.590; void 5 −724.617; void 6 −724.621; void 7 −724.564; void 8 −724.587 | void 3 |
| Eu-on-As antisite | As1 −712.762; As2 −713.221; As3 −713.774 | As3 |
| Eu-on-W antisite | W1 −705.679; W2 −705.399; W3 −705.439 | W1 |
| As vacancy | As1 −692.606*; As2 −692.734; As3 −691.841* | As2 |
| As interstitial | void 1 −712.900*; void 2 −712.127; void 3 −712.373; void 4 −712.811; void 5 −712.732; void 6 −712.715; void 7 −712.325; void 8 −712.323 | void 1 |
| As-on-Eu antisite | Eu1 −695.268 | Eu1 |
| As-on-W antisite | W1 −699.072; W2 −698.587; W3 −698.646 | W1 |
| W vacancy | W1 −684.757; W2 −683.992*; W3 −686.499* | W3 |
| W interstitial | void 1 −715.816; void 2 −715.393*; void 3 −715.886; void 4 −715.231; void 5 −715.446; void 6 −714.781; void 7 −714.549*; void 8 −715.655* | void 3 |
| W-on-Eu antisite | Eu1 −700.374 | Eu1 |
| W-on-As antisite | As1 −712.828; As2 −712.876; As3 −712.478 | As2 |
| O vacancy | O1 −699.497; O2 −700.162; O3 −700.552; O4 −699.720; O5 −700.126; O6 −700.060; O7 −700.434; O8 −699.373; O9 −701.139; O10 −700.068; O11 −701.281; O12 −699.747; O13 −700.132; O14 −699.495; O15 −699.566; O16 −699.184; O17 −699.314; O18 −700.091 | O11 |
| O interstitial | void 1 −709.198; void 2 −709.045; void 3 −709.055; void 4 −709.135; void 5 −709.198; void 6 −709.052; void 7 −709.204; void 8 −708.915* | void 7 |

Together these 71 relaxations took 3 min of wall time on 60 CPU cores.

### How a charged supercell is read

A charged supercell has a neutralising background, and its charge meets its own images. The correction is that of Kumagai and Oba: the energy of a point charge's lattice in the permittivity above is taken away, and so is q times the constant by which the potential at the far atoms differs from that point charge's. The scatter about that constant, to which strain, shifted layers and any carrier held far from the defect also add, goes into the error bar. One thing is added to their method. A host atom whose potential misses the far atoms' median by over 1.5 V, and five times their median miss, has usually changed its charge or its bonds. So it and its nearest neighbours aren't counted among the far atoms.

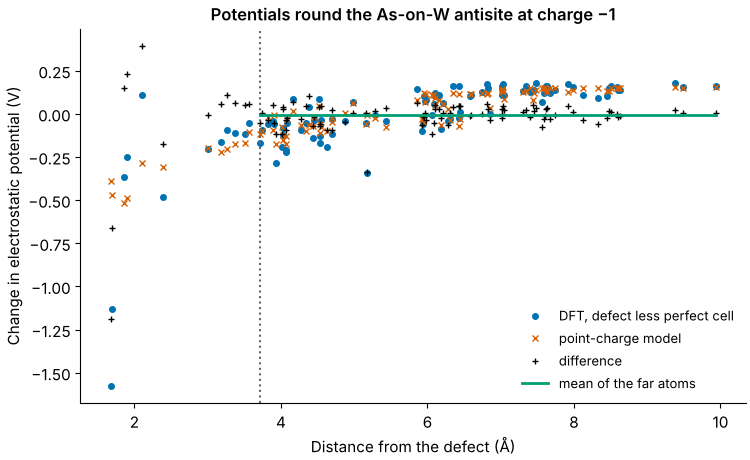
The change in potential at each atom round the As-on-W antisite at charge −1, against that of a screened point charge. Beyond the dotted line, at 3.71 Å, the difference averages −0.009 V and scatters by 0.058 V.

Each defect's orbitals are measured from the perfect supercell's highest filled level, 0.497 eV, after aligning the two cells' mean potentials. Those well inside its gap, which ends at 3.35 eV on this scale, are listed, with the last filled and first empty ones. That highest level isn't E_v, since the supercell's one k-point misses the true band edges. In the same functional those lie at 0.05 and 3.31 eV on this scale. Atoms are numbered as in each supercell.

An orbital spans 1/Σw² atoms, where w are its shares in the atoms' spheres. The perfect supercell's highest filled and lowest empty orbitals span 24.8 and 12.8. A carrier counts as gone to a band if its orbital spans over 40% as many atoms as that band's, and lies no more than 0.35 eV into the gap from it. If the orbital closely resembles the band's own, twice that depth is allowed. An orbital that spans at most 12 atoms, and is centred within 3.2 Å of the defect, always counts as the defect's own. So does one that is mostly on a single ion, or whose band's edge is itself a level of single ions.

### The defects, one by one

Each energy's error bar adds these in quadrature, in this order: its change with the second sampling of k, the charge times the scatter of the far atoms' potentials, and the energy that the optimiser still expected to gain, or that of the last three steps where a large force was left. The sum goes up to the next 0.01 eV, unless it's within 0.003 eV of the one below, and is never under 0.01 eV. In VASP's lines F is the free energy and E0 the energy without smearing, which is the one used, and the count of steps starts again whenever the program did. Each defect's first charges were guessed from its ions' nominal charges or valence electrons, and go up to three steps towards neutral or just past it. The cheaper defects at least got a further charge where the last was stable and wouldn't repel another carrier, or lost a carrier to a band, and some a second start where two charges had relaxed to different structures. Where a cation can lose or gain a lone pair, a charge two away from the nominal one was also started that way, though its carriers may have ended elsewhere, as its orbitals show. A transition level's error bar is found in the same way, from the difference of its two states' changes with k and from their other parts, over the change of charge.

The nominal charges, +3 for Eu, +5 for As, +6 for W and −2 for O, balance the formula and choose the charges and dopants that are tried. They needn't be the ions' real ones.

#### The Eu vacancy, on site Eu1

##### Charge −2

VASP printed this energy after each step of the relaxation, in eV, and then these last iterations.

```
   1 F= -.14986813E+04 E0= -.14986813E+04  d E =-.352174E-04  mag=    19.0000
   1 F= -.14952971E+04 E0= -.14952930E+04  d E =-.149530E+04  mag=    18.5733
   2 F= -.14992751E+04 E0= -.14992751E+04  d E =-.149928E+04  mag=    19.0000
   3 F= -.14992215E+04 E0= -.14992215E+04  d E =-.149922E+04  mag=    19.0000
   4 F= -.14996374E+04 E0= -.14996374E+04  d E =-.149964E+04  mag=    19.0000
   5 F= -.14992432E+04 E0= -.14992432E+04  d E =-.149924E+04  mag=    19.0000
   6 F= -.14997429E+04 E0= -.14997429E+04  d E =-.149974E+04  mag=    19.0000
   7 F= -.14995074E+04 E0= -.14995074E+04  d E =-.149951E+04  mag=    19.0000
   8 F= -.14997973E+04 E0= -.14997973E+04  d E =-.149980E+04  mag=    19.0000
   9 F= -.14995993E+04 E0= -.14995993E+04  d E =-.149960E+04  mag=    19.0000
  10 F= -.14998224E+04 E0= -.14998224E+04  d E =-.149982E+04  mag=    19.0000
  11 F= -.14997603E+04 E0= -.14997603E+04  d E =-.149976E+04  mag=    19.0000
  12 F= -.14998380E+04 E0= -.14998380E+04  d E =-.149984E+04  mag=    19.0000
  13 F= -.14998207E+04 E0= -.14998207E+04  d E =-.149982E+04  mag=    19.0000
  14 F= -.14998432E+04 E0= -.14998432E+04  d E =-.149984E+04  mag=    19.0000
  15 F= -.14998447E+04 E0= -.14998447E+04  d E =-.149984E+04  mag=    19.0000
  16 F= -.14998649E+04 E0= -.14998649E+04  d E =-.149986E+04  mag=    19.0000
  17 F= -.14998697E+04 E0= -.14998697E+04  d E =-.149987E+04  mag=    19.0000
  18 F= -.14998516E+04 E0= -.14998516E+04  d E =-.149985E+04  mag=    19.0000
  19 F= -.14998411E+04 E0= -.14998411E+04  d E =-.149984E+04  mag=    19.0000
  20 F= -.14998725E+04 E0= -.14998725E+04  d E =-.149987E+04  mag=    19.0000
  21 F= -.14998666E+04 E0= -.14998666E+04  d E =-.149987E+04  mag=    19.0000
  22 F= -.14999003E+04 E0= -.14999003E+04  d E =-.149990E+04  mag=    19.0000
  23 F= -.14998555E+04 E0= -.14998555E+04  d E =-.149986E+04  mag=    19.0000
  24 F= -.14999290E+04 E0= -.14999290E+04  d E =-.149993E+04  mag=    19.0000
  25 F= -.14999002E+04 E0= -.14999002E+04  d E =-.149990E+04  mag=    19.0000
  26 F= -.14999366E+04 E0= -.14999366E+04  d E =-.149994E+04  mag=    19.0000
  27 F= -.14999191E+04 E0= -.14999191E+04  d E =-.149992E+04  mag=    19.0000
  28 F= -.14999151E+04 E0= -.14999151E+04  d E =-.149992E+04  mag=    19.0000
  29 F= -.14999163E+04 E0= -.14999163E+04  d E =-.149992E+04  mag=    19.0000
  30 F= -.14999257E+04 E0= -.14999257E+04  d E =-.149993E+04  mag=    19.0000
  31 F= -.14999338E+04 E0= -.14999338E+04  d E =-.149993E+04  mag=    19.0000
  32 F= -.14999188E+04 E0= -.14999188E+04  d E =-.149992E+04  mag=    19.0000
  33 F= -.14999211E+04 E0= -.14999211E+04  d E =-.149992E+04  mag=    19.0000
   1 F= -.14999357E+04 E0= -.14999357E+04  d E =-.365652E-42  mag=    19.0000

       N       E                     dE             d eps       ncg     rms          rms(c)
DAV:   1    -0.149993560265E+04   -0.14999E+04   -0.21757E-03   888   0.478E-01    0.937E-02
DAV:   2    -0.149993569396E+04   -0.91311E-04   -0.92151E-04   816   0.277E-01    0.139E-01
DAV:   3    -0.149993574721E+04   -0.53252E-04   -0.54068E-04   736   0.226E-01
   1 F= -.14999357E+04 E0= -.14999357E+04  d E =-.365652E-42  mag=    19.0000

  free  energy   TOTEN  =     -1499.93574721 eV
  energy  without entropy=    -1499.93574721  energy(sigma->0) =    -1499.93574721
```

It has 1 hole more than the nominal charges would give. It started from the perfect crystal's positions, with the bonds round one or two ions bent to hold the extra charge, slightly shaken. In 35 steps F fell by 1.25 eV, E0 ended at −1499.9358 eV, and the largest force ended at 0.440 eV/Å. The cell's moment is 19.00 μB, against 24.00 without the defect. The relaxation and the second sampling of k took 338 min of wall time on 16 CPU cores.

Its atoms are O 1 to 72, As 73 to 84, Eu 85 to 87 and W 88 to 99. These are the relaxed atoms nearest to the defect, and any others that moved far, with the moments that VASP found in their spheres.

| Atom | From the defect (Å) | Offset x, y, z (Å) | Moved (Å) | Moment (μB) |
|---|---|---|---|---|
| O47 | 2.10 | 0.65 −1.25 1.56 | 0.21 | 0.00 |
| O44 | 2.40 | −1.90 1.37 −0.54 | 0.12 | 0.00 |
| O63 | 2.40 | −0.75 −1.56 −1.67 | 0.43 | 0.70 |
| O33 | 2.52 | 0.86 1.23 −2.03 | 0.13 | 0.00 |
| O12 | 2.67 | 2.16 1.49 0.45 | 0.29 | 0.00 |
| O43 | 2.74 | −2.10 −1.69 0.49 | 0.35 | 0.06 |
| O10 | 2.76 | −1.09 1.17 2.24 | 0.25 | 0.00 |
| O53 | 2.78 | 2.09 −1.67 −0.76 | 0.26 | 0.00 |
| As79 | 3.57 | 0.62 −1.63 3.12 | 0.19 | 0.00 |
| As84 | 3.74 | −2.27 −1.64 −2.48 | 0.15 | −0.02 |
| O16 | 3.84 | 1.63 1.55 3.12 | 0.12 | 0.00 |
| W99 | 3.92 | −3.15 1.61 −1.68 | 0.13 | 0.00 |
| O58 | 3.97 | −3.25 −0.31 −2.25 | 0.16 | 0.01 |
| O39 | 3.99 | −3.58 0.21 1.76 | 0.12 | 0.00 |

VASP's levels round the last filled one were these, in eV.

```
 spin component 1
 k-point     1 :       0.2300    0.3120   -0.2080
  band No.  band energies     occupation
    313       0.2264      1.00000
    314       0.2790      1.00000
    315       0.6009      1.00000
    316       0.6783      1.00000
    317       0.8362      1.00000
    318       0.9434      1.00000
    319       3.3623      0.00000
    320       3.7121      0.00000
    321       3.7412      0.00000
    322       3.8172      0.00000
    323       3.8734      0.00000
    324       3.9209      0.00000
 spin component 2
 k-point     1 :       0.2300    0.3120   -0.2080
  band No.  band energies     occupation
    294       0.2237      1.00000
    295       0.2730      1.00000
    296       0.5913      1.00000
    297       0.6881      1.00000
    298       0.8404      1.00000
    299       0.9471      1.00000
    300       1.4435      0.00000
    301       3.3710      0.00000
    302       3.7313      0.00000
    303       3.9291      0.00000
    304       3.9648      0.00000
    305       4.0991      0.00000
```

The mean potential at the atoms differs from the perfect cell's so that +0.212 eV is added to each, and the perfect cell's highest filled level, 0.497 eV, is taken away. The shares are from VASP's projections on the atoms.

| Spin | Band | Level (eV) | Filling | Atoms spanned | Largest shares |
|---|---|---|---|---|---|
| up | 315 | 0.32 | 1.00 | 4.8 | O7 32%, O12 31%, O27 6% |
| up | 316 | 0.39 | 1.00 | 4.5 | O44 32%, O53 30%, O47 16% |
| up | 317 | 0.55 | 1.00 | 2.2 | O47 68%, O38 6%, As79 5% |
| up | 318 | 0.66 | 1.00 | 3 | O47 55%, O53 11%, O44 10% |
| up | 319 | 3.08 | 0.00 | 3.5 | W97 52%, W98 10%, W91 6% |
| down | 296 | 0.31 | 1.00 | 4.7 | O7 32%, O12 31%, O27 6% |
| down | 297 | 0.40 | 1.00 | 4.4 | O44 33%, O53 30%, O47 16% |
| down | 298 | 0.56 | 1.00 | 2.1 | O47 68%, O38 6%, As79 5% |
| down | 299 | 0.66 | 1.00 | 3 | O47 55%, O53 11%, O44 10% |
| down | 300 | 1.16 | 0.00 | 1.9 | O63 71%, O43 5%, O56 5% |
| down | 301 | 3.09 | 0.00 | 3.4 | W97 52%, W98 10%, W91 6% |

VASP's potentials at the atoms were these, in eV.

```
       1 -77.3538       2 -76.9809       3 -77.3049       4 -77.4512       5 -77.3562
       6 -77.4025       7 -76.4574       8 -77.0657       9 -76.3458      10 -76.5536
      11 -76.1537      12 -76.2296      13 -77.1043      14 -77.3398      15 -76.5053
      16 -77.1429      17 -77.2965      18 -76.6906      19 -77.2253      20 -77.6197
      21 -77.8889      22 -77.5842      23 -77.7316      24 -77.6706      25 -77.0597
      26 -77.0615      27 -76.3709      28 -77.0292      29 -76.5193      30 -76.9231
      31 -77.3980      32 -77.8164      33 -76.9937      34 -77.2183      35 -77.1225
      36 -77.0866      37 -77.3333      38 -77.2451      39 -77.3262      40 -77.4041
      41 -77.5091      42 -77.2053      43 -76.7892      44 -76.0444      45 -76.3813
      46 -77.1767      47 -75.2836      48 -76.6630      49 -77.3962      50 -77.5918
      51 -77.0996      52 -77.3263      53 -76.1902      54 -76.9314      55 -77.6530
      56 -77.8805      57 -77.9465      58 -77.3951      59 -77.8117      60 -77.4855
      61 -77.1679      62 -76.8941      63 -77.9417      64 -77.3496      65 -76.5221
      66 -77.1106      67 -77.0918      68 -77.9268      69 -77.4966      70 -77.7324
      71 -77.0499      72 -77.3519      73 -58.7298      74 -59.3068      75 -58.7907
      76 -59.1162      77 -59.5832      78 -58.8919      79 -58.3150      80 -59.1886
      81 -58.8780      82 -59.0178      83 -59.7017      84 -59.3071      85 -49.7159
      86 -49.7791      87 -49.8503      88 -51.0604      89 -50.5303      90 -51.2834
      91 -51.0980      92 -51.3275      93 -51.3605      94 -51.2756      95 -50.8989
      96 -51.3079      97 -51.7680      98 -51.4509      99 -50.1138
```

O63, 2.4 Å away, lies 2.2 V from the far atoms' median, and its moment has gone from −0.01 to 0.70 μB, so it holds a carrier. So the alignment leaves out As84.

The point-charge model gives +0.473 eV for the images. Beyond 3.71 Å the 89 remaining far atoms' potentials differ from the model's by +0.150 V, with a scatter of 0.230 V. So E_corr = 0.473 − (−2)(0.150) = +0.774 eV.

E_defect − E_perfect = −1499.9358 − (−1555.8197) = 55.884 eV.

With the second sampling of k the same atoms gave this.

```
   1 F= -.15002053E+04 E0= -.15002053E+04  d E =-.973033E-18  mag=    19.0000
```

There the difference is −1500.2053 − (−1556.1450) = 55.940 eV. The error bar is √(0.056² + 0.460² + 0.007²), which is rounded to 0.47 eV.

Against the pure elements, with E_F = 0, E_f = 55.884 + (0.774) + (−38.357) + (−2)(0.546) = 17.21 ± 0.47 eV. It becomes 17.21 + (−10.32) = 6.89 eV when O-rich and 17.21 + (−8.48) = 8.72 eV when O-poor.

##### Charge −3

VASP printed this energy after each step of the relaxation, in eV, and then these last iterations.

```
   1 F= -.14971664E+04 E0= -.14971664E+04  d E =-.177368E-34  mag=    18.0000
   1 F= -.14943438E+04 E0= -.14943438E+04  d E =-.149434E+04  mag=    18.0000
   2 F= -.14980028E+04 E0= -.14980028E+04  d E =-.149800E+04  mag=    18.0000
   3 F= -.14983843E+04 E0= -.14983843E+04  d E =-.149838E+04  mag=    18.0000
   4 F= -.14981718E+04 E0= -.14981718E+04  d E =-.149817E+04  mag=    18.0000
   5 F= -.14986761E+04 E0= -.14986761E+04  d E =-.149868E+04  mag=    18.0000
   6 F= -.14984181E+04 E0= -.14984181E+04  d E =-.149842E+04  mag=    18.0000
   7 F= -.14987801E+04 E0= -.14987801E+04  d E =-.149878E+04  mag=    18.0000
   8 F= -.14986457E+04 E0= -.14986457E+04  d E =-.149865E+04  mag=    18.0000
   9 F= -.14987520E+04 E0= -.14987520E+04  d E =-.149875E+04  mag=    18.0000
  10 F= -.14988100E+04 E0= -.14988100E+04  d E =-.149881E+04  mag=    18.0000
  11 F= -.14988007E+04 E0= -.14988007E+04  d E =-.149880E+04  mag=    18.0000
  12 F= -.14988106E+04 E0= -.14988106E+04  d E =-.149881E+04  mag=    18.0000
  13 F= -.14987506E+04 E0= -.14987506E+04  d E =-.149875E+04  mag=    18.0000
  14 F= -.14988166E+04 E0= -.14988166E+04  d E =-.149882E+04  mag=    18.0000
  15 F= -.14987805E+04 E0= -.14987805E+04  d E =-.149878E+04  mag=    18.0000
  16 F= -.14988245E+04 E0= -.14988245E+04  d E =-.149882E+04  mag=    18.0000
  17 F= -.14988049E+04 E0= -.14988049E+04  d E =-.149880E+04  mag=    18.0000
  18 F= -.14988233E+04 E0= -.14988233E+04  d E =-.149882E+04  mag=    18.0000
  19 F= -.14986712E+04 E0= -.14986712E+04  d E =-.149867E+04  mag=    18.0000
  20 F= -.14988194E+04 E0= -.14988194E+04  d E =-.149882E+04  mag=    18.0000
  21 F= -.14988019E+04 E0= -.14988019E+04  d E =-.149880E+04  mag=    18.0000
  22 F= -.14987823E+04 E0= -.14987823E+04  d E =-.149878E+04  mag=    18.0000
  23 F= -.14987809E+04 E0= -.14987809E+04  d E =-.149878E+04  mag=    18.0000
   1 F= -.14988030E+04 E0= -.14988030E+04  d E =-.344975E-49  mag=    18.0000
   1 F= -.14988403E+04 E0= -.14988403E+04  d E =-.298188E-11  mag=    18.0000

       N       E                     dE             d eps       ncg     rms          rms(c)
DAV:   1    -0.149884017428E+04   -0.14988E+04   -0.28791E-03   888   0.451E-01    0.136E-01
DAV:   2    -0.149884023563E+04   -0.61353E-04   -0.61045E-04   784   0.175E-01    0.810E-02
DAV:   3    -0.149884027381E+04   -0.38174E-04   -0.38571E-04   688   0.234E-01
   1 F= -.14988403E+04 E0= -.14988403E+04  d E =-.298188E-11  mag=    18.0000

  free  energy   TOTEN  =     -1498.84027381 eV
  energy  without entropy=    -1498.84027381  energy(sigma->0) =    -1498.84027381
```

At this charge every ion could keep its nominal one. It started from the perfect crystal's positions, slightly shaken. In 26 steps F fell by 1.67 eV, E0 ended at −1498.8403 eV, and the largest force ended at 0.258 eV/Å. The cell's moment is 18.00 μB, against 24.00 without the defect. The relaxation and the second sampling of k took 345 min of wall time on 16 CPU cores.

Its atoms are O 1 to 72, As 73 to 84, Eu 85 to 87 and W 88 to 99. These are the relaxed atoms nearest to the defect, and any others that moved far, with the moments that VASP found in their spheres.

| Atom | From the defect (Å) | Offset x, y, z (Å) | Moved (Å) | Moment (μB) |
|---|---|---|---|---|
| O47 | 2.17 | 0.69 −1.25 1.64 | 0.12 | 0.00 |
| O63 | 2.24 | −0.67 −1.18 −1.78 | 0.14 | 0.00 |
| O44 | 2.49 | −1.99 1.42 −0.50 | 0.17 | 0.00 |
| O33 | 2.54 | 0.86 1.23 −2.05 | 0.13 | 0.00 |
| O10 | 2.63 | −0.93 1.18 2.16 | 0.12 | 0.00 |
| O12 | 2.63 | 2.13 1.47 0.49 | 0.23 | 0.00 |
| O53 | 2.73 | 2.02 −1.69 −0.74 | 0.25 | 0.00 |
| O43 | 2.80 | −2.08 −1.77 0.62 | 0.34 | 0.00 |
| As84 | 3.56 | −2.11 −1.49 −2.46 | 0.15 | 0.00 |
| As79 | 3.64 | 0.61 −1.65 3.19 | 0.11 | 0.00 |
| As80 | 3.88 | −2.57 1.38 2.56 | 0.01 | 0.00 |
| O16 | 3.90 | 1.66 1.53 3.18 | 0.06 | 0.00 |
| W99 | 3.97 | −3.24 1.59 −1.66 | 0.10 | 0.00 |
| O39 | 3.99 | −3.54 0.22 1.81 | 0.09 | 0.00 |

VASP's levels round the last filled one were these, in eV.

```
 spin component 1
 k-point     1 :       0.2300    0.3120   -0.2080
  band No.  band energies     occupation
    313       0.4577      1.00000
    314       0.7083      1.00000
    315       0.8130      1.00000
    316       0.9198      1.00000
    317       0.9327      1.00000
    318       1.0618      1.00000
    319       3.5222      0.00000
    320       3.7141      0.00000
    321       3.7399      0.00000
    322       3.7621      0.00000
    323       3.7871      0.00000
    324       3.8093      0.00000
 spin component 2
 k-point     1 :       0.2300    0.3120   -0.2080
  band No.  band energies     occupation
    295       0.4491      1.00000
    296       0.7079      1.00000
    297       0.8125      1.00000
    298       0.9194      1.00000
    299       0.9324      1.00000
    300       1.0616      1.00000
    301       3.5324      0.00000
    302       3.7529      0.00000
    303       3.7838      0.00000
    304       3.9865      0.00000
    305       4.0306      0.00000
    306       4.0660      0.00000
```

The mean potential at the atoms differs from the perfect cell's so that +0.184 eV is added to each, and the perfect cell's highest filled level, 0.497 eV, is taken away. The shares are from VASP's projections on the atoms.

| Spin | Band | Level (eV) | Filling | Atoms spanned | Largest shares |
|---|---|---|---|---|---|
| up | 313 | 0.14 | 1.00 | 5.8 | O7 29%, O12 26%, O27 12% |
| up | 314 | 0.39 | 1.00 | 5 | O44 27%, O47 26%, O53 24% |
| up | 315 | 0.50 | 1.00 | 2.1 | O47 68%, O38 6%, As79 5% |
| up | 316 | 0.61 | 1.00 | 3.6 | O63 48%, O47 19%, O58 4% |
| up | 317 | 0.62 | 1.00 | 5.3 | O63 31%, O47 26%, O44 10% |
| up | 318 | 0.75 | 1.00 | 2.8 | O63 58%, O44 7%, O53 7% |
| up | 319 | 3.21 | 0.00 | 6.1 | W97 35%, W91 14%, W98 11% |
| down | 295 | 0.14 | 1.00 | 5.9 | O7 28%, O12 26%, O27 12% |
| down | 296 | 0.39 | 1.00 | 5 | O44 27%, O47 26%, O53 24% |
| down | 297 | 0.50 | 1.00 | 2.1 | O47 69%, O38 6%, As79 5% |
| down | 298 | 0.61 | 1.00 | 3.6 | O63 48%, O47 19%, O58 4% |
| down | 299 | 0.62 | 1.00 | 5.3 | O63 31%, O47 26%, O44 10% |
| down | 300 | 0.75 | 1.00 | 2.8 | O63 58%, O44 7%, O53 7% |
| down | 301 | 3.22 | 0.00 | 5.8 | W97 36%, W91 14%, W98 11% |

VASP's potentials at the atoms were these, in eV.

```
       1 -77.4465       2 -77.1979       3 -77.5016       4 -77.6158       5 -77.5880
       6 -77.5298       7 -76.6499       8 -76.9456       9 -76.5142      10 -76.8472
      11 -76.3508      12 -76.4291      13 -77.2330      14 -77.4951      15 -76.8779
      16 -77.3882      17 -77.1223      18 -76.8278      19 -76.9484      20 -77.4914
      21 -77.8957      22 -77.2621      23 -77.7459      24 -77.5250      25 -77.0394
      26 -76.9641      27 -76.2851      28 -77.0294      29 -76.4793      30 -76.9079
      31 -77.2934      32 -77.7051      33 -76.9580      34 -77.1612      35 -77.2707
      36 -77.0328      37 -77.4716      38 -77.3748      39 -77.5360      40 -77.5079
      41 -77.6018      42 -77.4044      43 -76.7526      44 -75.9176      45 -76.4567
      46 -77.3024      47 -75.2957      48 -76.6439      49 -77.0149      50 -77.7684
      51 -77.2288      52 -77.4539      53 -76.1245      54 -77.0199      55 -77.3749
      56 -77.7468      57 -77.8786      58 -76.8390      59 -77.7537      60 -77.4458
      61 -77.1123      62 -77.0454      63 -75.1873      64 -77.3954      65 -76.4373
      66 -76.8261      67 -76.9582      68 -77.9195      69 -77.3400      70 -77.5954
      71 -77.1506      72 -76.9207      73 -58.9180      74 -59.4553      75 -58.9473
      76 -59.0372      77 -59.5511      78 -58.7691      79 -58.3582      80 -59.2971
      81 -58.9871      82 -58.9824      83 -59.6916      84 -58.2218      85 -49.7712
      86 -49.8185      87 -49.8534      88 -51.2717      89 -50.7162      90 -51.4323
      91 -51.0418      92 -51.3618      93 -51.2663      94 -51.4126      95 -50.8499
      96 -51.3618      97 -51.5467      98 -51.3454      99 -49.9689
```

The point-charge model gives +1.065 eV for the images. Beyond 3.71 Å the 89 far atoms' potentials differ from the model's by +0.112 V, with a scatter of 0.199 V. So E_corr = 1.065 − (−3)(0.112) = +1.402 eV.

E_defect − E_perfect = −1498.8403 − (−1555.8197) = 56.979 eV.

With the second sampling of k the same atoms gave this.

```
   1 F= -.14991218E+04 E0= -.14991218E+04  d E =-.150935E-62  mag=    18.0000
```

There the difference is −1499.1218 − (−1556.1450) = 57.023 eV. The error bar is √(0.044² + 0.596² + 0.043²), which is rounded to 0.60 eV.

Against the pure elements, with E_F = 0, E_f = 56.979 + (1.402) + (−38.357) + (−3)(0.546) = 18.39 ± 0.60 eV. It becomes 18.39 + (−10.32) = 8.07 eV when O-rich and 18.39 + (−8.48) = 9.90 eV when O-poor.

##### Its transition levels

Its lowest states cross where E_F = (18.39 − (17.21))/1 = 1.18 eV, from −2 to −3. This leaves out charges −1 and 0, for which no run reached a usable energy, and which could add a level or replace one.

#### The Eu interstitial, from void 3

##### Charge +2

VASP printed this energy after each step of the relaxation, in eV, and then these last iterations.

```
   1 F= -.16025940E+04 E0= -.16025940E+04  d E =-.281395E-14  mag=    17.0000
   1 F= -.16015741E+04 E0= -.16015741E+04  d E =-.160157E+04  mag=    17.0000
   2 F= -.16036451E+04 E0= -.16036451E+04  d E =-.160365E+04  mag=    17.0000
   3 F= -.16037278E+04 E0= -.16037278E+04  d E =-.160373E+04  mag=    17.0000
   4 F= -.16037538E+04 E0= -.16037538E+04  d E =-.160375E+04  mag=    17.0000
   5 F= -.16036312E+04 E0= -.16036312E+04  d E =-.160363E+04  mag=    17.0000
   6 F= -.16039807E+04 E0= -.16039807E+04  d E =-.160398E+04  mag=    17.0000
   7 F= -.16039577E+04 E0= -.16039577E+04  d E =-.160396E+04  mag=    17.0000
   8 F= -.16040589E+04 E0= -.16040589E+04  d E =-.160406E+04  mag=    17.0000
   9 F= -.16040463E+04 E0= -.16040463E+04  d E =-.160405E+04  mag=    17.0000
  10 F= -.16040490E+04 E0= -.16040490E+04  d E =-.160405E+04  mag=    17.0000
  11 F= -.16040660E+04 E0= -.16040660E+04  d E =-.160407E+04  mag=    17.0000
  12 F= -.16040417E+04 E0= -.16040417E+04  d E =-.160404E+04  mag=    17.0000
  13 F= -.16040825E+04 E0= -.16040825E+04  d E =-.160408E+04  mag=    17.0000
  14 F= -.16040852E+04 E0= -.16040852E+04  d E =-.160409E+04  mag=    17.0000
  15 F= -.16040702E+04 E0= -.16040702E+04  d E =-.160407E+04  mag=    17.0000
  16 F= -.16040775E+04 E0= -.16040775E+04  d E =-.160408E+04  mag=    17.0000
  17 F= -.16040226E+04 E0= -.16040226E+04  d E =-.160402E+04  mag=    17.0000
  18 F= -.16040722E+04 E0= -.16040722E+04  d E =-.160407E+04  mag=    17.0000
  19 F= -.16040601E+04 E0= -.16040601E+04  d E =-.160406E+04  mag=    17.0000
  20 F= -.16040687E+04 E0= -.16040687E+04  d E =-.160407E+04  mag=    17.0000
   1 F= -.16040799E+04 E0= -.16040799E+04  d E =-.109843E-48  mag=    17.0000

       N       E                     dE             d eps       ncg     rms          rms(c)
DAV:   1    -0.160407935313E+04   -0.16041E+04   -0.77398E-03   968   0.516E-01    0.867E-01
DAV:   2    -0.160407973614E+04   -0.38300E-03   -0.36011E-03   976   0.411E-01    0.975E-01
DAV:   3    -0.160407989778E+04   -0.16165E-03   -0.14795E-03   904   0.349E-01
   1 F= -.16040799E+04 E0= -.16040799E+04  d E =-.109843E-48  mag=    17.0000

  free  energy   TOTEN  =     -1604.07989778 eV
  energy  without entropy=    -1604.07989778  energy(sigma->0) =    -1604.07989778
```

It has 1 electron more than the nominal charges would give. It started from PET-OMat's structure, with the bonds round one or two ions bent to hold the extra charge, slightly shaken. In 22 steps F fell by 1.49 eV, E0 ended at −1604.0799 eV, and the largest force ended at 0.656 eV/Å. The cell's moment is 17.00 μB, against 24.00 without the defect. The relaxation took 450 min of wall time on 16 CPU cores.

Its atoms are O 1 to 72, As 73 to 84, Eu 85 to 89 and W 90 to 101. These are the relaxed atoms nearest to the defect, and any others that moved far, with the moments that VASP found in their spheres.

| Atom | From the defect (Å) | Offset x, y, z (Å) | Moved (Å) | Moment (μB) |
|---|---|---|---|---|
| Eu89 (the defect's) | 0.00 | 0.00 0.00 0.00 |  | 6.65 |
| O53 | 2.59 | 1.85 1.66 −0.72 | 0.12 | −0.01 |
| O47 | 2.60 | 0.60 1.90 1.67 | 0.21 | −0.02 |
| O63 | 2.64 | −0.85 2.01 −1.48 | 0.18 | −0.02 |
| O43 | 2.65 | −2.05 1.47 0.84 | 0.25 | −0.01 |
| O48 | 2.68 | 1.79 −1.86 0.72 | 0.15 | −0.01 |
| O8 | 2.71 | −1.89 −1.86 −0.53 | 0.18 | −0.01 |
| O69 | 2.72 | 0.60 −1.93 −1.81 | 0.15 | −0.01 |
| O46 | 3.07 | −0.99 −2.05 2.06 | 0.13 | −0.01 |
| O56 | 3.28 | 0.31 0.30 −3.26 | 0.06 | 0.00 |
| O38 | 3.43 | −0.33 0.10 3.42 | 0.09 | 0.00 |
| O55 | 3.44 | −2.98 0.32 −1.68 | 0.06 | 0.00 |
| Eu85 | 3.50 | −0.05 −3.50 0.10 | 0.26 | 5.81 |
| O39 | 3.56 | 3.02 0.17 1.87 | 0.13 | 0.00 |
| Eu87 | 3.57 | −0.07 3.57 0.13 | 0.38 | 5.82 |
| Eu88 | 7.58 | 0.38 −0.10 −7.57 | 0.08 | 3.90 |

On the way, 1 of the magnetic ions' moments turned over, so this energy also has that change of spin order in it.

These pairs are much closer than any of their kind in the perfect crystal: Eu–Eu at 3.50 Å and Eu–Eu at 3.57 Å.

VASP's levels round the last filled one were these, in eV.

```
 spin component 1
 k-point     1 :       0.2300    0.3120   -0.2080
  band No.  band energies     occupation
    327       2.0547      1.00000
    328       2.0629      1.00000
    329       2.0744      1.00000
    330       2.0757      1.00000
    331       2.1058      1.00000
    332       2.1278      1.00000
    333       3.9843      0.00000
    334       3.9931      0.00000
    335       4.0998      0.00000
    336       4.2277      0.00000
    337       4.2628      0.00000
    338       4.3666      0.00000
 spin component 2
 k-point     1 :       0.2300    0.3120   -0.2080
  band No.  band energies     occupation
    310       0.5472      1.00000
    311       0.5714      1.00000
    312       0.5849      1.00000
    313       0.5995      1.00000
    314       0.7325      1.00000
    315       0.7641      1.00000
    316       4.0010      0.00000
    317       4.1044      0.00000
    318       4.2678      0.00000
    319       4.3647      0.00000
    320       4.3860      0.00000
    321       4.4164      0.00000
```

The mean potential at the atoms differs from the perfect cell's so that −0.172 eV is added to each, and the perfect cell's highest filled level, 0.497 eV, is taken away. The shares are from VASP's projections on the atoms.

| Spin | Band | Level (eV) | Filling | Atoms spanned | Largest shares |
|---|---|---|---|---|---|
| up | 327 | 1.39 | 1.00 | 1 | Eu89 99% |
| up | 328 | 1.39 | 1.00 | 1 | Eu89 100% |
| up | 329 | 1.40 | 1.00 | 1 | Eu89 99% |
| up | 330 | 1.41 | 1.00 | 1 | Eu89 99% |
| up | 331 | 1.44 | 1.00 | 1 | Eu89 98% |
| up | 332 | 1.46 | 1.00 | 1 | Eu89 98% |
| up | 333 | 3.31 | 0.00 | 1.8 | Eu87 74%, W96 7%, W97 3% |
| down | 315 | 0.09 | 1.00 | 7.2 | O61 23%, O66 20%, O45 18% |
| down | 316 | 3.33 | 0.00 | 6.9 | W96 31%, W90 15%, W97 14% |

VASP's potentials at the atoms were these, in eV.

```
       1 -76.7785       2 -76.8779       3 -77.1239       4 -76.8757       5 -77.3241
       6 -77.2078       7 -76.6096       8 -76.5056       9 -75.7766      10 -76.6251
      11 -75.9040      12 -76.4377      13 -76.6012      14 -77.2843      15 -76.6401
      16 -76.9008      17 -76.7884      18 -76.5808      19 -77.2243      20 -77.0400
      21 -77.1441      22 -77.0491      23 -77.0608      24 -77.0301      25 -76.4311
      26 -76.4478      27 -76.0367      28 -76.7273      29 -75.8365      30 -76.2193
      31 -76.7453      32 -77.1512      33 -76.6806      34 -76.9823      35 -76.4652
      36 -76.6032      37 -76.7845      38 -77.0572      39 -77.2689      40 -76.8212
      41 -77.3830      42 -77.1561      43 -76.5542      44 -76.6654      45 -75.7124
      46 -76.8673      47 -76.4098      48 -76.4534      49 -77.1219      50 -77.3795
      51 -76.9073      52 -76.9590      53 -76.8790      54 -76.6426      55 -77.1278
      56 -77.1287      57 -77.1400      58 -77.0530      59 -77.0571      60 -76.9329
      61 -76.3115      62 -76.2917      63 -76.2689      64 -76.7566      65 -75.7382
      66 -76.2247      67 -76.8230      68 -77.2320      69 -76.8107      70 -77.0260
      71 -76.4265      72 -76.5280      73 -58.3905      74 -59.0183      75 -58.2760
      76 -58.3946      77 -58.8836      78 -58.4805      79 -58.7140      80 -59.0564
      81 -58.2639      82 -58.3772      83 -58.8965      84 -58.5676      85 -49.3260
      86 -49.2165      87 -49.5827      88 -49.2369      89 -43.0119      90 -50.8926
      91 -50.9116      92 -50.6507      93 -50.9200      94 -50.6144      95 -51.0271
      96 -50.9919      97 -51.0030      98 -50.6092      99 -51.0477     100 -50.6028
     101 -51.0582
```

The point-charge model gives +0.473 eV for the images. Beyond 3.71 Å the 84 far atoms' potentials differ from the model's by −0.101 V, with a scatter of 0.120 V. So E_corr = 0.473 − (+2)(−0.101) = +0.676 eV.

E_defect − E_perfect = −1604.0799 − (−1555.8197) = −48.260 eV.

The error bar lacks the part for the sampling of k, which wasn't measured. The error bar is √(0.000² + 0.240² + 0.011²), which is rounded to 0.24 eV.

Against the pure elements, with E_F = 0, E_f = −48.260 + (0.676) − (−38.357) + (+2)(0.546) = −8.14 ± 0.24 eV. It becomes −8.14 − (−10.32) = 2.18 eV when O-rich and −8.14 − (−8.48) = 0.35 eV when O-poor.

#### The Eu-on-As antisite, on site As3

##### Charge 0

VASP printed this energy after each step of the relaxation, in eV, and then these last iterations.

```
   1 F= -.15799916E+04 E0= -.15799916E+04  d E =-.132317E-13  mag=    30.0000
   1 F= -.15788087E+04 E0= -.15788087E+04  d E =-.157881E+04  mag=    30.0000
   2 F= -.15806781E+04 E0= -.15806781E+04  d E =-.158068E+04  mag=    30.0000
   3 F= -.15804056E+04 E0= -.15804056E+04  d E =-.158041E+04  mag=    30.0000
   4 F= -.15809984E+04 E0= -.15809984E+04  d E =-.158100E+04  mag=    30.0000
   5 F= -.15811207E+04 E0= -.15811207E+04  d E =-.158112E+04  mag=    30.0000
   6 F= -.15810217E+04 E0= -.15810217E+04  d E =-.158102E+04  mag=    30.0000
   7 F= -.15811972E+04 E0= -.15811972E+04  d E =-.158120E+04  mag=    30.0000
   8 F= -.15811745E+04 E0= -.15811745E+04  d E =-.158117E+04  mag=    30.0000
   9 F= -.15812105E+04 E0= -.15812105E+04  d E =-.158121E+04  mag=    30.0000
  10 F= -.15811992E+04 E0= -.15811992E+04  d E =-.158120E+04  mag=    30.0000
  11 F= -.15812078E+04 E0= -.15812078E+04  d E =-.158121E+04  mag=    30.0000
  12 F= -.15811755E+04 E0= -.15811755E+04  d E =-.158118E+04  mag=    30.0000
  13 F= -.15812160E+04 E0= -.15812160E+04  d E =-.158122E+04  mag=    30.0000
  14 F= -.15812105E+04 E0= -.15812105E+04  d E =-.158121E+04  mag=    30.0000
  15 F= -.15812014E+04 E0= -.15812014E+04  d E =-.158120E+04  mag=    30.0000
  16 F= -.15812286E+04 E0= -.15812286E+04  d E =-.158123E+04  mag=    30.0000
  17 F= -.15812028E+04 E0= -.15812028E+04  d E =-.158120E+04  mag=    30.0000
  18 F= -.15812530E+04 E0= -.15812530E+04  d E =-.158125E+04  mag=    30.0000
  19 F= -.15811968E+04 E0= -.15811968E+04  d E =-.158120E+04  mag=    30.0000
  20 F= -.15812404E+04 E0= -.15812404E+04  d E =-.158124E+04  mag=    30.0000
  21 F= -.15812346E+04 E0= -.15812346E+04  d E =-.158123E+04  mag=    30.0000
  22 F= -.15812407E+04 E0= -.15812407E+04  d E =-.158124E+04  mag=    30.0000
  23 F= -.15812079E+04 E0= -.15812079E+04  d E =-.158121E+04  mag=    30.0000
  24 F= -.15812562E+04 E0= -.15812562E+04  d E =-.158126E+04  mag=    30.0000
  25 F= -.15812109E+04 E0= -.15812109E+04  d E =-.158121E+04  mag=    30.0000
   1 F= -.15812652E+04 E0= -.15812652E+04  d E =-.195239E-12  mag=    30.0000
   1 F= -.15809146E+04 E0= -.15809146E+04  d E =-.542240E-53  mag=    30.0000
   1 F= -.15812477E+04 E0= -.15812477E+04  d E =-.167647E-17  mag=    30.0000
   1 F= -.15812477E+04 E0= -.15812477E+04  d E =-.579626E-12  mag=    30.0000
   1 F= -.15812575E+04 E0= -.15812575E+04  d E =-.755638E-18  mag=    30.0000
   1 F= -.15812437E+04 E0= -.15812437E+04  d E =-.174895E-11  mag=    30.0000
   1 F= -.15812666E+04 E0= -.15812666E+04  d E =-.405418E-12  mag=    30.0000
   1 F= -.15812550E+04 E0= -.15812550E+04  d E =-.339210E-13  mag=    30.0000

       N       E                     dE             d eps       ncg     rms          rms(c)
DAV:   1    -0.158125492346E+04   -0.15813E+04   -0.13490E-03   872   0.365E-01    0.985E-02
DAV:   2    -0.158125497340E+04   -0.49940E-04   -0.50729E-04   808   0.159E-01    0.502E-02
DAV:   3    -0.158125500624E+04   -0.32840E-04   -0.33030E-04   768   0.197E-01
   1 F= -.15812550E+04 E0= -.15812550E+04  d E =-.339210E-13  mag=    30.0000

  free  energy   TOTEN  =     -1581.25500624 eV
  energy  without entropy=    -1581.25500624  energy(sigma->0) =    -1581.25500624
```

It has 2 holes more than the nominal charges would give. It started from PET-OMat's structure, slightly shaken. In 34 steps F fell by 1.26 eV, E0 ended at −1581.2550 eV, and the largest force ended at 0.426 eV/Å. The cell's moment is 30.00 μB, against 24.00 without the defect. The relaxation and the second sampling of k took 270 min of wall time on 16 CPU cores.

Its atoms are O 1 to 72, As 73 to 83, Eu 84 to 88 and W 89 to 100. These are the relaxed atoms nearest to the defect, and any others that moved far, with the moments that VASP found in their spheres.

| Atom | From the defect (Å) | Offset x, y, z (Å) | Moved (Å) | Moment (μB) |
|---|---|---|---|---|
| Eu86 (the defect's) | 0.00 | 0.00 0.00 0.00 | 0.65 | 5.83 |
| O37 | 2.22 | −1.67 −1.46 −0.08 | 0.12 | −0.02 |
| O40 | 2.23 | −1.51 1.49 0.68 | 0.42 | −0.01 |
| O54 | 2.30 | −0.61 0.85 −2.05 | 0.76 | −0.01 |
| O45 | 2.42 | 2.13 −0.39 1.08 | 1.41 | −0.03 |
| O42 | 2.54 | 1.95 1.21 −1.08 | 0.09 | −0.01 |
| O38 | 2.61 | 1.58 −1.31 −1.62 | 0.44 | −0.01 |
| O61 | 2.82 | −0.22 −0.22 2.80 | 0.23 | −0.01 |
| O14 | 3.28 | −0.13 3.14 −0.94 | 0.24 | 0.00 |
| O62 | 3.34 | −0.28 −2.87 1.68 | 0.13 | −0.01 |
| As79 | 3.34 | 2.64 −0.04 −2.05 | 0.07 | 0.00 |
| O50 | 3.55 | −0.04 −3.37 −1.11 | 0.05 | 0.00 |
| W91 | 3.60 | −1.63 −3.17 0.53 | 0.16 | −0.01 |
| O71 | 3.62 | 3.37 0.27 1.31 | 0.62 | 0.00 |
| Eu88 | 3.73 | 1.73 −2.14 2.52 | 0.48 | 5.82 |
| As80 | 3.79 | −0.76 2.67 −2.58 | 0.47 | 0.00 |
| O39 | 4.65 | −1.70 1.95 −3.86 | 0.41 | 0.00 |

These pairs are much closer than any of their kind in the perfect crystal: O–O at 1.42 Å and Eu–Eu at 3.73 Å.

VASP's levels round the last filled one were these, in eV.

```
 spin component 1
 k-point     1 :       0.2300    0.3120   -0.2080
  band No.  band energies     occupation
    332       0.5820      1.00000
    333       0.6092      1.00000
    334       0.6644      1.00000
    335       0.7178      1.00000
    336       0.9762      1.00000
    337       1.1473      1.00000
    338       3.7005      0.00000
    339       3.8353      0.00000
    340       3.9917      0.00000
    341       4.0117      0.00000
    342       4.0844      0.00000
    343       4.1060      0.00000
 spin component 2
 k-point     1 :       0.2300    0.3120   -0.2080
  band No.  band energies     occupation
    302       0.5706      1.00000
    303       0.5998      1.00000
    304       0.6482      1.00000
    305       0.7057      1.00000
    306       0.9871      1.00000
    307       1.1238      1.00000
    308       3.8463      0.00000
    309       4.0245      0.00000
    310       4.1054      0.00000
    311       4.1337      0.00000
    312       4.2143      0.00000
    313       4.2933      0.00000
```

The mean potential at the atoms differs from the perfect cell's so that −0.060 eV is added to each, and the perfect cell's highest filled level, 0.497 eV, is taken away. The shares are from VASP's projections on the atoms.

| Spin | Band | Level (eV) | Filling | Atoms spanned | Largest shares |
|---|---|---|---|---|---|
| up | 334 | 0.11 | 1.00 | 17.1 | O54 13%, O12 10%, O9 10% |
| up | 335 | 0.16 | 1.00 | 11.7 | O7 18%, O12 18%, O18 6% |
| up | 336 | 0.42 | 1.00 | 4.3 | O45 37%, O71 30%, O1 5% |
| up | 337 | 0.59 | 1.00 | 3.3 | O45 48%, O71 26%, W97 7% |
| up | 338 | 3.14 | 0.00 | 1.1 | Eu86 95% |
| down | 305 | 0.15 | 1.00 | 11.1 | O7 19%, O12 19%, O18 7% |
| down | 306 | 0.43 | 1.00 | 3.9 | O45 40%, O71 30%, O26 5% |
| down | 307 | 0.57 | 1.00 | 3.3 | O45 47%, O71 27%, W97 6% |
| down | 308 | 3.29 | 0.00 | 5.2 | W92 40%, W98 15%, W93 6% |

E_defect − E_perfect = −1581.2550 − (−1555.8197) = −25.435 eV.

With the second sampling of k the same atoms gave this.

```
   1 F= -.15815298E+04 E0= -.15815298E+04  d E =-.731411E-14  mag=    30.0000
```

There the difference is −1581.5298 − (−1556.1450) = −25.385 eV. The error bar is √(0.051² + 0.018²), which is rounded to 0.06 eV.

Against the pure elements, with E_F = 0, E_f = −25.435 − (−38.357) + (−14.596) = −1.67 ± 0.06 eV. It becomes −1.67 − (−10.32) + (−4.51) = 4.13 eV when O-rich and −1.67 − (−8.48) + (−1.46) = 5.35 eV when O-poor.

##### Charge −1

VASP printed this energy after each step of the relaxation, in eV, and then these last iterations.

```
   1 F= -.15584695E+04 E0= -.15584695E+04  d E =-.332789E-14  mag=    -5.0000
   1 F= -.15696763E+04 E0= -.15696763E+04  d E =-.156968E+04  mag=    -5.0000
   2 F= -.15711843E+04 E0= -.15711843E+04  d E =-.157118E+04  mag=    -5.0000
   3 F= -.15724857E+04 E0= -.15724857E+04  d E =-.157249E+04  mag=    -5.0000
   4 F= -.15726266E+04 E0= -.15726266E+04  d E =-.157263E+04  mag=    -5.0000
   5 F= -.15728806E+04 E0= -.15728806E+04  d E =-.157288E+04  mag=    -5.0000
   6 F= -.15725563E+04 E0= -.15725563E+04  d E =-.157256E+04  mag=    -5.0000
   7 F= -.15732130E+04 E0= -.15732130E+04  d E =-.157321E+04  mag=    -5.0000
   8 F= -.15733765E+04 E0= -.15733765E+04  d E =-.157338E+04  mag=    -5.0000
   9 F= -.15733908E+04 E0= -.15733908E+04  d E =-.157339E+04  mag=    -5.0000
  10 F= -.15733999E+04 E0= -.15733999E+04  d E =-.157340E+04  mag=    -5.0000
  11 F= -.15734780E+04 E0= -.15734780E+04  d E =-.157348E+04  mag=    -5.0000
  12 F= -.15734288E+04 E0= -.15734288E+04  d E =-.157343E+04  mag=    -5.0000
  13 F= -.15737081E+04 E0= -.15737081E+04  d E =-.157371E+04  mag=    -5.0000
  14 F= -.15735844E+04 E0= -.15735844E+04  d E =-.157358E+04  mag=    -5.0000
  15 F= -.15737949E+04 E0= -.15737949E+04  d E =-.157379E+04  mag=    -5.0000
  16 F= -.15737829E+04 E0= -.15737829E+04  d E =-.157378E+04  mag=    -5.0000
  17 F= -.15737674E+04 E0= -.15737674E+04  d E =-.157377E+04  mag=    -5.0000
  18 F= -.15737747E+04 E0= -.15737747E+04  d E =-.157377E+04  mag=    -5.0000
  19 F= -.15736478E+04 E0= -.15736478E+04  d E =-.157365E+04  mag=    -5.0000
  20 F= -.15737636E+04 E0= -.15737636E+04  d E =-.157376E+04  mag=    -5.0000
  21 F= -.15738131E+04 E0= -.15738131E+04  d E =-.157381E+04  mag=    -5.0000
  22 F= -.15738003E+04 E0= -.15738003E+04  d E =-.157380E+04  mag=    -5.0000
  23 F= -.15738295E+04 E0= -.15738295E+04  d E =-.157383E+04  mag=    -5.0000
  24 F= -.15738033E+04 E0= -.15738033E+04  d E =-.157380E+04  mag=    -5.0000
  25 F= -.15738762E+04 E0= -.15738762E+04  d E =-.157388E+04  mag=    -5.0000
  26 F= -.15738806E+04 E0= -.15738806E+04  d E =-.157388E+04  mag=    -5.0000
  27 F= -.15738215E+04 E0= -.15738215E+04  d E =-.157382E+04  mag=    -5.0000
  28 F= -.15739000E+04 E0= -.15739000E+04  d E =-.157390E+04  mag=    -5.0000
  29 F= -.15738627E+04 E0= -.15738627E+04  d E =-.157386E+04  mag=    -5.0000
  30 F= -.15738918E+04 E0= -.15738918E+04  d E =-.157389E+04  mag=    -5.0000
  31 F= -.15738688E+04 E0= -.15738688E+04  d E =-.157387E+04  mag=    -5.0000
  32 F= -.15738984E+04 E0= -.15738984E+04  d E =-.157390E+04  mag=    -5.0000
   1 F= -.15739059E+04 E0= -.15739059E+04  d E =-.251340E-18  mag=    -5.0000
   1 F= -.15791641E+04 E0= -.15791641E+04  d E =-.549060E-13  mag=    31.0000
   1 F= -.15790952E+04 E0= -.15790952E+04  d E =-.157910E+04  mag=    31.0000
   2 F= -.15791620E+04 E0= -.15791620E+04  d E =-.157916E+04  mag=    31.0000
   3 F= -.15791108E+04 E0= -.15791108E+04  d E =-.157911E+04  mag=    31.0000
   4 F= -.15791654E+04 E0= -.15791654E+04  d E =-.157917E+04  mag=    31.0000
   5 F= -.15791507E+04 E0= -.15791507E+04  d E =-.157915E+04  mag=    31.0000
   6 F= -.15791369E+04 E0= -.15791369E+04  d E =-.157914E+04  mag=    31.0000
   7 F= -.15791211E+04 E0= -.15791211E+04  d E =-.157912E+04  mag=    31.0000
   8 F= -.15790888E+04 E0= -.15790888E+04  d E =-.157909E+04  mag=    31.0000
   9 F= -.15791349E+04 E0= -.15791349E+04  d E =-.157913E+04  mag=    31.0000
  10 F= -.15791363E+04 E0= -.15791363E+04  d E =-.157914E+04  mag=    31.0000
  11 F= -.15791397E+04 E0= -.15791397E+04  d E =-.157914E+04  mag=    31.0000
  12 F= -.15791336E+04 E0= -.15791336E+04  d E =-.157913E+04  mag=    31.0000
   1 F= -.15791476E+04 E0= -.15791476E+04  d E =-.184849E-26  mag=    31.0000
   1 F= -.15791709E+04 E0= -.15791709E+04  d E =-.159109E-44  mag=    31.0000

       N       E                     dE             d eps       ncg     rms          rms(c)
DAV:   1    -0.157917080747E+04   -0.15792E+04   -0.13760E-03   872   0.375E-01    0.108E-01
DAV:   2    -0.157917085403E+04   -0.46555E-04   -0.47248E-04   752   0.143E-01    0.971E-02
DAV:   3    -0.157917088372E+04   -0.29688E-04   -0.30371E-04   752   0.196E-01
   1 F= -.15791709E+04 E0= -.15791709E+04  d E =-.159109E-44  mag=    31.0000

  free  energy   TOTEN  =     -1579.17088372 eV
  energy  without entropy=    -1579.17088372  energy(sigma->0) =    -1579.17088372
```

It has 1 hole more than the nominal charges would give. It started from the perfect crystal's positions, with the bonds round one or two ions bent to hold the extra charge, slightly shaken. In 49 steps F fell by 20.70 eV, E0 ended at −1579.1709 eV, and the largest force ended at 0.227 eV/Å. The cell's moment is 31.00 μB, against 24.00 without the defect. The last 15 of those steps, a run of their own, and the second sampling of k took 167 min of wall time on 16 CPU cores.

Its atoms are O 1 to 72, As 73 to 83, Eu 84 to 88 and W 89 to 100. These are the relaxed atoms nearest to the defect, and any others that moved far, with the moments that VASP found in their spheres.

| Atom | From the defect (Å) | Offset x, y, z (Å) | Moved (Å) | Moment (μB) |
|---|---|---|---|---|
| Eu86 (the defect's) | 0.00 | 0.00 0.00 0.00 | 0.51 | 5.83 |
| O40 | 2.20 | −0.91 1.78 0.92 | 0.17 | −0.01 |
| O37 | 2.21 | −1.79 −1.18 0.55 | 0.40 | −0.01 |
| O54 | 2.24 | −0.21 1.37 −1.75 | 0.88 | −0.01 |
| O45 | 2.24 | 1.47 0.45 1.62 | 0.85 | 0.69 |
| O38 | 2.49 | 2.00 −0.85 −1.20 | 0.31 | 0.00 |
| O50 | 2.84 | 0.28 −2.76 −0.61 | 0.11 | 0.00 |
| O41 | 2.86 | −0.71 −1.22 −2.49 | 0.46 | 0.00 |
| O42 | 2.94 | 2.33 1.68 −0.62 | 0.02 | 0.01 |
| O62 | 3.19 | 0.00 −2.37 2.15 | 0.18 | −0.01 |
| O52 | 3.21 | −2.70 0.50 −1.67 | 0.16 | 0.00 |
| W91 | 3.38 | −1.43 −2.84 1.16 | 0.16 | −0.01 |
| As79 | 3.47 | 3.05 0.46 −1.58 | 0.08 | 0.00 |
| O61 | 3.55 | 0.05 0.20 3.55 | 0.07 | 0.04 |
| W96 | 3.58 | −1.07 0.56 −3.38 | 0.31 | 0.00 |
| As80 | 3.89 | −0.34 3.19 −2.20 | 0.31 | 0.00 |
| O43 | 4.45 | 0.32 0.55 −4.41 | 0.31 | 0.00 |
| O39 | 4.47 | −1.36 2.47 −3.46 | 0.52 | 0.00 |

These pairs are much closer than any of their kind in the perfect crystal: W–Eu at 3.38 Å and Eu–Eu at 3.78 Å.

VASP's levels round the last filled one were these, in eV.

```
 spin component 1
 k-point     1 :       0.2300    0.3120   -0.2080
  band No.  band energies     occupation
    333       0.5336      1.00000
    334       0.5851      1.00000
    335       0.6189      1.00000
    336       0.6842      1.00000
    337       0.7368      1.00000
    338       0.8320      1.00000
    339       3.7656      0.00000
    340       3.8594      0.00000
    341       4.0126      0.00000
    342       4.0415      0.00000
    343       4.0466      0.00000
    344       4.1147      0.00000
 spin component 2
 k-point     1 :       0.2300    0.3120   -0.2080
  band No.  band energies     occupation
    302       0.5481      1.00000
    303       0.5754      1.00000
    304       0.6186      1.00000
    305       0.7114      1.00000
    306       0.7877      1.00000
    307       0.9080      1.00000
    308       3.0377      0.00000
    309       3.7758      0.00000
    310       3.8741      0.00000
    311       4.0422      0.00000
    312       4.0612      0.00000
    313       4.2062      0.00000
```

The mean potential at the atoms differs from the perfect cell's so that −0.074 eV is added to each, and the perfect cell's highest filled level, 0.497 eV, is taken away. The shares are from VASP's projections on the atoms.

| Spin | Band | Level (eV) | Filling | Atoms spanned | Largest shares |
|---|---|---|---|---|---|
| up | 336 | 0.11 | 1.00 | 9.8 | O9 20%, O26 16%, O40 16% |
| up | 337 | 0.17 | 1.00 | 12.3 | O40 18%, O71 14%, O62 9% |
| up | 338 | 0.26 | 1.00 | 8.1 | O37 20%, O40 18%, O62 15% |
| up | 339 | 3.20 | 0.00 | 7.1 | W92 27%, W98 24%, W93 6% |
| down | 305 | 0.14 | 1.00 | 15.3 | O9 15%, O40 9%, O71 8% |
| down | 306 | 0.22 | 1.00 | 9.4 | O45 23%, O40 17%, O37 8% |
| down | 307 | 0.34 | 1.00 | 6.8 | O45 27%, O40 17%, O71 13% |
| down | 308 | 2.47 | 0.00 | 1.9 | O45 72%, W99 4%, O61 4% |
| down | 309 | 3.21 | 0.00 | 6.8 | W92 28%, W98 24%, W93 6% |

VASP's potentials at the atoms were these, in eV.

```
       1 -76.3600       2 -77.0331       3 -76.8110       4 -76.5176       5 -76.9616
       6 -77.5842       7 -76.4610       8 -76.7406       9 -75.7055      10 -76.3431
      11 -76.1324      12 -76.1872      13 -76.6831      14 -76.8139      15 -76.6919
      16 -76.9075      17 -76.9557      18 -76.5279      19 -77.2812      20 -77.4565
      21 -77.5988      22 -77.1910      23 -77.5128      24 -77.2738      25 -76.8053
      26 -76.1665      27 -76.2091      28 -77.1316      29 -76.0889      30 -76.5985
      31 -77.0303      32 -77.5233      33 -77.0828      34 -77.3319      35 -76.3005
      36 -76.8812      37 -75.8547      38 -77.3656      39 -76.7447      40 -75.8664
      41 -77.4893      42 -77.2038      43 -76.7763      44 -76.6136      45 -75.6843
      46 -77.0771      47 -76.3410      48 -76.6294      49 -77.4151      50 -77.3824
      51 -76.9619      52 -77.2100      53 -76.8489      54 -76.4094      55 -77.3450
      56 -77.4611      57 -77.6032      58 -77.1616      59 -77.5251      60 -77.2898
      61 -76.9589      62 -76.0496      63 -76.1485      64 -77.1653      65 -76.1804
      66 -76.6955      67 -77.0266      68 -77.5910      69 -77.0341      70 -77.2974
      71 -76.1492      72 -76.9414      73 -58.6342      74 -59.1485      75 -58.0991
      76 -58.7366      77 -59.3323      78 -58.7046      79 -58.8156      80 -58.9021
      81 -58.7776      82 -59.3667      83 -58.7486      84 -49.4849      85 -49.2525
      86 -48.9787      87 -49.5665      88 -49.1071      89 -50.9699      90 -50.7883
      91 -50.3051      92 -51.2927      93 -50.9884      94 -51.1050      95 -51.2350
      96 -50.8063      97 -50.1306      98 -51.2485      99 -51.0820     100 -50.9820
```

The point-charge model gives +0.118 eV for the images. Beyond 3.71 Å the 83 far atoms' potentials differ from the model's by −0.091 V, with a scatter of 0.226 V. So E_corr = 0.118 − (−1)(−0.091) = +0.027 eV.

E_defect − E_perfect = −1579.1709 − (−1555.8197) = −23.351 eV.

With the second sampling of k the same atoms gave this.

```
   1 F= -.15794346E+04 E0= -.15794346E+04  d E =-.145213E-27  mag=    31.0000
```

There the difference is −1579.4346 − (−1556.1450) = −23.290 eV. The error bar is √(0.062² + 0.226² + 0.006²), which is rounded to 0.24 eV.

Against the pure elements, with E_F = 0, E_f = −23.351 + (0.027) − (−38.357) + (−14.596) + (−1)(0.546) = −0.11 ± 0.24 eV. It becomes −0.11 − (−10.32) + (−4.51) = 5.70 eV when O-rich and −0.11 − (−8.48) + (−1.46) = 6.92 eV when O-poor.

##### Charge −2

VASP printed this energy after each step of the relaxation, in eV, and then these last iterations.

```
   1 F= -.15598999E+04 E0= -.15598981E+04  d E =-.354997E-02  mag=    30.0000
   1 F= -.15719622E+04 E0= -.15719622E+04  d E =-.157196E+04  mag=    30.0000
   2 F= -.15735012E+04 E0= -.15735012E+04  d E =-.157350E+04  mag=    30.0000
   3 F= -.15746678E+04 E0= -.15746678E+04  d E =-.157467E+04  mag=    30.0000
   4 F= -.15744858E+04 E0= -.15744858E+04  d E =-.157449E+04  mag=    30.0000
   5 F= -.15757860E+04 E0= -.15757860E+04  d E =-.157579E+04  mag=    30.0000
   6 F= -.15754016E+04 E0= -.15754016E+04  d E =-.157540E+04  mag=    30.0000
   7 F= -.15762334E+04 E0= -.15762334E+04  d E =-.157623E+04  mag=    30.0000
   8 F= -.15756576E+04 E0= -.15756576E+04  d E =-.157566E+04  mag=    30.0000
   9 F= -.15763762E+04 E0= -.15763762E+04  d E =-.157638E+04  mag=    30.0000
  10 F= -.15761776E+04 E0= -.15761776E+04  d E =-.157618E+04  mag=    30.0000
  11 F= -.15764573E+04 E0= -.15764573E+04  d E =-.157646E+04  mag=    30.0000
  12 F= -.15765092E+04 E0= -.15765092E+04  d E =-.157651E+04  mag=    30.0000
  13 F= -.15765332E+04 E0= -.15765332E+04  d E =-.157653E+04  mag=    30.0000
  14 F= -.15765598E+04 E0= -.15765598E+04  d E =-.157656E+04  mag=    30.0000
  15 F= -.15765303E+04 E0= -.15765303E+04  d E =-.157653E+04  mag=    30.0000
  16 F= -.15766335E+04 E0= -.15766335E+04  d E =-.157663E+04  mag=    30.0000
  17 F= -.15766802E+04 E0= -.15766802E+04  d E =-.157668E+04  mag=    30.0000
  18 F= -.15765407E+04 E0= -.15765407E+04  d E =-.157654E+04  mag=    30.0000
  19 F= -.15766978E+04 E0= -.15766978E+04  d E =-.157670E+04  mag=    30.0000
  20 F= -.15766243E+04 E0= -.15766243E+04  d E =-.157662E+04  mag=    30.0000
  21 F= -.15767237E+04 E0= -.15767237E+04  d E =-.157672E+04  mag=    30.0000
  22 F= -.15766994E+04 E0= -.15766994E+04  d E =-.157670E+04  mag=    30.0000
   1 F= -.15767440E+04 E0= -.15767440E+04  d E =-.689903E-24  mag=    30.0000
   1 F= -.15767444E+04 E0= -.15767444E+04  d E =-.359615E-16  mag=    30.0000
   1 F= -.15766163E+04 E0= -.15766163E+04  d E =-.157662E+04  mag=    30.0000
   2 F= -.15767765E+04 E0= -.15767765E+04  d E =-.157678E+04  mag=    30.0000
   3 F= -.15768092E+04 E0= -.15768092E+04  d E =-.157681E+04  mag=    30.0000
   4 F= -.15767914E+04 E0= -.15767914E+04  d E =-.157679E+04  mag=    30.0000
   5 F= -.15768249E+04 E0= -.15768249E+04  d E =-.157682E+04  mag=    30.0000
   6 F= -.15768239E+04 E0= -.15768239E+04  d E =-.157682E+04  mag=    30.0000
   7 F= -.15768453E+04 E0= -.15768453E+04  d E =-.157685E+04  mag=    30.0000
   8 F= -.15768099E+04 E0= -.15768099E+04  d E =-.157681E+04  mag=    30.0000
   9 F= -.15768719E+04 E0= -.15768719E+04  d E =-.157687E+04  mag=    30.0000
  10 F= -.15767730E+04 E0= -.15767730E+04  d E =-.157677E+04  mag=    30.0000
  11 F= -.15768711E+04 E0= -.15768711E+04  d E =-.157687E+04  mag=    30.0000
  12 F= -.15768573E+04 E0= -.15768573E+04  d E =-.157686E+04  mag=    30.0000
  13 F= -.15768699E+04 E0= -.15768699E+04  d E =-.157687E+04  mag=    30.0000
  14 F= -.15768670E+04 E0= -.15768670E+04  d E =-.157687E+04  mag=    30.0000
  15 F= -.15768521E+04 E0= -.15768521E+04  d E =-.157685E+04  mag=    30.0000
  16 F= -.15768452E+04 E0= -.15768452E+04  d E =-.157685E+04  mag=    30.0000
   1 F= -.15768611E+04 E0= -.15768611E+04  d E =-.584432E-15  mag=    30.0000

       N       E                     dE             d eps       ncg     rms          rms(c)
DAV:   1    -0.157686077606E+04   -0.15769E+04   -0.54820E-03  1008   0.400E-01    0.449E-01
DAV:   2    -0.157686098514E+04   -0.20908E-03   -0.20829E-03   960   0.391E-01    0.595E-01
DAV:   3    -0.157686107254E+04   -0.87406E-04   -0.90307E-04   784   0.269E-01
   1 F= -.15768611E+04 E0= -.15768611E+04  d E =-.584432E-15  mag=    30.0000

  free  energy   TOTEN  =     -1576.86107254 eV
  energy  without entropy=    -1576.86107254  energy(sigma->0) =    -1576.86107254
```

At this charge every ion could keep its nominal one. It started from the perfect crystal's positions, slightly shaken. In 42 steps F fell by 16.96 eV, E0 ended at −1576.8611 eV, and the largest force ended at 0.634 eV/Å. The cell's moment is 30.00 μB, against 24.00 without the defect. The last 18 of those steps, a run of their own, took 178 min of wall time on 16 CPU cores.

Its atoms are O 1 to 72, As 73 to 83, Eu 84 to 88 and W 89 to 100. These are the relaxed atoms nearest to the defect, and any others that moved far, with the moments that VASP found in their spheres.

| Atom | From the defect (Å) | Offset x, y, z (Å) | Moved (Å) | Moment (μB) |
|---|---|---|---|---|
| Eu86 (the defect's) | 0.00 | 0.00 0.00 0.00 | 0.51 | 5.84 |
| O45 | 2.03 | 1.55 −0.03 1.31 | 0.49 | −0.07 |
| O40 | 2.23 | −0.94 1.77 0.97 | 0.17 | −0.01 |
| O37 | 2.25 | −1.76 −1.22 0.68 | 0.40 | −0.01 |
| O54 | 2.25 | −0.19 1.36 −1.79 | 0.90 | −0.01 |
| O38 | 2.57 | 2.00 −0.93 −1.32 | 0.18 | −0.01 |
| O50 | 2.87 | 0.28 −2.80 −0.59 | 0.11 | 0.00 |
| O42 | 2.92 | 2.31 1.67 −0.66 | 0.05 | 0.00 |
| O41 | 2.93 | −0.73 −1.30 −2.53 | 0.39 | 0.00 |
| O52 | 3.19 | −2.67 0.43 −1.69 | 0.13 | 0.00 |
| O62 | 3.44 | −0.05 −2.57 2.28 | 0.07 | −0.01 |
| As79 | 3.44 | 3.04 0.41 −1.56 | 0.07 | 0.00 |
| W91 | 3.45 | −1.43 −2.90 1.19 | 0.17 | −0.01 |
| W96 | 3.57 | −1.08 0.51 −3.36 | 0.30 | 0.00 |
| As80 | 3.87 | −0.34 3.15 −2.22 | 0.31 | 0.00 |
| O43 | 4.44 | 0.30 0.51 −4.40 | 0.32 | 0.00 |
| O39 | 4.45 | −1.40 2.43 −3.45 | 0.52 | 0.00 |

These pairs are much closer than any of their kind in the perfect crystal: Eu–Eu at 3.71 Å.

VASP's levels round the last filled one were these, in eV.

```
 spin component 1
 k-point     1 :       0.2300    0.3120   -0.2080
  band No.  band energies     occupation
    333       0.6406      1.00000
    334       0.7478      1.00000
    335       0.8323      1.00000
    336       1.2996      1.00000
    337       1.6915      1.00000
    338       1.8742      1.00000
    339       3.6904      0.00000
    340       3.8255      0.00000
    341       3.9552      0.00000
    342       4.0017      0.00000
    343       4.0440      0.00000
    344       4.0637      0.00000
 spin component 2
 k-point     1 :       0.2300    0.3120   -0.2080
  band No.  band energies     occupation
    303       0.6220      1.00000
    304       0.7404      1.00000
    305       0.8184      1.00000
    306       1.4107      1.00000
    307       1.5970      1.00000
    308       1.8081      1.00000
    309       3.6969      0.00000
    310       3.8349      0.00000
    311       3.9613      0.00000
    312       4.0356      0.00000
    313       4.2006      0.00000
    314       4.2381      0.00000
```

The mean potential at the atoms differs from the perfect cell's so that −0.084 eV is added to each, and the perfect cell's highest filled level, 0.497 eV, is taken away. The shares are from VASP's projections on the atoms.

| Spin | Band | Level (eV) | Filling | Atoms spanned | Largest shares |
|---|---|---|---|---|---|
| up | 334 | 0.17 | 1.00 | 7.1 | O71 27%, O40 23%, O37 5% |
| up | 335 | 0.25 | 1.00 | 7.9 | O37 23%, O62 23%, O13 10% |
| up | 336 | 0.72 | 1.00 | 3.1 | O45 53%, Eu88 15%, Eu86 13% |
| up | 337 | 1.11 | 1.00 | 2.1 | O45 69%, Eu86 7%, Eu88 6% |
| up | 338 | 1.29 | 1.00 | 2.2 | O45 66%, Eu86 6%, Eu88 6% |
| up | 339 | 3.11 | 0.00 | 6.2 | W92 30%, W98 24%, W93 6% |
| up | 340 | 3.24 | 0.00 | 6.8 | W96 31%, W95 20%, As74 5% |
| down | 304 | 0.16 | 1.00 | 6.4 | O71 28%, O40 25%, O37 6% |
| down | 305 | 0.24 | 1.00 | 7.1 | O62 25%, O37 24%, O13 10% |
| down | 306 | 0.83 | 1.00 | 2.4 | O45 62%, Eu88 13%, Eu86 10% |
| down | 307 | 1.02 | 1.00 | 1.8 | O45 73%, Eu86 5%, Eu88 4% |
| down | 308 | 1.23 | 1.00 | 2.1 | O45 69%, Eu86 6%, O71 5% |
| down | 309 | 3.12 | 0.00 | 6 | W92 31%, W98 25%, W93 6% |

VASP's potentials at the atoms were these, in eV.

```
       1 -76.3446       2 -77.0227       3 -76.8502       4 -76.4271       5 -77.0029
       6 -77.4586       7 -76.4742       8 -76.8616       9 -75.7233      10 -76.2810
      11 -76.1841      12 -76.2401      13 -76.6811      14 -76.7940      15 -76.7663
      16 -76.8657      17 -77.0225      18 -76.6075      19 -77.3219      20 -77.5011
      21 -77.6440      22 -77.2173      23 -77.6291      24 -77.3149      25 -76.9166
      26 -76.0757      27 -76.2444      28 -77.2513      29 -76.1587      30 -76.6726
      31 -77.0775      32 -77.5777      33 -77.1733      34 -77.4016      35 -76.1810
      36 -76.9076      37 -75.7444      38 -77.3125      39 -76.7581      40 -75.8167
      41 -77.4006      42 -77.2148      43 -76.8310      44 -76.6896      45 -73.6844
      46 -77.0933      47 -76.2993      48 -76.7319      49 -77.2881      50 -77.3790
      51 -76.9254      52 -77.2144      53 -76.9990      54 -76.4212      55 -77.5315
      56 -77.5868      57 -77.6583      58 -77.3432      59 -77.5172      60 -77.4206
      61 -76.8499      62 -75.8801      63 -76.2798      64 -77.1484      65 -76.1250
      66 -76.5423      67 -77.1187      68 -77.5851      69 -77.1040      70 -77.3785
      71 -76.0121      72 -76.9374      73 -58.6213      74 -59.2016      75 -58.0876
      76 -58.8012      77 -59.4344      78 -58.7624      79 -58.8039      80 -58.8992
      81 -58.8497      82 -59.3755      83 -58.8834      84 -49.5258      85 -49.2158
      86 -48.0462      87 -49.5664      88 -48.3223      89 -50.9769      90 -50.8349
      91 -50.1212      92 -51.3875      93 -51.0394      94 -51.1786      95 -51.1767
      96 -50.8828      97 -49.9547      98 -51.3510      99 -50.9205     100 -51.0880
```

The point-charge model gives +0.473 eV for the images. Beyond 3.71 Å the 83 far atoms' potentials differ from the model's by −0.100 V, with a scatter of 0.233 V. So E_corr = 0.473 − (−2)(−0.100) = +0.273 eV.

E_defect − E_perfect = −1576.8611 − (−1555.8197) = −21.041 eV.

The error bar lacks the part for the sampling of k, which wasn't measured. The error bar is √(0.000² + 0.466² + 0.017²), which is rounded to 0.47 eV.

Against the pure elements, with E_F = 0, E_f = −21.041 + (0.273) − (−38.357) + (−14.596) + (−2)(0.546) = 1.90 ± 0.47 eV. It becomes 1.90 − (−10.32) + (−4.51) = 7.71 eV when O-rich and 1.90 − (−8.48) + (−1.46) = 8.93 eV when O-poor.

##### Its transition levels

Its lowest states cross where E_F = (−0.11 − (−1.67))/1 = 1.57 eV, from 0 to −1 and E_F = (1.90 − (−0.11))/1 = 2.01 eV, from −1 to −2.

#### The Eu-on-W antisite, on site W1

##### Charge −1

VASP printed this energy after each step of the relaxation, in eV, and then these last iterations.

```
   1 F= -.15292933E+04 E0= -.15292933E+04  d E =-.171408E-32  mag=    30.0000
   1 F= -.15347120E+04 E0= -.15347120E+04  d E =-.153471E+04  mag=    30.0000
   2 F= -.15364108E+04 E0= -.15364108E+04  d E =-.153641E+04  mag=    30.0000
   3 F= -.15364452E+04 E0= -.15364452E+04  d E =-.153645E+04  mag=    30.0000
   4 F= -.15364221E+04 E0= -.15364221E+04  d E =-.153642E+04  mag=    30.0000
   5 F= -.15368960E+04 E0= -.15368960E+04  d E =-.153690E+04  mag=    30.0000
   6 F= -.15369757E+04 E0= -.15369757E+04  d E =-.153698E+04  mag=    30.0000
   7 F= -.15369844E+04 E0= -.15369844E+04  d E =-.153698E+04  mag=    30.0000
   8 F= -.15369998E+04 E0= -.15369998E+04  d E =-.153700E+04  mag=    30.0000
   9 F= -.15369054E+04 E0= -.15369054E+04  d E =-.153691E+04  mag=    30.0000
  10 F= -.15371489E+04 E0= -.15371489E+04  d E =-.153715E+04  mag=    30.0000
  11 F= -.15372550E+04 E0= -.15372550E+04  d E =-.153725E+04  mag=    30.0000
  12 F= -.15372107E+04 E0= -.15372107E+04  d E =-.153721E+04  mag=    30.0000
  13 F= -.15372820E+04 E0= -.15372820E+04  d E =-.153728E+04  mag=    30.0000
  14 F= -.15373052E+04 E0= -.15373052E+04  d E =-.153731E+04  mag=    30.0000
  15 F= -.15372912E+04 E0= -.15372912E+04  d E =-.153729E+04  mag=    30.0000
  16 F= -.15372823E+04 E0= -.15372823E+04  d E =-.153728E+04  mag=    30.0000
  17 F= -.15372905E+04 E0= -.15372905E+04  d E =-.153729E+04  mag=    30.0000
  18 F= -.15372496E+04 E0= -.15372496E+04  d E =-.153725E+04  mag=    30.0000
  19 F= -.15373079E+04 E0= -.15373079E+04  d E =-.153731E+04  mag=    30.0000
  20 F= -.15372161E+04 E0= -.15372161E+04  d E =-.153722E+04  mag=    30.0000
  21 F= -.15373027E+04 E0= -.15373027E+04  d E =-.153730E+04  mag=    30.0000
   1 F= -.15373187E+04 E0= -.15373187E+04  d E =-.558144E-49  mag=    30.0000
   1 F= -.15371984E+04 E0= -.15371984E+04  d E =-.717504E-54  mag=    30.0000
   1 F= -.15373108E+04 E0= -.15373108E+04  d E =-.161801E-54  mag=    30.0000
   1 F= -.15372917E+04 E0= -.15372917E+04  d E =-.275638E-17  mag=    30.0000
   1 F= -.15373342E+04 E0= -.15373342E+04  d E =-.295286E-11  mag=    30.0000
   1 F= -.15373263E+04 E0= -.15373263E+04  d E =-.725391E-13  mag=    30.0000
   1 F= -.15373507E+04 E0= -.15373507E+04  d E =-.355372E-13  mag=    30.0000
   1 F= -.15373376E+04 E0= -.15373376E+04  d E =-.533941E-53  mag=    30.0000
   1 F= -.15373652E+04 E0= -.15373652E+04  d E =-.280273E-12  mag=    30.0000
   1 F= -.15373575E+04 E0= -.15373575E+04  d E =-.398510E-15  mag=    30.0000
   1 F= -.15373773E+04 E0= -.15373773E+04  d E =-.895216E-53  mag=    30.0000
   1 F= -.15373613E+04 E0= -.15373613E+04  d E =-.124014E-15  mag=    30.0000
   1 F= -.15373868E+04 E0= -.15373868E+04  d E =-.627711E-11  mag=    30.0000
   1 F= -.15373775E+04 E0= -.15373775E+04  d E =-.147834E-13  mag=    30.0000
   1 F= -.15373900E+04 E0= -.15373900E+04  d E =-.749920E-12  mag=    30.0000
   1 F= -.15373526E+04 E0= -.15373526E+04  d E =-.252463E-55  mag=    30.0000
   1 F= -.15373937E+04 E0= -.15373937E+04  d E =-.137665E-12  mag=    30.0000
   1 F= -.15373836E+04 E0= -.15373836E+04  d E =-.351520E-14  mag=    30.0000
   1 F= -.15373946E+04 E0= -.15373946E+04  d E =-.128116E-11  mag=    30.0000
   1 F= -.15373828E+04 E0= -.15373828E+04  d E =-.238487E-16  mag=    30.0000
   1 F= -.15373972E+04 E0= -.15373972E+04  d E =-.476745E-14  mag=    30.0000
   1 F= -.15373912E+04 E0= -.15373912E+04  d E =-.318829E-11  mag=    30.0000
   1 F= -.15373972E+04 E0= -.15373972E+04  d E =-.806066E-16  mag=    30.0000
   1 F= -.15373888E+04 E0= -.15373888E+04  d E =-.103917E-12  mag=    30.0000

       N       E                     dE             d eps       ncg     rms          rms(c)
DAV:   1    -0.153738867782E+04   -0.15374E+04   -0.17124E-03   912   0.366E-01    0.913E-02
DAV:   2    -0.153738872736E+04   -0.49541E-04   -0.49036E-04   792   0.143E-01    0.675E-02
DAV:   3    -0.153738875699E+04   -0.29631E-04   -0.29884E-04   776   0.185E-01
   1 F= -.15373888E+04 E0= -.15373888E+04  d E =-.103917E-12  mag=    30.0000

  free  energy   TOTEN  =     -1537.38875699 eV
  energy  without entropy=    -1537.38875699  energy(sigma->0) =    -1537.38875699
```

It has 2 holes more than the nominal charges would give. It started from the perfect crystal's positions, with the bonds round one or two ions bent to hold the extra charge, slightly shaken. In 46 steps F fell by 8.10 eV, E0 ended at −1537.3888 eV, and the largest force ended at 0.228 eV/Å. The cell's moment is 30.00 μB, against 24.00 without the defect. The relaxation and the second sampling of k took 379 min of wall time on 16 CPU cores.

Its atoms are O 1 to 72, As 73 to 84, Eu 85 to 89 and W 90 to 100. These are the relaxed atoms nearest to the defect, and any others that moved far, with the moments that VASP found in their spheres.

| Atom | From the defect (Å) | Offset x, y, z (Å) | Moved (Å) | Moment (μB) |
|---|---|---|---|---|
| Eu89 (the defect's) | 0.00 | 0.00 0.00 0.00 | 0.50 | 5.83 |
| O6 | 2.16 | −0.33 −2.12 −0.22 | 0.21 | −0.02 |
| O38 | 2.26 | −0.51 1.83 −1.23 | 0.16 | −0.03 |
| O52 | 2.27 | 1.71 −0.18 −1.48 | 0.37 | −0.67 |
| O51 | 2.28 | −0.28 −0.26 2.25 | 1.30 | 0.69 |
| O50 | 2.41 | −2.40 −0.04 −0.25 | 0.11 | −0.01 |
| O46 | 2.72 | −1.03 −0.54 −2.46 | 0.17 | −0.02 |
| O37 | 2.97 | 2.48 −1.39 0.87 | 0.20 | −0.01 |
| O45 | 3.22 | −1.48 2.52 1.35 | 0.24 | −0.01 |
| As74 | 3.24 | −2.58 −0.21 −1.94 | 0.18 | 0.00 |
| O49 | 3.40 | 1.86 2.82 −0.39 | 0.10 | 0.00 |
| As79 | 3.46 | 0.42 3.20 −1.23 | 0.08 | 0.00 |
| As73 | 3.50 | 0.37 −3.28 −1.17 | 0.09 | 0.00 |
| O40 | 3.53 | 3.05 1.15 1.36 | 0.12 | 0.00 |

These pairs are much closer than any of their kind in the perfect crystal: Eu–Eu at 3.82 Å and Eu–Eu at 4.67 Å.

VASP's levels round the last filled one were these, in eV.

```
 spin component 1
 k-point     1 :       0.2300    0.3120   -0.2080
  band No.  band energies     occupation
    332       0.5215      1.00000
    333       0.5748      1.00000
    334       0.6046      1.00000
    335       0.7740      1.00000
    336       0.7957      1.00000
    337       0.8430      1.00000
    338       2.3818      0.00000
    339       3.6641      0.00000
    340       3.8863      0.00000
    341       4.1209      0.00000
    342       4.1772      0.00000
    343       4.2357      0.00000
 spin component 2
 k-point     1 :       0.2300    0.3120   -0.2080
  band No.  band energies     occupation
    302       0.5339      1.00000
    303       0.5795      1.00000
    304       0.6150      1.00000
    305       0.7211      1.00000
    306       0.7751      1.00000
    307       0.8659      1.00000
    308       3.0084      0.00000
    309       3.6717      0.00000
    310       3.8954      0.00000
    311       4.1998      0.00000
    312       4.2767      0.00000
    313       4.3150      0.00000
```

The mean potential at the atoms differs from the perfect cell's so that −0.064 eV is added to each, and the perfect cell's highest filled level, 0.497 eV, is taken away. The shares are from VASP's projections on the atoms.

| Spin | Band | Level (eV) | Filling | Atoms spanned | Largest shares |
|---|---|---|---|---|---|
| up | 335 | 0.21 | 1.00 | 9.8 | O6 26%, O38 9%, O9 9% |
| up | 336 | 0.24 | 1.00 | 7.3 | O38 31%, O52 14%, O47 11% |
| up | 337 | 0.28 | 1.00 | 5.2 | O6 40%, O9 10%, O13 9% |
| up | 338 | 1.82 | 0.00 | 2.1 | O52 67%, O54 15%, O48 8% |
| up | 339 | 3.10 | 0.00 | 6 | W93 29%, W98 27%, W99 7% |
| down | 305 | 0.16 | 1.00 | 8.7 | O38 28%, O51 14%, O47 8% |
| down | 306 | 0.21 | 1.00 | 10.6 | O6 23%, O38 13%, O13 7% |
| down | 307 | 0.31 | 1.00 | 5.9 | O6 34%, O51 18%, O9 10% |
| down | 308 | 2.45 | 0.00 | 1.9 | O51 73%, W99 6%, W92 4% |
| down | 309 | 3.11 | 0.00 | 5.8 | W93 30%, W98 27%, W99 6% |

VASP's potentials at the atoms were these, in eV.

```
       1 -77.0198       2 -76.7080       3 -76.9680       4 -77.1140       5 -77.1662
       6 -75.7326       7 -76.5320       8 -76.9210       9 -75.9709      10 -76.7347
      11 -75.7175      12 -76.3602      13 -76.3591      14 -77.1707      15 -76.6401
      16 -76.9064      17 -76.8750      18 -76.6227      19 -77.3289      20 -77.5985
      21 -77.6372      22 -77.2771      23 -77.5202      24 -77.4017      25 -76.8422
      26 -76.5548      27 -76.1798      28 -77.2598      29 -76.3624      30 -76.7020
      31 -77.6859      32 -77.7048      33 -77.1911      34 -77.4130      35 -76.6814
      36 -76.9352      37 -77.0309      38 -75.7597      39 -76.8805      40 -77.1501
      41 -77.1271      42 -76.9552      43 -76.1405      44 -76.7221      45 -76.3126
      46 -76.1228      47 -75.7771      48 -76.5553      49 -76.6475      50 -76.7538
      51 -75.6896      52 -76.5375      53 -76.9562      54 -76.9083      55 -77.3224
      56 -77.5051      57 -77.6504      58 -77.2636      59 -77.4897      60 -77.4013
      61 -76.9284      62 -76.3893      63 -76.1840      64 -77.0086      65 -76.2665
      66 -76.8555      67 -77.1462      68 -77.7117      69 -77.0295      70 -77.3109
      71 -76.8151      72 -76.9631      73 -57.9067      74 -58.6392      75 -58.5115
      76 -59.0321      77 -59.4347      78 -58.7387      79 -58.0072      80 -58.9048
      81 -58.6705      82 -58.8661      83 -59.5035      84 -58.7621      85 -49.2921
      86 -49.4693      87 -49.2709      88 -49.1767      89 -48.9858      90 -50.8245
      91 -50.7644      92 -50.7935      93 -51.3895      94 -51.0760      95 -51.0676
      96 -50.7238      97 -50.9967      98 -51.3090      99 -51.1249     100 -51.0629
```

The point-charge model gives +0.118 eV for the images. Beyond 3.71 Å the 86 far atoms' potentials differ from the model's by −0.025 V, with a scatter of 0.187 V. So E_corr = 0.118 − (−1)(−0.025) = +0.093 eV.

E_defect − E_perfect = −1537.3888 − (−1555.8197) = 18.431 eV.

With the second sampling of k the same atoms gave this.

```
   1 F= -.15376953E+04 E0= -.15376953E+04  d E =-.105602E-17  mag=    30.0000
```

There the difference is −1537.6953 − (−1556.1450) = 18.450 eV. The error bar is √(0.019² + 0.187² + 0.014²), which is rounded to 0.19 eV.

Against the pure elements, with E_F = 0, E_f = 18.431 + (0.093) − (−38.357) + (−51.384) + (−1)(0.546) = 4.95 ± 0.19 eV. It becomes 4.95 − (−10.32) + (−9.17) = 6.09 eV when O-rich and 4.95 − (−8.48) + (−5.51) = 7.92 eV when O-poor.

##### Charge −2

VASP printed this energy after each step of the relaxation, in eV, and then these last iterations.

```
   1 F= -.15255160E+04 E0= -.15255108E+04  d E =-.105829E-01  mag=    31.0000
   1 F= -.15328602E+04 E0= -.15328602E+04  d E =-.153286E+04  mag=    31.0000
   2 F= -.15339868E+04 E0= -.15339868E+04  d E =-.153399E+04  mag=    31.0000
   3 F= -.15347343E+04 E0= -.15347343E+04  d E =-.153473E+04  mag=    31.0000
   4 F= -.15343990E+04 E0= -.15343990E+04  d E =-.153440E+04  mag=    31.0000
   5 F= -.15351311E+04 E0= -.15351311E+04  d E =-.153513E+04  mag=    31.0000
   6 F= -.15353677E+04 E0= -.15353677E+04  d E =-.153537E+04  mag=    31.0000
   7 F= -.15352927E+04 E0= -.15352927E+04  d E =-.153529E+04  mag=    31.0000
   8 F= -.15354494E+04 E0= -.15354494E+04  d E =-.153545E+04  mag=    31.0000
   9 F= -.15353797E+04 E0= -.15353797E+04  d E =-.153538E+04  mag=    31.0000
  10 F= -.15354955E+04 E0= -.15354955E+04  d E =-.153550E+04  mag=    31.0000
  11 F= -.15355404E+04 E0= -.15355404E+04  d E =-.153554E+04  mag=    31.0000
  12 F= -.15355356E+04 E0= -.15355356E+04  d E =-.153554E+04  mag=    31.0000
  13 F= -.15355383E+04 E0= -.15355383E+04  d E =-.153554E+04  mag=    31.0000
  14 F= -.15355182E+04 E0= -.15355182E+04  d E =-.153552E+04  mag=    31.0000
  15 F= -.15355601E+04 E0= -.15355601E+04  d E =-.153556E+04  mag=    31.0000
  16 F= -.15355418E+04 E0= -.15355418E+04  d E =-.153554E+04  mag=    31.0000
  17 F= -.15355450E+04 E0= -.15355450E+04  d E =-.153554E+04  mag=    31.0000
  18 F= -.15355602E+04 E0= -.15355602E+04  d E =-.153556E+04  mag=    31.0000
  19 F= -.15355560E+04 E0= -.15355560E+04  d E =-.153556E+04  mag=    31.0000
  20 F= -.15355476E+04 E0= -.15355476E+04  d E =-.153555E+04  mag=    31.0000
  21 F= -.15355463E+04 E0= -.15355463E+04  d E =-.153555E+04  mag=    31.0000
  22 F= -.15355255E+04 E0= -.15355255E+04  d E =-.153553E+04  mag=    31.0000
   1 F= -.15355760E+04 E0= -.15355760E+04  d E =-.500445E-13  mag=    31.0000
   1 F= -.15354551E+04 E0= -.15354551E+04  d E =-.131183E-14  mag=    31.0000
   1 F= -.15356013E+04 E0= -.15356013E+04  d E =-.427294E-54  mag=    31.0000
   1 F= -.15356032E+04 E0= -.15356032E+04  d E =-.448556E-39  mag=    31.0000
   1 F= -.15356213E+04 E0= -.15356213E+04  d E =-.166438E-37  mag=    31.0000
   1 F= -.15356192E+04 E0= -.15356192E+04  d E =-.547676E-15  mag=    31.0000
   1 F= -.15356321E+04 E0= -.15356321E+04  d E =-.732481E-11  mag=    31.0000
   1 F= -.15356203E+04 E0= -.15356203E+04  d E =-.278136E-43  mag=    31.0000
   1 F= -.15356399E+04 E0= -.15356399E+04  d E =-.688183E-52  mag=    31.0000
   1 F= -.15356307E+04 E0= -.15356307E+04  d E =-.238458E-12  mag=    31.0000
   1 F= -.15356407E+04 E0= -.15356407E+04  d E =-.530176E-51  mag=    31.0000
   1 F= -.15356278E+04 E0= -.15356278E+04  d E =-.178308E-52  mag=    31.0000
   1 F= -.15356499E+04 E0= -.15356499E+04  d E =-.200003E-52  mag=    31.0000
   1 F= -.15356258E+04 E0= -.15356258E+04  d E =-.401349E-54  mag=    31.0000
   1 F= -.15356517E+04 E0= -.15356517E+04  d E =-.133922E-11  mag=    31.0000

       N       E                     dE             d eps       ncg     rms          rms(c)
DAV:   1    -0.153565163039E+04   -0.15357E+04   -0.31567E-03   976   0.477E-01    0.239E-01
DAV:   2    -0.153565170288E+04   -0.72491E-04   -0.71409E-04   816   0.169E-01    0.133E-01
DAV:   3    -0.153565174646E+04   -0.43585E-04   -0.43991E-04   752   0.247E-01
   1 F= -.15356517E+04 E0= -.15356517E+04  d E =-.133922E-11  mag=    31.0000

  free  energy   TOTEN  =     -1535.65174646 eV
  energy  without entropy=    -1535.65174646  energy(sigma->0) =    -1535.65174646
```

It has 1 hole more than the nominal charges would give. It started from the perfect crystal's positions, with the bonds round one or two ions bent to hold the extra charge, slightly shaken. In 38 steps F fell by 10.14 eV, E0 ended at −1535.6517 eV, and the largest force ended at 0.137 eV/Å. The cell's moment is 31.00 μB, against 24.00 without the defect. The relaxation took 450 min of wall time on 16 CPU cores.

Its atoms are O 1 to 72, As 73 to 84, Eu 85 to 89 and W 90 to 100. These are the relaxed atoms nearest to the defect, and any others that moved far, with the moments that VASP found in their spheres.

| Atom | From the defect (Å) | Offset x, y, z (Å) | Moved (Å) | Moment (μB) |
|---|---|---|---|---|
| Eu89 (the defect's) | 0.00 | 0.00 0.00 0.00 | 0.48 | 5.83 |
| O52 | 2.15 | 1.64 −0.09 −1.40 | 0.41 | −0.01 |
| O6 | 2.16 | −0.47 −2.10 −0.17 | 0.26 | −0.02 |
| O38 | 2.24 | −0.59 1.89 −1.04 | 0.08 | −0.01 |
| O51 | 2.30 | −0.37 −0.15 2.27 | 1.22 | 0.69 |
| O50 | 2.51 | −2.51 0.01 −0.15 | 0.08 | −0.01 |
| O46 | 2.69 | −1.17 −0.47 −2.38 | 0.17 | −0.01 |
| O37 | 2.89 | 2.42 −1.30 0.90 | 0.17 | 0.00 |
| As74 | 3.30 | −2.73 −0.14 −1.85 | 0.18 | 0.00 |
| O40 | 3.41 | 2.85 1.24 1.39 | 0.16 | 0.00 |
| As73 | 3.44 | 0.26 −3.24 −1.11 | 0.12 | 0.00 |
| As79 | 3.48 | 0.29 3.28 −1.11 | 0.04 | 0.00 |
| O45 | 3.51 | −1.66 2.71 1.50 | 0.15 | −0.01 |
| O49 | 3.52 | 1.82 2.99 −0.37 | 0.08 | 0.00 |

These pairs are much closer than any of their kind in the perfect crystal: Eu–Eu at 3.90 Å and Eu–Eu at 4.54 Å.

VASP's levels round the last filled one were these, in eV.

```
 spin component 1
 k-point     1 :       0.2300    0.3120   -0.2080
  band No.  band energies     occupation
    333       0.8330      1.00000
    334       0.8979      1.00000
    335       0.9899      1.00000
    336       1.0174      1.00000
    337       1.0517      1.00000
    338       1.4612      1.00000
    339       3.5248      0.00000
    340       3.7380      0.00000
    341       4.0322      0.00000
    342       4.0664      0.00000
    343       4.1604      0.00000
    344       4.2422      0.00000
 spin component 2
 k-point     1 :       0.2300    0.3120   -0.2080
  band No.  band energies     occupation
    302       0.8527      1.00000
    303       0.9078      1.00000
    304       0.9875      1.00000
    305       0.9920      1.00000
    306       1.0295      1.00000
    307       1.4530      1.00000
    308       3.0581      0.00000
    309       3.5308      0.00000
    310       3.7457      0.00000
    311       4.0888      0.00000
    312       4.1753      0.00000
    313       4.2645      0.00000
```

The mean potential at the atoms differs from the perfect cell's so that −0.090 eV is added to each, and the perfect cell's highest filled level, 0.497 eV, is taken away. The shares are from VASP's projections on the atoms.

| Spin | Band | Level (eV) | Filling | Atoms spanned | Largest shares |
|---|---|---|---|---|---|
| up | 333 | 0.25 | 1.00 | 9.7 | O6 24%, O38 14%, O11 10% |
| up | 334 | 0.31 | 1.00 | 6.4 | O6 35%, O13 12%, O11 7% |
| up | 335 | 0.40 | 1.00 | 5 | O43 42%, O39 9%, O52 8% |
| up | 336 | 0.43 | 1.00 | 9.5 | O52 19%, O43 18%, O39 15% |
| up | 337 | 0.47 | 1.00 | 4.9 | O43 39%, O52 19%, O47 7% |
| up | 338 | 0.87 | 1.00 | 3.9 | O52 42%, O54 23%, O48 15% |
| up | 339 | 2.94 | 0.00 | 5.8 | W93 30%, W98 27%, W99 6% |
| up | 340 | 3.15 | 0.00 | 5 | W98 31%, W93 31%, W99 6% |
| down | 302 | 0.27 | 1.00 | 13 | O6 20%, O38 13%, O51 6% |
| down | 303 | 0.32 | 1.00 | 6.4 | O6 35%, O51 11%, O9 8% |
| down | 304 | 0.40 | 1.00 | 9.6 | O52 25%, O38 11%, O39 11% |
| down | 305 | 0.41 | 1.00 | 4.7 | O43 43%, O52 11%, O39 9% |
| down | 306 | 0.44 | 1.00 | 4.1 | O43 47%, O39 9%, O52 9% |
| down | 307 | 0.87 | 1.00 | 3.8 | O52 43%, O54 24%, O48 15% |
| down | 308 | 2.47 | 0.00 | 1.9 | O51 73%, W99 7%, W92 3% |
| down | 309 | 2.94 | 0.00 | 5.6 | W93 31%, W98 27%, W99 6% |
| down | 310 | 3.16 | 0.00 | 4.9 | W98 32%, W93 31%, W99 6% |

VASP's potentials at the atoms were these, in eV.

```
       1 -76.9651       2 -76.6726       3 -76.8248       4 -76.9997       5 -76.9796
       6 -75.6290       7 -76.3892       8 -77.0033       9 -75.9838      10 -76.5870
      11 -75.6852      12 -76.2318      13 -76.2999      14 -77.1496      15 -76.6040
      16 -76.8279      17 -76.9646      18 -76.5607      19 -77.4257      20 -77.7313
      21 -77.7921      22 -77.3953      23 -77.6863      24 -77.5537      25 -76.9863
      26 -76.6053      27 -76.2657      28 -77.3505      29 -76.4975      30 -76.8455
      31 -77.8147      32 -77.8063      33 -77.3061      34 -77.5246      35 -76.6212
      36 -77.0853      37 -76.9096      38 -75.7405      39 -76.5177      40 -77.0409
      41 -76.8105      42 -76.9295      43 -75.1530      44 -76.8132      45 -75.9935
      46 -75.9766      47 -75.7517      48 -75.9942      49 -76.7624      50 -76.5807
      51 -75.6376      52 -75.0417      53 -77.0275      54 -76.0148      55 -77.4795
      56 -77.6351      57 -77.7921      58 -77.3634      59 -77.6444      60 -77.5389
      61 -77.0044      62 -76.4141      63 -76.3124      64 -77.1539      65 -76.3590
      66 -76.9116      67 -77.2376      68 -77.8795      69 -77.1735      70 -77.4249
      71 -76.8001      72 -77.0619      73 -57.8428      74 -58.4754      75 -58.4712
      76 -59.1894      77 -59.5624      78 -58.8637      79 -58.0222      80 -58.8124
      81 -58.3451      82 -58.9945      83 -59.6688      84 -58.8945      85 -49.2875
      86 -49.5498      87 -49.1594      88 -49.1200      89 -48.4722      90 -50.8194
      91 -50.6684      92 -50.8181      93 -51.5027      94 -51.2295      95 -51.1399
      96 -50.1203      97 -50.9796      98 -51.4367      99 -51.1967     100 -51.1263
```

O43, 5.5 Å away, lies 1.6 V from the far atoms' median. So the alignment leaves out O43 and W96.

The point-charge model gives +0.473 eV for the images. Beyond 3.71 Å the 84 remaining far atoms' potentials differ from the model's by −0.045 V, with a scatter of 0.220 V. So E_corr = 0.473 − (−2)(−0.045) = +0.382 eV.

E_defect − E_perfect = −1535.6517 − (−1555.8197) = 20.168 eV.

The error bar lacks the part for the sampling of k, which wasn't measured. The error bar is √(0.000² + 0.440² + 0.011²), which is rounded to 0.44 eV.

Against the pure elements, with E_F = 0, E_f = 20.168 + (0.382) − (−38.357) + (−51.384) + (−2)(0.546) = 6.43 ± 0.44 eV. It becomes 6.43 − (−10.32) + (−9.17) = 7.57 eV when O-rich and 6.43 − (−8.48) + (−5.51) = 9.40 eV when O-poor.

##### Charge −3

VASP printed this energy after each step of the relaxation, in eV, and then these last iterations.

```
   1 F= -.15222394E+04 E0= -.15222394E+04  d E =-.116939E-11  mag=    30.0000
   1 F= -.15297820E+04 E0= -.15297796E+04  d E =-.152978E+04  mag=    30.0000
   2 F= -.15315095E+04 E0= -.15315095E+04  d E =-.153151E+04  mag=    30.0000
   3 F= -.15320924E+04 E0= -.15320924E+04  d E =-.153209E+04  mag=    30.0000
   4 F= -.15313214E+04 E0= -.15313214E+04  d E =-.153132E+04  mag=    30.0000
   5 F= -.15326894E+04 E0= -.15326894E+04  d E =-.153269E+04  mag=    30.0000
   6 F= -.15307762E+04 E0= -.15307762E+04  d E =-.153078E+04  mag=    30.0000
   7 F= -.15328684E+04 E0= -.15328684E+04  d E =-.153287E+04  mag=    30.0000
   8 F= -.15328329E+04 E0= -.15328329E+04  d E =-.153283E+04  mag=    30.0000
   9 F= -.15330228E+04 E0= -.15330228E+04  d E =-.153302E+04  mag=    30.0000
  10 F= -.15329112E+04 E0= -.15329112E+04  d E =-.153291E+04  mag=    30.0000
  11 F= -.15330702E+04 E0= -.15330702E+04  d E =-.153307E+04  mag=    30.0000
  12 F= -.15329878E+04 E0= -.15329878E+04  d E =-.153299E+04  mag=    30.0000
  13 F= -.15330871E+04 E0= -.15330871E+04  d E =-.153309E+04  mag=    30.0000
  14 F= -.15330624E+04 E0= -.15330624E+04  d E =-.153306E+04  mag=    30.0000
  15 F= -.15331017E+04 E0= -.15331017E+04  d E =-.153310E+04  mag=    30.0000
  16 F= -.15331015E+04 E0= -.15331015E+04  d E =-.153310E+04  mag=    30.0000
  17 F= -.15330639E+04 E0= -.15330639E+04  d E =-.153306E+04  mag=    30.0000
  18 F= -.15331121E+04 E0= -.15331121E+04  d E =-.153311E+04  mag=    30.0000
  19 F= -.15330897E+04 E0= -.15330897E+04  d E =-.153309E+04  mag=    30.0000
  20 F= -.15331171E+04 E0= -.15331171E+04  d E =-.153312E+04  mag=    30.0000
  21 F= -.15330059E+04 E0= -.15330059E+04  d E =-.153301E+04  mag=    30.0000
  22 F= -.15331127E+04 E0= -.15331127E+04  d E =-.153311E+04  mag=    30.0000
  23 F= -.15330920E+04 E0= -.15330920E+04  d E =-.153309E+04  mag=    30.0000
  24 F= -.15331221E+04 E0= -.15331221E+04  d E =-.153312E+04  mag=    30.0000
  25 F= -.15331021E+04 E0= -.15331021E+04  d E =-.153310E+04  mag=    30.0000
  26 F= -.15330964E+04 E0= -.15330964E+04  d E =-.153310E+04  mag=    30.0000
  27 F= -.15330638E+04 E0= -.15330638E+04  d E =-.153306E+04  mag=    30.0000
   1 F= -.15331116E+04 E0= -.15331116E+04  d E =-.496358E-21  mag=    30.0000

       N       E                     dE             d eps       ncg     rms          rms(c)
DAV:   1    -0.153311150056E+04   -0.15331E+04   -0.34618E-03   872   0.240E-01    0.709E-01
DAV:   2    -0.153311155958E+04   -0.59021E-04   -0.60091E-04   776   0.303E-01    0.723E-01
DAV:   3    -0.153311159379E+04   -0.34212E-04   -0.34515E-04   752   0.142E-01
   1 F= -.15331116E+04 E0= -.15331116E+04  d E =-.496358E-21  mag=    30.0000

  free  energy   TOTEN  =     -1533.11159379 eV
  energy  without entropy=    -1533.11159379  energy(sigma->0) =    -1533.11159379
```

At this charge every ion could keep its nominal one. It started from the perfect crystal's positions, slightly shaken. In 29 steps F fell by 10.87 eV, E0 ended at −1533.1116 eV, and the largest force ended at 0.365 eV/Å. The cell's moment is 30.00 μB, against 24.00 without the defect. The relaxation took 356 min of wall time on 16 CPU cores.

Its atoms are O 1 to 72, As 73 to 84, Eu 85 to 89 and W 90 to 100. These are the relaxed atoms nearest to the defect, and any others that moved far, with the moments that VASP found in their spheres.

| Atom | From the defect (Å) | Offset x, y, z (Å) | Moved (Å) | Moment (μB) |
|---|---|---|---|---|
| Eu89 (the defect's) | 0.00 | 0.00 0.00 0.00 | 0.39 | 5.84 |
| O51 | 2.06 | −0.09 0.15 2.05 | 0.79 | −0.07 |
| O6 | 2.19 | −0.43 −2.14 −0.11 | 0.28 | −0.01 |
| O52 | 2.22 | 1.71 −0.10 −1.41 | 0.44 | −0.01 |
| O38 | 2.27 | −0.55 1.91 −1.10 | 0.17 | −0.01 |
| O50 | 2.49 | −2.48 0.00 −0.15 | 0.15 | −0.01 |
| O46 | 2.70 | −1.15 −0.51 −2.39 | 0.18 | −0.01 |
| O37 | 2.95 | 2.49 −1.31 0.88 | 0.23 | 0.00 |
| As74 | 3.27 | −2.70 −0.15 −1.84 | 0.14 | 0.00 |
| As73 | 3.45 | 0.31 −3.26 −1.06 | 0.12 | 0.00 |
| As79 | 3.46 | 0.36 3.27 −1.08 | 0.06 | 0.00 |
| O49 | 3.50 | 1.87 2.94 −0.30 | 0.05 | 0.00 |
| O40 | 3.50 | 2.93 1.25 1.45 | 0.14 | 0.00 |
| O45 | 3.52 | −1.61 2.74 1.51 | 0.14 | −0.01 |
| O41 | 4.32 | −3.25 1.28 −2.54 | 0.31 | 0.00 |
| O48 | 4.45 | 1.82 −0.25 −4.05 | 0.32 | −0.01 |

These pairs are much closer than any of their kind in the perfect crystal: Eu–Eu at 3.76 Å and Eu–Eu at 4.51 Å.

VASP's levels round the last filled one were these, in eV.

```
 spin component 1
 k-point     1 :       0.2300    0.3120   -0.2080
  band No.  band energies     occupation
    333       1.0635      1.00000
    334       1.1213      1.00000
    335       1.4149      1.00000
    336       1.6754      1.00000
    337       1.8262      1.00000
    338       2.2387      1.00000
    339       3.4353      0.00000
    340       3.7386      0.00000
    341       3.9308      0.00000
    342       4.0270      0.00000
    343       4.1119      0.00000
    344       4.1777      0.00000
 spin component 2
 k-point     1 :       0.2300    0.3120   -0.2080
  band No.  band energies     occupation
    303       1.0416      1.00000
    304       1.0962      1.00000
    305       1.4381      1.00000
    306       1.7383      1.00000
    307       1.7728      1.00000
    308       2.1624      1.00000
    309       3.4398      0.00000
    310       3.7436      0.00000
    311       4.0373      0.00000
    312       4.1282      0.00000
    313       4.1897      0.00000
    314       4.2351      0.00000
```

The mean potential at the atoms differs from the perfect cell's so that −0.095 eV is added to each, and the perfect cell's highest filled level, 0.497 eV, is taken away. The shares are from VASP's projections on the atoms.

| Spin | Band | Level (eV) | Filling | Atoms spanned | Largest shares |
|---|---|---|---|---|---|
| up | 333 | 0.47 | 1.00 | 4.3 | O43 45%, O52 13%, O47 5% |
| up | 334 | 0.53 | 1.00 | 3.5 | O43 51%, O52 10%, O39 10% |
| up | 335 | 0.82 | 1.00 | 7.3 | O52 22%, O51 22%, O54 15% |
| up | 336 | 1.08 | 1.00 | 4.1 | O51 44%, O52 15%, Eu88 13% |
| up | 337 | 1.23 | 1.00 | 2.1 | O51 68%, Eu88 7%, Eu89 6% |
| up | 338 | 1.65 | 1.00 | 2.1 | O51 68%, Eu89 8%, Eu88 4% |
| up | 339 | 2.84 | 0.00 | 4.3 | W93 45%, W94 11%, W98 10% |
| up | 340 | 3.15 | 0.00 | 3.7 | W98 49%, W93 13%, O70 6% |
| down | 303 | 0.45 | 1.00 | 4.1 | O43 46%, O52 13%, O48 5% |
| down | 304 | 0.50 | 1.00 | 3.3 | O43 53%, O39 12%, O52 8% |
| down | 305 | 0.85 | 1.00 | 5.8 | O52 31%, O54 19%, O51 13% |
| down | 306 | 1.15 | 1.00 | 2.2 | O51 66%, Eu88 7%, Eu89 7% |
| down | 307 | 1.18 | 1.00 | 2.3 | O51 64%, Eu88 10%, O52 5% |
| down | 308 | 1.57 | 1.00 | 2 | O51 70%, Eu89 7%, O52 4% |
| down | 309 | 2.85 | 0.00 | 4.2 | W93 46%, W94 11%, W98 10% |
| down | 310 | 3.15 | 0.00 | 3.6 | W98 50%, W93 13%, O70 6% |

VASP's potentials at the atoms were these, in eV.

```
       1 -76.9389       2 -76.7069       3 -76.8793       4 -76.9819       5 -77.0507
       6 -75.4990       7 -76.4924       8 -76.9663       9 -76.0836      10 -76.6339
      11 -75.7097      12 -76.3502      13 -76.2509      14 -77.1567      15 -76.6814
      16 -76.9107      17 -77.0726      18 -76.6159      19 -77.5607      20 -77.8066
      21 -78.0166      22 -77.4636      23 -77.8830      24 -77.5947      25 -77.2165
      26 -76.5968      27 -76.4134      28 -77.4739      29 -76.5411      30 -76.9989
      31 -77.4668      32 -77.9240      33 -77.4287      34 -77.6520      35 -76.5940
      36 -77.2180      37 -76.8400      38 -75.6241      39 -76.5278      40 -76.9741
      41 -76.8289      42 -76.9574      43 -74.9957      44 -76.9066      45 -75.7102
      46 -75.9804      47 -75.7113      48 -75.9665      49 -76.7429      50 -76.5154
      51 -73.3881      52 -75.0289      53 -77.1094      54 -75.9352      55 -77.5878
      56 -77.7587      57 -77.7394      58 -77.4858      59 -77.7718      60 -77.6186
      61 -76.7815      62 -76.3772      63 -76.3814      64 -77.3956      65 -76.2230
      66 -76.6429      67 -77.3150      68 -77.9556      69 -77.3122      70 -77.5328
      71 -76.7628      72 -77.1342      73 -57.8005      74 -58.5028      75 -58.5403
      76 -59.1725      77 -59.6603      78 -59.0002      79 -57.9848      80 -58.8687
      81 -58.2148      82 -59.0219      83 -59.7303      84 -58.9947      85 -49.2949
      86 -49.6553      87 -49.1260      88 -48.1473      89 -47.5181      90 -50.8748
      91 -50.7714      92 -50.8004      93 -51.6235      94 -51.4200      95 -51.2083
      96 -50.0383      97 -50.9324      98 -51.4808      99 -50.8654     100 -51.2161
```

O51, 2.1 Å away, lies 2.7 V from the far atoms' median. So the alignment leaves out O66 and Eu88. O43, 5.5 Å away, lies 1.7 V from the far atoms' median. So the alignment leaves out O43 and W96.

The point-charge model gives +1.065 eV for the images. Beyond 3.71 Å the 82 remaining far atoms' potentials differ from the model's by −0.050 V, with a scatter of 0.199 V. So E_corr = 1.065 − (−3)(−0.050) = +0.916 eV.

E_defect − E_perfect = −1533.1116 − (−1555.8197) = 22.708 eV.

The error bar lacks the part for the sampling of k, which wasn't measured. The error bar is √(0.000² + 0.598² + 0.017²), which is rounded to 0.60 eV.

Against the pure elements, with E_F = 0, E_f = 22.708 + (0.916) − (−38.357) + (−51.384) + (−3)(0.546) = 8.96 ± 0.60 eV. It becomes 8.96 − (−10.32) + (−9.17) = 10.10 eV when O-rich and 8.96 − (−8.48) + (−5.51) = 11.93 eV when O-poor.

##### Its transition levels

Its lowest states cross where E_F = (6.43 − (4.95))/1 = 1.48 eV, from −1 to −2 and E_F = (8.96 − (6.43))/1 = 2.53 eV, from −2 to −3. This leaves out charge 0, for which no run reached a usable energy, and which could add a level or replace one.

#### The As vacancy, on site As2

##### Charge −5

VASP printed this energy after each step of the relaxation, in eV, and then these last iterations.

```
   1 F= -.15157653E+04 E0= -.15157597E+04  d E =-.112018E-01  mag=    24.0000
   1 F= -.15211266E+04 E0= -.15211219E+04  d E =-.152113E+04  mag=    24.0000
   2 F= -.15210634E+04 E0= -.15210634E+04  d E =-.152106E+04  mag=    24.0000
   3 F= -.15223591E+04 E0= -.15223591E+04  d E =-.152236E+04  mag=    24.0000
   4 F= -.15212681E+04 E0= -.15212681E+04  d E =-.152127E+04  mag=    24.0000
   5 F= -.15228117E+04 E0= -.15228117E+04  d E =-.152281E+04  mag=    24.0000
   6 F= -.15210399E+04 E0= -.15210399E+04  d E =-.152104E+04  mag=    24.0000
   7 F= -.15230140E+04 E0= -.15230140E+04  d E =-.152301E+04  mag=    24.0000
   8 F= -.15230211E+04 E0= -.15230211E+04  d E =-.152302E+04  mag=    24.0000
   9 F= -.15230715E+04 E0= -.15230715E+04  d E =-.152307E+04  mag=    24.0000
  10 F= -.15229294E+04 E0= -.15229294E+04  d E =-.152293E+04  mag=    24.0000
  11 F= -.15231978E+04 E0= -.15231978E+04  d E =-.152320E+04  mag=    24.0000
  12 F= -.15231738E+04 E0= -.15231738E+04  d E =-.152317E+04  mag=    24.0000
  13 F= -.15232320E+04 E0= -.15232320E+04  d E =-.152323E+04  mag=    24.0000
  14 F= -.15232159E+04 E0= -.15232159E+04  d E =-.152322E+04  mag=    24.0000
  15 F= -.15231600E+04 E0= -.15231600E+04  d E =-.152316E+04  mag=    24.0000
  16 F= -.15232560E+04 E0= -.15232560E+04  d E =-.152326E+04  mag=    24.0000
  17 F= -.15232332E+04 E0= -.15232332E+04  d E =-.152323E+04  mag=    24.0000
  18 F= -.15232690E+04 E0= -.15232690E+04  d E =-.152327E+04  mag=    24.0000
  19 F= -.15232327E+04 E0= -.15232327E+04  d E =-.152323E+04  mag=    24.0000
  20 F= -.15232718E+04 E0= -.15232718E+04  d E =-.152327E+04  mag=    24.0000
  21 F= -.15232627E+04 E0= -.15232627E+04  d E =-.152326E+04  mag=    24.0000
  22 F= -.15232528E+04 E0= -.15232528E+04  d E =-.152325E+04  mag=    24.0000
  23 F= -.15232441E+04 E0= -.15232441E+04  d E =-.152324E+04  mag=    24.0000
  24 F= -.15232364E+04 E0= -.15232364E+04  d E =-.152324E+04  mag=    24.0000
  25 F= -.15232281E+04 E0= -.15232281E+04  d E =-.152323E+04  mag=    24.0000
   1 F= -.15232443E+04 E0= -.15232443E+04  d E =-.337422E-36  mag=    24.0000
   1 F= -.15232845E+04 E0= -.15232845E+04  d E =-.349712E-29  mag=    24.0000

       N       E                     dE             d eps       ncg     rms          rms(c)
DAV:   1    -0.152328440765E+04   -0.15233E+04   -0.20585E-03   872   0.440E-01    0.115E-01
DAV:   2    -0.152328446841E+04   -0.60756E-04   -0.61924E-04   728   0.185E-01    0.129E-01
DAV:   3    -0.152328450849E+04   -0.40085E-04   -0.41202E-04   704   0.228E-01
   1 F= -.15232845E+04 E0= -.15232845E+04  d E =-.349712E-29  mag=    24.0000

  free  energy   TOTEN  =     -1523.28450849 eV
  energy  without entropy=    -1523.28450849  energy(sigma->0) =    -1523.28450849
```

At this charge every ion could keep its nominal one. It started from the perfect crystal's positions, slightly shaken. In 28 steps F fell by 7.52 eV, E0 ended at −1523.2845 eV, and the largest force ended at 0.141 eV/Å. The optimiser still expected 0.90 eV from the forces, but its steps no longer bore that out: the lowest energy so far fell by only 0.015 eV over the last eight. That is taken as what is left in the error bar, and the energy is an upper bound. The cell's moment is 24.00 μB, against 24.00 without the defect. The relaxation and the second sampling of k took 248 min of wall time on 16 CPU cores.

Its atoms are O 1 to 72, As 73 to 83, Eu 84 to 87 and W 88 to 99. These are the relaxed atoms nearest to the defect, and any others that moved far, with the moments that VASP found in their spheres.

| Atom | From the defect (Å) | Offset x, y, z (Å) | Moved (Å) | Moment (μB) |
|---|---|---|---|---|
| O5 | 1.79 | −0.69 1.60 −0.42 | 0.19 | 0.00 |
| O10 | 1.82 | 1.75 −0.32 −0.35 | 0.22 | −0.02 |
| O39 | 2.04 | −1.39 −1.19 −0.90 | 0.40 | 0.00 |
| O14 | 2.16 | 0.53 −0.01 2.09 | 0.45 | 0.00 |
| O49 | 2.51 | −1.97 −0.27 1.52 | 0.16 | 0.00 |
| W88 | 2.78 | 2.47 0.08 1.28 | 0.23 | 0.00 |
| O54 | 2.87 | 0.04 −2.73 0.89 | 0.13 | 0.00 |
| O2 | 3.03 | 2.07 2.01 0.91 | 0.20 | 0.00 |
| W95 | 3.15 | −0.96 −2.85 −0.94 | 0.29 | 0.00 |
| O44 | 3.27 | 0.63 0.04 −3.20 | 0.13 | −0.01 |
| W96 | 3.38 | −0.91 0.11 3.26 | 0.23 | 0.00 |
| O43 | 3.40 | 0.50 −2.73 −1.96 | 0.20 | −0.01 |
| W89 | 3.48 | −0.93 3.24 −0.84 | 0.17 | 0.00 |
| As79 | 3.48 | −3.40 0.14 0.77 | 0.12 | 0.00 |
| Eu86 | 3.59 | 2.44 −1.29 −2.29 | 0.31 | 5.82 |
| Eu87 | 6.68 | −4.36 −1.35 4.87 | 0.32 | 5.82 |

VASP's levels round the last filled one were these, in eV.

```
 spin component 1
 k-point     1 :       0.2300    0.3120   -0.2080
  band No.  band energies     occupation
    323       1.1332      1.00000
    324       1.1923      1.00000
    325       1.2310      1.00000
    326       1.3620      1.00000
    327       1.4300      1.00000
    328       1.5768      1.00000
    329       3.0042      0.00000
    330       3.2712      0.00000
    331       3.6420      0.00000
    332       3.7264      0.00000
    333       3.8239      0.00000
    334       3.8412      0.00000
 spin component 2
 k-point     1 :       0.2300    0.3120   -0.2080
  band No.  band energies     occupation
    299       1.1224      1.00000
    300       1.1800      1.00000
    301       1.2151      1.00000
    302       1.3477      1.00000
    303       1.4183      1.00000
    304       1.5725      1.00000
    305       3.0081      0.00000
    306       3.2738      0.00000
    307       3.6488      0.00000
    308       3.7377      0.00000
    309       3.8523      0.00000
    310       3.9029      0.00000
```

The mean potential at the atoms differs from the perfect cell's so that +0.047 eV is added to each, and the perfect cell's highest filled level, 0.497 eV, is taken away. The shares are from VASP's projections on the atoms.

| Spin | Band | Level (eV) | Filling | Atoms spanned | Largest shares |
|---|---|---|---|---|---|
| up | 323 | 0.68 | 1.00 | 11.3 | O10 19%, O12 14%, O5 13% |
| up | 324 | 0.74 | 1.00 | 12.2 | O5 16%, O12 12%, O10 12% |
| up | 325 | 0.78 | 1.00 | 13.2 | O39 16%, O43 10%, O10 10% |
| up | 326 | 0.91 | 1.00 | 6.7 | O39 28%, O48 23%, O43 7% |
| up | 327 | 0.98 | 1.00 | 4.7 | O7 35%, O5 28%, O3 6% |
| up | 328 | 1.13 | 1.00 | 5.3 | O14 29%, O15 28%, O16 13% |
| up | 329 | 2.55 | 0.00 | 6.1 | W97 33%, W91 20%, W98 9% |
| up | 330 | 2.82 | 0.00 | 4.8 | W91 37%, W97 24%, W92 6% |
| up | 331 | 3.19 | 0.00 | 6.1 | W98 35%, W97 16%, W92 11% |
| down | 299 | 0.67 | 1.00 | 11.4 | O10 17%, O5 15%, O12 14% |
| down | 300 | 0.73 | 1.00 | 12 | O5 16%, O10 13%, O12 12% |
| down | 301 | 0.76 | 1.00 | 13.4 | O39 17%, O43 10%, O49 10% |
| down | 302 | 0.90 | 1.00 | 6.1 | O39 29%, O48 25%, O43 7% |
| down | 303 | 0.97 | 1.00 | 4.3 | O7 36%, O5 30%, O3 7% |
| down | 304 | 1.12 | 1.00 | 5.5 | O14 29%, O15 27%, O16 13% |
| down | 305 | 2.56 | 0.00 | 6.1 | W97 33%, W91 21%, W98 9% |
| down | 306 | 2.82 | 0.00 | 4.8 | W91 38%, W97 24%, W92 6% |
| down | 307 | 3.20 | 0.00 | 5.9 | W98 35%, W97 16%, W92 11% |

VASP's potentials at the atoms were these, in eV.

```
       1 -76.7389       2 -76.4829       3 -76.0652       4 -77.0937       5 -75.3004
       6 -77.0618       7 -75.2760       8 -77.3133       9 -75.9636      10 -75.1102
      11 -75.9923      12 -75.3862      13 -76.7064      14 -75.4726      15 -74.8809
      16 -76.0151      17 -77.5330      18 -76.2479      19 -77.9362      20 -78.2170
      21 -78.3764      22 -77.8654      23 -78.3008      24 -78.0744      25 -77.4933
      26 -76.1404      27 -76.8022      28 -77.8408      29 -76.7825      30 -77.2612
      31 -77.6878      32 -78.1685      33 -77.7509      34 -77.9469      35 -76.8473
      36 -77.5506      37 -76.9884      38 -76.8601      39 -75.4492      40 -76.5715
      41 -75.9789      42 -76.4782      43 -75.5570      44 -77.1443      45 -76.0274
      46 -76.7649      47 -75.7516      48 -75.3992      49 -75.9690      50 -77.1212
      51 -76.8086      52 -77.0681      53 -77.3786      54 -76.2739      55 -77.9950
      56 -78.2486      57 -78.4084      58 -77.8053      59 -78.3567      60 -78.0291
      61 -77.5638      62 -76.6566      63 -76.6343      64 -77.8439      65 -76.9172
      66 -77.3385      67 -77.6286      68 -78.3221      69 -77.8087      70 -78.0372
      71 -75.3898      72 -77.5574      73 -58.4225      74 -58.3727      75 -58.4075
      76 -59.5324      77 -60.1063      78 -59.4040      79 -58.1282      80 -58.3554
      81 -59.5675      82 -60.1499      83 -59.3764      84 -49.4535      85 -49.3552
      86 -49.0323      87 -49.7342      88 -50.1629      89 -49.4311      90 -51.0617
      91 -51.9052      92 -51.6234      93 -51.6085      94 -51.0323      95 -49.5912
      96 -50.5009      97 -51.9747      98 -51.7419      99 -51.4274
```

O15, 4.2 Å away, lies 2.0 V from the far atoms' median. So the alignment leaves out O15 and Eu85. O71, 4.9 Å away, lies 1.7 V from the far atoms' median. So the alignment leaves out O71.

The point-charge model gives +2.959 eV for the images. Beyond 3.71 Å the 79 remaining far atoms' potentials differ from the model's by +0.042 V, with a scatter of 0.340 V. So E_corr = 2.959 − (−5)(0.042) = +3.171 eV.

E_defect − E_perfect = −1523.2845 − (−1555.8197) = 32.535 eV.

With the second sampling of k the same atoms gave this.

```
   1 F= -.15235141E+04 E0= -.15235141E+04  d E =-.653377E-16  mag=    24.0000
```

There the difference is −1523.5141 − (−1556.1450) = 32.631 eV. The error bar is √(0.096² + 1.701² + 0.015²), which is rounded to 1.71 eV.

Against the pure elements, with E_F = 0, E_f = 32.535 + (3.171) + (−14.596) + (−5)(0.546) = 18.38 ± 1.71 eV. It becomes 18.38 + (−4.51) = 13.87 eV when O-rich and 18.38 + (−1.46) = 16.92 eV when O-poor.

#### The As interstitial, from void 1

##### Charge +5

VASP printed this energy after each step of the relaxation, in eV, and then these last iterations.

```
   1 F= -.15792751E+04 E0= -.15792738E+04  d E =-.255460E-02  mag=    24.0000
   1 F= -.15777636E+04 E0= -.15777636E+04  d E =-.157776E+04  mag=    24.0000
   2 F= -.15798712E+04 E0= -.15798712E+04  d E =-.157987E+04  mag=    24.0000
   3 F= -.15798475E+04 E0= -.15798475E+04  d E =-.157985E+04  mag=    24.0000
   4 F= -.15800830E+04 E0= -.15800830E+04  d E =-.158008E+04  mag=    24.0000
   5 F= -.15799472E+04 E0= -.15799472E+04  d E =-.157995E+04  mag=    24.0000
   6 F= -.15801558E+04 E0= -.15801558E+04  d E =-.158016E+04  mag=    24.0000
   7 F= -.15801444E+04 E0= -.15801444E+04  d E =-.158014E+04  mag=    24.0000
   8 F= -.15801147E+04 E0= -.15801147E+04  d E =-.158011E+04  mag=    24.0000
   9 F= -.15802092E+04 E0= -.15802092E+04  d E =-.158021E+04  mag=    24.0000
  10 F= -.15802022E+04 E0= -.15802022E+04  d E =-.158020E+04  mag=    24.0000
  11 F= -.15802119E+04 E0= -.15802119E+04  d E =-.158021E+04  mag=    24.0000
  12 F= -.15801536E+04 E0= -.15801536E+04  d E =-.158015E+04  mag=    24.0000
  13 F= -.15802449E+04 E0= -.15802449E+04  d E =-.158024E+04  mag=    24.0000
  14 F= -.15802290E+04 E0= -.15802290E+04  d E =-.158023E+04  mag=    24.0000
  15 F= -.15802421E+04 E0= -.15802421E+04  d E =-.158024E+04  mag=    24.0000
  16 F= -.15802332E+04 E0= -.15802332E+04  d E =-.158023E+04  mag=    24.0000
  17 F= -.15802596E+04 E0= -.15802596E+04  d E =-.158026E+04  mag=    24.0000
  18 F= -.15802148E+04 E0= -.15802148E+04  d E =-.158021E+04  mag=    24.0000
  19 F= -.15802687E+04 E0= -.15802687E+04  d E =-.158027E+04  mag=    24.0000
  20 F= -.15802032E+04 E0= -.15802032E+04  d E =-.158020E+04  mag=    24.0000
  21 F= -.15802721E+04 E0= -.15802721E+04  d E =-.158027E+04  mag=    24.0000
  22 F= -.15802305E+04 E0= -.15802305E+04  d E =-.158023E+04  mag=    24.0000
  23 F= -.15802767E+04 E0= -.15802767E+04  d E =-.158028E+04  mag=    24.0000
  24 F= -.15801856E+04 E0= -.15801856E+04  d E =-.158019E+04  mag=    24.0000
  25 F= -.15802595E+04 E0= -.15802595E+04  d E =-.158026E+04  mag=    24.0000
  26 F= -.15802329E+04 E0= -.15802329E+04  d E =-.158023E+04  mag=    24.0000
  27 F= -.15802746E+04 E0= -.15802746E+04  d E =-.158027E+04  mag=    24.0000
  28 F= -.15802286E+04 E0= -.15802286E+04  d E =-.158023E+04  mag=    24.0000
   1 F= -.15802823E+04 E0= -.15802823E+04  d E =-.610626E-14  mag=    24.0000
   1 F= -.15802444E+04 E0= -.15802444E+04  d E =-.406285E-11  mag=    24.0000
   1 F= -.15802866E+04 E0= -.15802866E+04  d E =-.203410E-12  mag=    24.0000

       N       E                     dE             d eps       ncg     rms          rms(c)
DAV:   1    -0.158028651239E+04   -0.15803E+04   -0.41147E-03  1000   0.432E-01    0.229E-01
DAV:   2    -0.158028656501E+04   -0.52617E-04   -0.52480E-04   752   0.171E-01    0.154E-01
DAV:   3    -0.158028659872E+04   -0.33708E-04   -0.32649E-04   704   0.199E-01
   1 F= -.15802866E+04 E0= -.15802866E+04  d E =-.203410E-12  mag=    24.0000

  free  energy   TOTEN  =     -1580.28659872 eV
  energy  without entropy=    -1580.28659872  energy(sigma->0) =    -1580.28659872
```

At this charge every ion could keep its nominal one. It started from PET-OMat's structure, slightly shaken. In 32 steps F fell by 1.01 eV, E0 ended at −1580.2866 eV, and the largest force ended at 0.126 eV/Å. The cell's moment is 24.00 μB, against 24.00 without the defect. The relaxation and the second sampling of k took 346 min of wall time on 16 CPU cores.

Its atoms are O 1 to 72, As 73 to 85, Eu 86 to 89 and W 90 to 101. These are the relaxed atoms nearest to the defect, and any others that moved far, with the moments that VASP found in their spheres.

| Atom | From the defect (Å) | Offset x, y, z (Å) | Moved (Å) | Moment (μB) |
|---|---|---|---|---|
| As85 (the defect's) | 0.00 | 0.00 0.00 0.00 |  | 0.00 |
| O43 | 1.80 | −1.20 1.03 0.86 | 0.51 | 0.00 |
| O8 | 1.82 | −0.97 −1.44 −0.54 | 0.72 | 0.00 |
| O63 | 1.92 | −0.10 1.36 −1.36 | 0.58 | −0.01 |
| O47 | 2.89 | 1.50 1.78 1.71 | 0.21 | −0.01 |
| O55 | 3.11 | −2.45 0.17 −1.92 | 0.42 | 0.00 |
| As84 | 3.19 | −1.49 1.47 −2.41 | 0.12 | 0.00 |
| O46 | 3.25 | −0.28 −2.29 2.30 | 0.21 | −0.01 |
| O69 | 3.25 | 1.54 −2.20 −1.84 | 0.05 | −0.01 |
| O53 | 3.36 | 2.82 1.65 −0.77 | 0.16 | 0.00 |
| Eu88 | 3.48 | 0.92 3.35 0.15 | 0.35 | 5.81 |
| O41 | 3.50 | −2.51 −0.62 2.36 | 0.25 | 0.00 |
| W95 | 3.51 | −2.51 −1.73 −1.74 | 0.18 | 0.00 |
| O56 | 3.54 | 1.29 0.10 −3.29 | 0.08 | 0.00 |
| O22 | 4.62 | −2.26 −3.61 −1.80 | 0.43 | 0.00 |
| O45 | 6.32 | −0.57 1.12 6.19 | 0.35 | −0.49 |
| O2 | 7.47 | 0.46 6.41 3.82 | 0.31 | 0.09 |

VASP's levels round the last filled one were these, in eV.

```
 spin component 1
 k-point     1 :       0.2300    0.3120   -0.2080
  band No.  band energies     occupation
    323       0.4347      1.00000
    324       0.4847      1.00000
    325       0.4936      1.00000
    326       0.5368      1.00000
    327       0.5600      1.00000
    328       0.6045      1.00000
    329       1.0920      0.00000
    330       3.5594      0.00000
    331       3.9180      0.00000
    332       3.9561      0.00000
    333       4.0451      0.00000
    334       4.1412      0.00000
 spin component 2
 k-point     1 :       0.2300    0.3120   -0.2080
  band No.  band energies     occupation
    299       0.4256      1.00000
    300       0.4734      1.00000
    301       0.4993      1.00000
    302       0.5332      1.00000
    303       0.5596      1.00000
    304       0.6284      1.00000
    305       1.1186      0.00000
    306       3.5629      0.00000
    307       3.9666      0.00000
    308       4.1424      0.00000
    309       4.2159      0.00000
    310       4.3609      0.00000
```

The mean potential at the atoms differs from the perfect cell's so that −0.048 eV is added to each, and the perfect cell's highest filled level, 0.497 eV, is taken away. The shares are from VASP's projections on the atoms.

| Spin | Band | Level (eV) | Filling | Atoms spanned | Largest shares |
|---|---|---|---|---|---|
| up | 328 | 0.06 | 1.00 | 19.3 | O27 13%, O20 8%, O29 8% |
| up | 329 | 0.55 | 0.00 | 3.5 | O45 49%, O61 19%, O66 10% |
| up | 330 | 3.01 | 0.00 | 3.6 | W97 43%, W96 29%, O39 5% |
| down | 304 | 0.08 | 1.00 | 20.5 | O29 11%, O27 8%, O25 8% |
| down | 305 | 0.57 | 0.00 | 3.6 | O9 49%, O25 15%, O2 9% |
| down | 306 | 3.02 | 0.00 | 3.5 | W97 44%, W96 29%, O39 5% |

But the nominal charges don't describe this state. The lowest empty orbital is led by O45, where an electron's potential energy has changed by −1.5 eV, so that ion has been oxidised.

VASP's potentials at the atoms were these, in eV.

```
       1 -77.1277       2 -77.0529       3 -76.9845       4 -77.0865       5 -77.2206
       6 -77.2505       7 -76.5813       8 -77.1843       9 -77.3798      10 -76.5424
      11 -76.0792      12 -76.5344      13 -77.2540      14 -77.2095      15 -76.5072
      16 -76.8518      17 -77.2607      18 -76.8857      19 -77.0597      20 -76.9077
      21 -77.0867      22 -77.4438      23 -77.0249      24 -76.9045      25 -76.7428
      26 -76.5500      27 -75.9317      28 -76.5110      29 -75.8474      30 -76.5920
      31 -77.3129      32 -77.0381      33 -76.5147      34 -76.8123      35 -76.5161
      36 -76.6874      37 -77.0756      38 -77.0098      39 -77.4553      40 -77.0675
      41 -77.4276      42 -77.1850      43 -77.3026      44 -76.3115      45 -77.4481
      46 -76.6205      47 -76.2457      48 -76.9967      49 -77.2667      50 -77.3566
      51 -76.8575      52 -77.1399      53 -76.4824      54 -76.8295      55 -77.2985
      56 -76.9959      57 -77.1974      58 -77.0146      59 -77.1093      60 -76.8791
      61 -76.9600      62 -76.4556      63 -77.6037      64 -76.6968      65 -75.8378
      66 -76.7890      67 -76.8604      68 -76.9775      69 -76.5908      70 -76.7919
      71 -76.4938      72 -76.7953      73 -58.5534      74 -58.9862      75 -58.7504
      76 -58.3957      77 -58.7953      78 -58.4819      79 -58.5866      80 -59.0409
      81 -58.6980      82 -58.2819      83 -58.7311      84 -58.8708      85 -58.1916
      86 -49.4987      87 -49.2684      88 -49.6576      89 -49.2181      90 -50.8720
      91 -50.8235      92 -50.6749      93 -50.7954      94 -50.8358      95 -51.4176
      96 -51.1989      97 -51.4947      98 -50.6972      99 -50.8308     100 -50.9668
     101 -50.6982
```

O45, 6.3 Å away, lies 1.9 V from the far atoms' median, and its moment has gone from −0.01 to −0.49 μB, so it holds a carrier. So the alignment leaves out O45 and As81. O9, 8.2 Å away, lies 1.8 V from the far atoms' median, and its moment has gone from −0.01 to 0.48 μB, so it holds a carrier. So the alignment leaves out O9 and As75.

The point-charge model gives +2.959 eV for the images. Beyond 3.71 Å the 79 remaining far atoms' potentials differ from the model's by +0.109 V, with a scatter of 0.425 V. So E_corr = 2.959 − (+5)(0.109) = +2.416 eV.

E_defect − E_perfect = −1580.2866 − (−1555.8197) = −24.467 eV.

With the second sampling of k the same atoms gave this.

```
   1 F= -.15806368E+04 E0= -.15806368E+04  d E =-.126188E-15  mag=    24.0000
```

There the difference is −1580.6368 − (−1556.1450) = −24.492 eV. The error bar is √(0.025² + 2.124² + 0.018²), which is rounded to 2.13 eV.

Against the pure elements, with E_F = 0, E_f = −24.467 + (2.416) − (−14.596) + (+5)(0.546) = −4.73 ± 2.13 eV. It becomes −4.73 − (−4.51) = −0.22 eV when O-rich and −4.73 − (−1.46) = −3.27 eV when O-poor.

##### Charge +3

VASP printed this energy after each step of the relaxation, in eV, and then these last iterations.

```
   1 F= -.15756168E+04 E0= -.15756168E+04  d E =-.508864E-20  mag=    24.0000
   1 F= -.15776003E+04 E0= -.15776003E+04  d E =-.157760E+04  mag=    24.0000
   2 F= -.15754560E+04 E0= -.15754560E+04  d E =-.157546E+04  mag=    24.0000
   3 F= -.15782547E+04 E0= -.15782547E+04  d E =-.157825E+04  mag=    24.0000
   4 F= -.15773297E+04 E0= -.15773297E+04  d E =-.157733E+04  mag=    24.0000
   5 F= -.15784539E+04 E0= -.15784539E+04  d E =-.157845E+04  mag=    24.0000
   6 F= -.15780882E+04 E0= -.15780882E+04  d E =-.157809E+04  mag=    24.0000
   7 F= -.15785499E+04 E0= -.15785499E+04  d E =-.157855E+04  mag=    24.0000
   8 F= -.15784767E+04 E0= -.15784767E+04  d E =-.157848E+04  mag=    24.0000
   9 F= -.15785704E+04 E0= -.15785704E+04  d E =-.157857E+04  mag=    24.0000
  10 F= -.15785121E+04 E0= -.15785121E+04  d E =-.157851E+04  mag=    24.0000
  11 F= -.15785936E+04 E0= -.15785936E+04  d E =-.157859E+04  mag=    24.0000
  12 F= -.15785895E+04 E0= -.15785895E+04  d E =-.157859E+04  mag=    24.0000
  13 F= -.15785871E+04 E0= -.15785871E+04  d E =-.157859E+04  mag=    24.0000
  14 F= -.15786029E+04 E0= -.15786029E+04  d E =-.157860E+04  mag=    24.0000
  15 F= -.15785941E+04 E0= -.15785941E+04  d E =-.157859E+04  mag=    24.0000
  16 F= -.15786047E+04 E0= -.15786047E+04  d E =-.157860E+04  mag=    24.0000
  17 F= -.15785517E+04 E0= -.15785517E+04  d E =-.157855E+04  mag=    24.0000
  18 F= -.15786151E+04 E0= -.15786151E+04  d E =-.157862E+04  mag=    24.0000
  19 F= -.15786234E+04 E0= -.15786234E+04  d E =-.157862E+04  mag=    24.0000
  20 F= -.15786130E+04 E0= -.15786130E+04  d E =-.157861E+04  mag=    24.0000
  21 F= -.15786087E+04 E0= -.15786087E+04  d E =-.157861E+04  mag=    24.0000
  22 F= -.15785615E+04 E0= -.15785615E+04  d E =-.157856E+04  mag=    24.0000
  23 F= -.15786313E+04 E0= -.15786313E+04  d E =-.157863E+04  mag=    24.0000
  24 F= -.15786151E+04 E0= -.15786151E+04  d E =-.157862E+04  mag=    24.0000
  25 F= -.15786294E+04 E0= -.15786294E+04  d E =-.157863E+04  mag=    24.0000
  26 F= -.15785939E+04 E0= -.15785939E+04  d E =-.157859E+04  mag=    24.0000
  27 F= -.15786408E+04 E0= -.15786408E+04  d E =-.157864E+04  mag=    24.0000
  28 F= -.15785823E+04 E0= -.15785823E+04  d E =-.157858E+04  mag=    24.0000
  29 F= -.15786336E+04 E0= -.15786336E+04  d E =-.157863E+04  mag=    24.0000
  30 F= -.15786275E+04 E0= -.15786275E+04  d E =-.157863E+04  mag=    24.0000
  31 F= -.15786294E+04 E0= -.15786294E+04  d E =-.157863E+04  mag=    24.0000
  32 F= -.15785809E+04 E0= -.15785809E+04  d E =-.157858E+04  mag=    24.0000
  33 F= -.15786395E+04 E0= -.15786395E+04  d E =-.157864E+04  mag=    24.0000
  34 F= -.15785988E+04 E0= -.15785988E+04  d E =-.157860E+04  mag=    24.0000
   1 F= -.15786476E+04 E0= -.15786476E+04  d E =-.997194E-50  mag=    24.0000
   1 F= -.15785354E+04 E0= -.15785354E+04  d E =-.542225E-54  mag=    24.0000
   1 F= -.15786449E+04 E0= -.15786449E+04  d E =-.164704E-54  mag=    24.0000
   1 F= -.15786445E+04 E0= -.15786445E+04  d E =-.715087E-13  mag=    24.0000
   1 F= -.15786472E+04 E0= -.15786472E+04  d E =-.902904E-55  mag=    24.0000
   1 F= -.15786355E+04 E0= -.15786355E+04  d E =-.631185E-47  mag=    24.0000
   1 F= -.15786535E+04 E0= -.15786535E+04  d E =-.187051E-47  mag=    24.0000
   1 F= -.15786178E+04 E0= -.15786178E+04  d E =-.833736E-12  mag=    24.0000
   1 F= -.15786538E+04 E0= -.15786538E+04  d E =-.107040E-47  mag=    24.0000

       N       E                     dE             d eps       ncg     rms          rms(c)
DAV:   1    -0.157865369176E+04   -0.15787E+04   -0.24608E-03   824   0.395E-01    0.909E-02
DAV:   2    -0.157865375092E+04   -0.59158E-04   -0.58664E-04   832   0.171E-01    0.615E-02
DAV:   3    -0.157865378883E+04   -0.37915E-04   -0.38098E-04   792   0.213E-01
   1 F= -.15786538E+04 E0= -.15786538E+04  d E =-.107040E-47  mag=    24.0000

  free  energy   TOTEN  =     -1578.65378883 eV
  energy  without entropy=    -1578.65378883  energy(sigma->0) =    -1578.65378883
```

It has 2 electrons more than the nominal charges would give. It started from PET-OMat's structure, with the bonds round one or two ions bent to hold the extra charge, slightly shaken. In 44 steps F fell by 3.04 eV, E0 ended at −1578.6538 eV, and the largest force ended at 0.169 eV/Å. The cell's moment is 24.00 μB, against 24.00 without the defect. The relaxation and the second sampling of k took 294 min of wall time on 16 CPU cores.

Its atoms are O 1 to 72, As 73 to 85, Eu 86 to 89 and W 90 to 101. These are the relaxed atoms nearest to the defect, and any others that moved far, with the moments that VASP found in their spheres.

| Atom | From the defect (Å) | Offset x, y, z (Å) | Moved (Å) | Moment (μB) |
|---|---|---|---|---|
| As85 (the defect's) | 0.00 | 0.00 0.00 0.00 |  | 0.00 |
| O43 | 1.78 | −1.15 1.03 0.88 | 0.49 | 0.00 |
| O8 | 1.82 | −1.00 −1.44 −0.51 | 0.74 | 0.00 |
| O63 | 1.94 | −0.13 1.39 −1.34 | 0.56 | −0.01 |
| O47 | 2.89 | 1.54 1.73 1.72 | 0.17 | −0.01 |
| O55 | 3.11 | −2.49 0.19 −1.86 | 0.43 | 0.00 |
| O69 | 3.19 | 1.48 −2.17 −1.80 | 0.14 | −0.01 |
| As84 | 3.20 | −1.53 1.48 −2.39 | 0.15 | 0.00 |
| O46 | 3.27 | −0.27 −2.34 2.27 | 0.19 | −0.01 |
| O53 | 3.34 | 2.82 1.65 −0.70 | 0.12 | 0.00 |
| Eu88 | 3.44 | 0.91 3.31 0.20 | 0.34 | 5.81 |
| O41 | 3.45 | −2.45 −0.67 2.32 | 0.20 | 0.00 |
| O56 | 3.49 | 1.24 0.11 −3.26 | 0.04 | 0.00 |
| W95 | 3.51 | −2.54 −1.72 −1.71 | 0.20 | 0.00 |
| O22 | 4.60 | −2.29 −3.59 −1.75 | 0.46 | 0.00 |

VASP's levels round the last filled one were these, in eV.

```
 spin component 1
 k-point     1 :       0.2300    0.3120   -0.2080
  band No.  band energies     occupation
    324       0.5378      1.00000
    325       0.5750      1.00000
    326       0.6181      1.00000
    327       0.6508      1.00000
    328       0.7217      1.00000
    329       0.8124      1.00000
    330       3.5032      0.00000
    331       3.8123      0.00000
    332       3.8714      0.00000
    333       4.0425      0.00000
    334       4.0834      0.00000
    335       4.1879      0.00000
 spin component 2
 k-point     1 :       0.2300    0.3120   -0.2080
  band No.  band energies     occupation
    300       0.5210      1.00000
    301       0.5625      1.00000
    302       0.6009      1.00000
    303       0.6336      1.00000
    304       0.7115      1.00000
    305       0.8016      1.00000
    306       3.5066      0.00000
    307       3.8208      0.00000
    308       4.0838      0.00000
    309       4.1980      0.00000
    310       4.3340      0.00000
    311       4.4343      0.00000
```

The mean potential at the atoms differs from the perfect cell's so that −0.112 eV is added to each, and the perfect cell's highest filled level, 0.497 eV, is taken away. The shares are from VASP's projections on the atoms.

| Spin | Band | Level (eV) | Filling | Atoms spanned | Largest shares |
|---|---|---|---|---|---|
| up | 328 | 0.11 | 1.00 | 6.2 | O45 31%, O61 18%, O66 17% |
| up | 329 | 0.20 | 1.00 | 6.6 | O9 27%, O25 20%, O30 18% |
| up | 330 | 2.89 | 0.00 | 3.5 | W97 43%, W96 30%, O39 5% |
| up | 331 | 3.20 | 0.00 | 2.3 | W95 65%, O22 6%, O31 5% |
| down | 304 | 0.10 | 1.00 | 6.3 | O45 31%, O61 18%, O66 16% |
| down | 305 | 0.19 | 1.00 | 6.6 | O9 27%, O25 20%, O30 18% |
| down | 306 | 2.90 | 0.00 | 3.5 | W97 43%, W96 30%, O39 5% |
| down | 307 | 3.21 | 0.00 | 2.2 | W95 67%, O22 6%, O31 5% |

VASP's potentials at the atoms were these, in eV.

```
       1 -76.7502       2 -76.8844       3 -76.9431       4 -76.8091       5 -77.2288
       6 -77.2590       7 -76.5158       8 -77.3188       9 -75.6365      10 -76.5498
      11 -76.0272      12 -76.4566      13 -77.2954      14 -77.1925      15 -76.5327
      16 -76.7945      17 -77.4027      18 -76.5996      19 -77.1881      20 -77.0840
      21 -77.0600      22 -77.5979      23 -77.0081      24 -77.0557      25 -76.3080
      26 -76.4766      27 -76.0474      28 -76.6400      29 -75.9264      30 -76.1770
      31 -77.4821      32 -77.1201      33 -76.6464      34 -76.9528      35 -76.4556
      36 -76.6183      37 -76.7537      38 -77.0267      39 -77.4507      40 -76.7939
      41 -77.4674      42 -77.0546      43 -77.3148      44 -76.3603      45 -75.6697
      46 -76.5961      47 -76.2153      48 -76.9074      49 -77.2611      50 -77.4300
      51 -76.8731      52 -77.1436      53 -76.6227      54 -76.5996      55 -77.4662
      56 -77.1196      57 -77.1398      58 -77.1279      59 -77.0748      60 -77.0078
      61 -76.4215      62 -76.3833      63 -77.7091      64 -76.7698      65 -75.8543
      66 -76.2797      67 -76.7209      68 -77.1035      69 -76.7226      70 -76.9003
      71 -76.3960      72 -76.7604      73 -58.5919      74 -59.0420      75 -58.2024
      76 -58.5765      77 -58.8141      78 -58.5853      79 -58.6147      80 -59.0808
      81 -58.1764      82 -58.3677      83 -58.7925      84 -58.9788      85 -58.3286
      86 -49.5063      87 -49.0831      88 -49.7131      89 -49.0647      90 -50.8271
      91 -50.8136      92 -50.5844      93 -50.9204      94 -50.5366      95 -51.5685
      96 -51.1880      97 -51.4880      98 -50.6136      99 -50.9449     100 -50.6097
     101 -50.8249
```

The point-charge model gives +1.065 eV for the images. Beyond 3.71 Å the 83 far atoms' potentials differ from the model's by −0.031 V, with a scatter of 0.228 V. So E_corr = 1.065 − (+3)(−0.031) = +1.159 eV.

E_defect − E_perfect = −1578.6538 − (−1555.8197) = −22.834 eV.

With the second sampling of k the same atoms gave this.

```
   1 F= -.15789821E+04 E0= -.15789821E+04  d E =-.119714E-24  mag=    24.0000
```

There the difference is −1578.9821 − (−1556.1450) = −22.837 eV. The error bar is √(0.003² + 0.684² + 0.009²), which is rounded to 0.69 eV.

Against the pure elements, with E_F = 0, E_f = −22.834 + (1.159) − (−14.596) + (+3)(0.546) = −5.44 ± 0.69 eV. It becomes −5.44 − (−4.51) = −0.93 eV when O-rich and −5.44 − (−1.46) = −3.98 eV when O-poor.

##### Charge +3, another start, started with one As reduced by two

VASP printed this energy after each step of the relaxation, in eV, and then these last iterations.

```
   1 F= -.15722706E+04 E0= -.15722704E+04  d E =-.296500E-03  mag=    24.0000
   1 F= -.15776333E+04 E0= -.15776333E+04  d E =-.157763E+04  mag=    24.0000
   2 F= -.15771162E+04 E0= -.15771162E+04  d E =-.157712E+04  mag=    24.0000
   3 F= -.15780204E+04 E0= -.15780204E+04  d E =-.157802E+04  mag=    24.0000
   4 F= -.15778570E+04 E0= -.15778570E+04  d E =-.157786E+04  mag=    24.0000
   5 F= -.15783713E+04 E0= -.15783713E+04  d E =-.157837E+04  mag=    24.0000
   6 F= -.15781367E+04 E0= -.15781367E+04  d E =-.157814E+04  mag=    24.0000
   7 F= -.15785389E+04 E0= -.15785389E+04  d E =-.157854E+04  mag=    24.0000
   8 F= -.15783336E+04 E0= -.15783336E+04  d E =-.157833E+04  mag=    24.0000
   9 F= -.15785881E+04 E0= -.15785881E+04  d E =-.157859E+04  mag=    24.0000
  10 F= -.15784672E+04 E0= -.15784672E+04  d E =-.157847E+04  mag=    24.0000
  11 F= -.15786180E+04 E0= -.15786180E+04  d E =-.157862E+04  mag=    24.0000
  12 F= -.15785405E+04 E0= -.15785405E+04  d E =-.157854E+04  mag=    24.0000
  13 F= -.15786125E+04 E0= -.15786125E+04  d E =-.157861E+04  mag=    24.0000
  14 F= -.15785510E+04 E0= -.15785510E+04  d E =-.157855E+04  mag=    24.0000
  15 F= -.15786099E+04 E0= -.15786099E+04  d E =-.157861E+04  mag=    24.0000
  16 F= -.15785884E+04 E0= -.15785884E+04  d E =-.157859E+04  mag=    24.0000
  17 F= -.15786195E+04 E0= -.15786195E+04  d E =-.157862E+04  mag=    24.0000
  18 F= -.15786065E+04 E0= -.15786065E+04  d E =-.157861E+04  mag=    24.0000
   1 F= -.15786170E+04 E0= -.15786170E+04  d E =-.128621E-13  mag=    24.0000

       N       E                     dE             d eps       ncg     rms          rms(c)
DAV:   1    -0.157861681399E+04   -0.15786E+04   -0.17745E-03   880   0.399E-01    0.171E-01
DAV:   2    -0.157861689824E+04   -0.84243E-04   -0.84086E-04   832   0.232E-01    0.360E-01
DAV:   3    -0.157861695352E+04   -0.55284E-04   -0.56869E-04   784   0.247E-01
   1 F= -.15786170E+04 E0= -.15786170E+04  d E =-.128621E-13  mag=    24.0000

  free  energy   TOTEN  =     -1578.61695352 eV
  energy  without entropy=    -1578.61695352  energy(sigma->0) =    -1578.61695352
```

It has 2 electrons more than the nominal charges would give. It started from the atoms of charge +5, with that cation's neighbours pushed out. In 20 steps F fell by 6.35 eV, E0 ended at −1578.6170 eV, and the largest force ended at 0.529 eV/Å. The cell's moment is 24.00 μB, against 24.00 without the defect. The relaxation and the second sampling of k took 220 min of wall time on 16 CPU cores.

Its atoms are O 1 to 72, As 73 to 85, Eu 86 to 89 and W 90 to 101. These are the relaxed atoms nearest to the defect, and any others that moved far, with the moments that VASP found in their spheres.

| Atom | From the defect (Å) | Offset x, y, z (Å) | Moved (Å) | Moment (μB) |
|---|---|---|---|---|
| As85 (the defect's) | 0.00 | 0.00 0.00 0.00 |  | 0.00 |
| O43 | 1.77 | −1.15 1.02 0.89 | 0.50 | 0.00 |
| O8 | 1.82 | −1.00 −1.43 −0.50 | 0.75 | 0.00 |
| O63 | 1.93 | −0.13 1.38 −1.34 | 0.56 | −0.01 |
| O47 | 2.89 | 1.53 1.73 1.73 | 0.18 | −0.01 |
| O55 | 3.14 | −2.49 0.17 −1.90 | 0.45 | 0.00 |
| O69 | 3.18 | 1.49 −2.17 −1.79 | 0.14 | −0.01 |
| As84 | 3.20 | −1.54 1.49 −2.38 | 0.16 | 0.00 |
| O46 | 3.29 | −0.28 −2.36 2.28 | 0.20 | −0.01 |
| O53 | 3.35 | 2.82 1.67 −0.67 | 0.14 | 0.00 |
| O41 | 3.46 | −2.46 −0.68 2.34 | 0.21 | 0.00 |
| Eu88 | 3.46 | 0.90 3.33 0.22 | 0.36 | 5.81 |
| O56 | 3.48 | 1.21 0.11 −3.26 | 0.04 | 0.00 |
| W95 | 3.52 | −2.55 −1.72 −1.70 | 0.20 | 0.00 |
| As74 | 4.11 | −1.93 −2.20 2.88 | 0.30 | 0.00 |
| O22 | 4.60 | −2.29 −3.60 −1.70 | 0.49 | 0.00 |

VASP's levels round the last filled one were these, in eV.

```
 spin component 1
 k-point     1 :       0.2300    0.3120   -0.2080
  band No.  band energies     occupation
    324       0.5224      1.00000
    325       0.5683      1.00000
    326       0.6094      1.00000
    327       0.6855      1.00000
    328       0.7542      1.00000
    329       0.7899      1.00000
    330       3.5266      0.00000
    331       3.8142      0.00000
    332       3.8515      0.00000
    333       4.0540      0.00000
    334       4.0807      0.00000
    335       4.1950      0.00000
 spin component 2
 k-point     1 :       0.2300    0.3120   -0.2080
  band No.  band energies     occupation
    300       0.5078      1.00000
    301       0.5566      1.00000
    302       0.5936      1.00000
    303       0.6695      1.00000
    304       0.7467      1.00000
    305       0.7785      1.00000
    306       3.5297      0.00000
    307       3.8236      0.00000
    308       4.0757      0.00000
    309       4.2044      0.00000
    310       4.3430      0.00000
    311       4.4393      0.00000
```

The mean potential at the atoms differs from the perfect cell's so that −0.113 eV is added to each, and the perfect cell's highest filled level, 0.497 eV, is taken away. The shares are from VASP's projections on the atoms.

| Spin | Band | Level (eV) | Filling | Atoms spanned | Largest shares |
|---|---|---|---|---|---|
| up | 328 | 0.14 | 1.00 | 5.2 | O45 39%, O61 14%, O66 12% |
| up | 329 | 0.18 | 1.00 | 6.8 | O25 24%, O30 23%, O9 19% |
| up | 330 | 2.92 | 0.00 | 3.5 | W97 43%, W96 30%, O39 5% |
| up | 331 | 3.20 | 0.00 | 2.5 | W95 62%, O22 6%, Eu88 6% |
| up | 332 | 3.24 | 0.00 | 1.2 | Eu88 92%, W95 4% |
| down | 304 | 0.14 | 1.00 | 5.1 | O45 40%, O61 14%, O66 12% |
| down | 305 | 0.17 | 1.00 | 6.9 | O25 24%, O30 22%, O9 18% |
| down | 306 | 2.92 | 0.00 | 3.5 | W97 43%, W96 30%, O39 5% |
| down | 307 | 3.21 | 0.00 | 2.1 | W95 68%, O22 6%, O31 5% |

VASP's potentials at the atoms were these, in eV.

```
       1 -76.7605       2 -76.9130       3 -76.9586       4 -76.8208       5 -77.2322
       6 -77.2690       7 -76.5310       8 -77.3190       9 -75.7320      10 -76.5771
      11 -76.0536      12 -76.4742      13 -77.2841      14 -77.1763      15 -76.5323
      16 -76.8116      17 -77.4116      18 -76.6046      19 -77.2377      20 -77.0689
      21 -77.0723      22 -77.5579      23 -76.9989      24 -77.0383      25 -76.3075
      26 -76.4668      27 -76.0423      28 -76.5932      29 -75.9163      30 -76.1136
      31 -77.4607      32 -77.1436      33 -76.6560      34 -76.9403      35 -76.4773
      36 -76.6215      37 -76.6932      38 -76.9720      39 -77.4102      40 -76.7340
      41 -77.4598      42 -77.0021      43 -77.3068      44 -76.3900      45 -75.5742
      46 -76.5889      47 -76.1780      48 -76.9220      49 -77.2292      50 -77.3909
      51 -76.8425      52 -77.1194      53 -76.6644      54 -76.5548      55 -77.4970
      56 -77.1746      57 -77.1611      58 -77.1604      59 -77.0972      60 -77.0535
      61 -76.4092      62 -76.4040      63 -77.7309      64 -76.7974      65 -75.8750
      66 -76.3242      67 -76.7567      68 -77.0405      69 -76.7122      70 -76.9510
      71 -76.3489      72 -76.7772      73 -58.6047      74 -59.0357      75 -58.2402
      76 -58.5619      77 -58.8029      78 -58.5830      79 -58.5715      80 -59.0720
      81 -58.1136      82 -58.3955      83 -58.7896      84 -59.0035      85 -58.2914
      86 -49.4888      87 -49.0633      88 -49.7287      89 -49.0979      90 -50.8317
      91 -50.8239      92 -50.5952      93 -50.9107      94 -50.5414      95 -51.5648
      96 -51.1692      97 -51.4572      98 -50.5719      99 -50.9573     100 -50.6476
     101 -50.8709
```

The point-charge model gives +1.065 eV for the images. Beyond 3.71 Å the 83 far atoms' potentials differ from the model's by −0.033 V, with a scatter of 0.222 V. So E_corr = 1.065 − (+3)(−0.033) = +1.164 eV.

E_defect − E_perfect = −1578.6170 − (−1555.8197) = −22.797 eV.

With the second sampling of k the same atoms gave this.

```
   1 F= -.15789442E+04 E0= -.15789442E+04  d E =-.806292E-15  mag=    24.0000
```

There the difference is −1578.9442 − (−1556.1450) = −22.799 eV. The error bar is √(0.002² + 0.667² + 0.009²), which is rounded to 0.67 eV.

Against the pure elements, with E_F = 0, E_f = −22.797 + (1.164) − (−14.596) + (+3)(0.546) = −5.40 ± 0.67 eV. It becomes −5.40 − (−4.51) = −0.89 eV when O-rich and −5.40 − (−1.46) = −3.94 eV when O-poor. The first start shown for this charge has a formation energy lower by 0.042 eV, and that one counts.

##### Its transition levels

Of these states, that at +3 is lowest for every Fermi level in the gap. This leaves out charge 0, for which no run reached a usable energy, and which could add a level.

#### The As-on-Eu antisite, on site Eu1

##### Charge +2

VASP printed this energy after each step of the relaxation, in eV, and then these last iterations.

```
   1 F= -.15231202E+04 E0= -.15231193E+04  d E =-.171975E-02  mag=    18.0000
   1 F= -.15229541E+04 E0= -.15229490E+04  d E =-.152295E+04  mag=    18.0000
   2 F= -.15237524E+04 E0= -.15237519E+04  d E =-.152375E+04  mag=    18.0000
   3 F= -.15243680E+04 E0= -.15243638E+04  d E =-.152437E+04  mag=    18.0000
   4 F= -.15244078E+04 E0= -.15244029E+04  d E =-.152441E+04  mag=    18.0000
   5 F= -.15239060E+04 E0= -.15239058E+04  d E =-.152391E+04  mag=    18.0000
   6 F= -.15247336E+04 E0= -.15247301E+04  d E =-.152473E+04  mag=    18.0000
   7 F= -.15248659E+04 E0= -.15248659E+04  d E =-.152487E+04  mag=    18.0000
   8 F= -.15244397E+04 E0= -.15244397E+04  d E =-.152444E+04  mag=    18.0000
   9 F= -.15253548E+04 E0= -.15253548E+04  d E =-.152535E+04  mag=    18.0000
  10 F= -.15251415E+04 E0= -.15251415E+04  d E =-.152514E+04  mag=    18.0000
  11 F= -.15256965E+04 E0= -.15256965E+04  d E =-.152570E+04  mag=    18.0000
  12 F= -.15255274E+04 E0= -.15255274E+04  d E =-.152553E+04  mag=    18.0000
  13 F= -.15258227E+04 E0= -.15258227E+04  d E =-.152582E+04  mag=    18.0000
  14 F= -.15257247E+04 E0= -.15257247E+04  d E =-.152572E+04  mag=    18.0000
  15 F= -.15258713E+04 E0= -.15258713E+04  d E =-.152587E+04  mag=    18.0000
  16 F= -.15256885E+04 E0= -.15256885E+04  d E =-.152569E+04  mag=    18.0000
  17 F= -.15258644E+04 E0= -.15258644E+04  d E =-.152586E+04  mag=    18.0000
  18 F= -.15257126E+04 E0= -.15257126E+04  d E =-.152571E+04  mag=    18.0000
  19 F= -.15258615E+04 E0= -.15258615E+04  d E =-.152586E+04  mag=    18.0000
  20 F= -.15258016E+04 E0= -.15258016E+04  d E =-.152580E+04  mag=    18.0000
  21 F= -.15258544E+04 E0= -.15258544E+04  d E =-.152585E+04  mag=    18.0000
  22 F= -.15257989E+04 E0= -.15257989E+04  d E =-.152580E+04  mag=    18.0000
   1 F= -.15258716E+04 E0= -.15258716E+04  d E =-.708337E-25  mag=    18.0000

       N       E                     dE             d eps       ncg     rms          rms(c)
DAV:   1    -0.152587154953E+04   -0.15259E+04   -0.45504E-03   952   0.358E-01    0.423E-01
DAV:   2    -0.152587160809E+04   -0.58559E-04   -0.49706E-04   768   0.182E-01    0.426E-01
DAV:   3    -0.152587164131E+04   -0.33222E-04   -0.32751E-04   712   0.195E-01
   1 F= -.15258716E+04 E0= -.15258716E+04  d E =-.708337E-25  mag=    18.0000

  free  energy   TOTEN  =     -1525.87164131 eV
  energy  without entropy=    -1525.87164131  energy(sigma->0) =    -1525.87164131
```

At this charge every ion could keep its nominal one. It started from the perfect crystal's positions, slightly shaken. In 24 steps F fell by 2.75 eV, E0 ended at −1525.8716 eV, and the largest force ended at 1.106 eV/Å. The cell's moment is 18.00 μB, against 24.00 without the defect. The relaxation and the second sampling of k took 298 min of wall time on 16 CPU cores.

Its atoms are O 1 to 72, As 73 to 85, Eu 86 to 88 and W 89 to 100. These are the relaxed atoms nearest to the defect, and any others that moved far, with the moments that VASP found in their spheres.

| Atom | From the defect (Å) | Offset x, y, z (Å) | Moved (Å) | Moment (μB) |
|---|---|---|---|---|
| As85 (the defect's) | 0.00 | 0.00 0.00 0.00 | 0.93 | 0.26 |
| O43 | 1.76 | −1.18 −1.13 0.65 | 0.15 | 0.03 |
| O44 | 1.78 | −1.01 1.35 −0.58 | 0.20 | 0.10 |
| O63 | 1.84 | 0.10 −0.90 −1.61 | 0.22 | 0.06 |
| O47 | 2.26 | 1.54 −0.89 1.39 | 0.32 | 0.22 |
| O10 | 2.50 | −0.34 1.32 2.10 | 0.31 | 0.03 |
| O33 | 3.03 | 1.75 1.44 −2.02 | 0.12 | 0.00 |
| As84 | 3.14 | −1.34 −1.34 −2.51 | 0.10 | 0.01 |
| O58 | 3.33 | −2.44 −0.08 −2.26 | 0.11 | 0.00 |
| O53 | 3.36 | 2.94 −1.39 −0.84 | 0.20 | 0.00 |
| O12 | 3.36 | 2.83 1.73 0.55 | 0.19 | −0.67 |
| O39 | 3.37 | −2.87 0.50 1.70 | 0.18 | 0.01 |
| W96 | 3.50 | −2.71 −1.42 1.71 | 0.24 | 0.00 |
| W100 | 3.52 | −2.38 1.83 −1.84 | 0.07 | 0.02 |
| As80 | 3.68 | −1.97 1.63 2.65 | 0.34 | 0.00 |
| O49 | 5.07 | 3.04 −1.55 3.76 | 0.31 | 0.02 |

VASP's levels round the last filled one were these, in eV.

```
 spin component 1
 k-point     1 :       0.2300    0.3120   -0.2080
  band No.  band energies     occupation
    313       0.3128      1.00000
    314       0.3380      1.00000
    315       0.3915      1.00000
    316       0.4842      1.00000
    317       0.5202      1.00000
    318       0.5959      1.00000
    319       1.3578      0.00000
    320       3.1539      0.00000
    321       3.7420      0.00000
    322       3.8281      0.00000
    323       3.9696      0.00000
    324       4.0166      0.00000
 spin component 2
 k-point     1 :       0.2300    0.3120   -0.2080
  band No.  band energies     occupation
    295       0.2771      1.00000
    296       0.3066      1.00000
    297       0.3221      1.00000
    298       0.3792      1.00000
    299       0.4825      1.00000
    300       0.5856      1.00000
    301       1.5176      0.00000
    302       3.1692      0.00000
    303       3.7493      0.00000
    304       3.8430      0.00000
    305       3.9867      0.00000
    306       4.0288      0.00000
```

The mean potential at the atoms differs from the perfect cell's so that +0.120 eV is added to each, and the perfect cell's highest filled level, 0.497 eV, is taken away. The shares are from VASP's projections on the atoms.

| Spin | Band | Level (eV) | Filling | Atoms spanned | Largest shares |
|---|---|---|---|---|---|
| up | 316 | 0.11 | 1.00 | 9.3 | O45 19%, O66 18%, O61 18% |
| up | 317 | 0.14 | 1.00 | 14.5 | As85 19%, O47 11%, O44 7% |
| up | 318 | 0.22 | 1.00 | 8.2 | O30 21%, O25 19%, O34 14% |
| up | 319 | 0.98 | 0.00 | 2.7 | O12 58%, O7 15%, O16 9% |
| up | 320 | 2.78 | 0.00 | 3.5 | W96 44%, W95 30%, O39 5% |
| down | 299 | 0.11 | 1.00 | 6.7 | O45 24%, O61 21%, O66 20% |
| down | 300 | 0.21 | 1.00 | 7.8 | O30 21%, O25 19%, O34 15% |
| down | 301 | 1.14 | 0.00 | 6.7 | As85 30%, O47 20%, O44 10% |
| down | 302 | 2.79 | 0.00 | 3.5 | W96 43%, W95 31%, O39 5% |

But the nominal charges don't describe this state. The lowest empty orbital is led by O12, where an electron's potential energy has changed by −1.0 eV, so that ion has been oxidised.

VASP's potentials at the atoms were these, in eV.

```
       1 -77.1538       2 -77.2580       3 -77.4715       4 -77.2013       5 -77.6407
       6 -77.5156       7 -77.5059       8 -76.6558       9 -76.0562      10 -76.7679
      11 -76.0895      12 -77.6010      13 -76.9420      14 -77.3904      15 -77.0651
      16 -77.4690      17 -76.8352      18 -77.2156      19 -77.4555      20 -77.0843
      21 -77.2680      22 -77.0844      23 -77.1173      24 -77.0638      25 -76.5751
      26 -76.8662      27 -76.1398      28 -76.7091      29 -75.9909      30 -76.3426
      31 -76.8681      32 -77.2204      33 -76.5534      34 -76.7479      35 -76.7959
      36 -76.6566      37 -77.0372      38 -77.3608      39 -77.6814      40 -77.1563
      41 -77.9077      42 -77.4083      43 -77.6853      44 -77.3692      45 -75.9858
      46 -77.1267      47 -76.9832      48 -77.2772      49 -77.6996      50 -77.7284
      51 -77.1910      52 -77.6046      53 -77.2216      54 -76.8489      55 -77.2960
      56 -77.2632      57 -77.3318      58 -77.3248      59 -77.2730      60 -77.0040
      61 -76.6123      62 -76.5186      63 -77.6325      64 -76.8664      65 -76.1365
      66 -76.5234      67 -77.4042      68 -77.3051      69 -76.9173      70 -77.1840
      71 -76.7872      72 -76.8961      73 -58.6840      74 -59.3624      75 -58.6600
      76 -58.4925      77 -58.9356      78 -58.5796      79 -59.0918      80 -59.3032
      81 -58.5198      82 -58.6778      83 -59.0601      84 -59.0953      85 -59.0248
      86 -49.3179      87 -49.3856      88 -49.4540      89 -51.2938      90 -51.4170
      91 -50.9018      92 -50.6727      93 -50.8108      94 -50.9905      95 -51.5238
      96 -51.8304      97 -50.9250      98 -51.1456      99 -50.9043     100 -51.3587
```

The point-charge model gives +0.473 eV for the images. Beyond 3.71 Å the 84 far atoms' potentials differ from the model's by +0.150 V, with a scatter of 0.219 V. So E_corr = 0.473 − (+2)(0.150) = +0.172 eV.

E_defect − E_perfect = −1525.8716 − (−1555.8197) = 29.948 eV.

With the second sampling of k the same atoms gave this.

```
   1 F= -.15261865E+04 E0= -.15261865E+04  d E =-.107702E-36  mag=    18.0000
```

There the difference is −1526.1865 − (−1556.1450) = 29.959 eV. The error bar is √(0.010² + 0.439² + 0.006²), which is rounded to 0.44 eV.

Against the pure elements, with E_F = 0, E_f = 29.948 + (0.172) + (−38.357) − (−14.596) + (+2)(0.546) = 7.45 ± 0.44 eV. It becomes 7.45 + (−10.32) − (−4.51) = 1.64 eV when O-rich and 7.45 + (−8.48) − (−1.46) = 0.43 eV when O-poor.

##### Charge +1

VASP printed this energy after each step of the relaxation, in eV, and then these last iterations.

```
   1 F= -.15188275E+04 E0= -.15188231E+04  d E =-.864277E-02  mag=    17.0000
   1 F= -.15225607E+04 E0= -.15225592E+04  d E =-.152256E+04  mag=    17.0000
   2 F= -.15231641E+04 E0= -.15231641E+04  d E =-.152316E+04  mag=    17.0000
   3 F= -.15238317E+04 E0= -.15238317E+04  d E =-.152383E+04  mag=    17.0000
   4 F= -.15233863E+04 E0= -.15233863E+04  d E =-.152339E+04  mag=    17.0000
   5 F= -.15244217E+04 E0= -.15244217E+04  d E =-.152442E+04  mag=    17.0000
   6 F= -.15244489E+04 E0= -.15244488E+04  d E =-.152445E+04  mag=    17.0000
   7 F= -.15242719E+04 E0= -.15242719E+04  d E =-.152427E+04  mag=    17.0000
   8 F= -.15245560E+04 E0= -.15245560E+04  d E =-.152456E+04  mag=    17.0000
   9 F= -.15245605E+04 E0= -.15245605E+04  d E =-.152456E+04  mag=    17.0000
  10 F= -.15238615E+04 E0= -.15238615E+04  d E =-.152386E+04  mag=    17.0000
  11 F= -.15245189E+04 E0= -.15245189E+04  d E =-.152452E+04  mag=    17.0000
  12 F= -.15248146E+04 E0= -.15248146E+04  d E =-.152481E+04  mag=    17.0000
  13 F= -.15248798E+04 E0= -.15248798E+04  d E =-.152488E+04  mag=    17.0000
  14 F= -.15246612E+04 E0= -.15246612E+04  d E =-.152466E+04  mag=    17.0000
  15 F= -.15249595E+04 E0= -.15249595E+04  d E =-.152496E+04  mag=    17.0000
  16 F= -.15248220E+04 E0= -.15248220E+04  d E =-.152482E+04  mag=    17.0000
  17 F= -.15250321E+04 E0= -.15250321E+04  d E =-.152503E+04  mag=    17.0000
  18 F= -.15248626E+04 E0= -.15248626E+04  d E =-.152486E+04  mag=    17.0000
  19 F= -.15250669E+04 E0= -.15250669E+04  d E =-.152507E+04  mag=    17.0000
  20 F= -.15249353E+04 E0= -.15249353E+04  d E =-.152494E+04  mag=    17.0000
  21 F= -.15250660E+04 E0= -.15250660E+04  d E =-.152507E+04  mag=    17.0000
  22 F= -.15250079E+04 E0= -.15250079E+04  d E =-.152501E+04  mag=    17.0000
  23 F= -.15250542E+04 E0= -.15250542E+04  d E =-.152505E+04  mag=    17.0000
  24 F= -.15250219E+04 E0= -.15250219E+04  d E =-.152502E+04  mag=    17.0000
  25 F= -.15250954E+04 E0= -.15250954E+04  d E =-.152510E+04  mag=    17.0000
  26 F= -.15250693E+04 E0= -.15250693E+04  d E =-.152507E+04  mag=    17.0000
  27 F= -.15250766E+04 E0= -.15250766E+04  d E =-.152508E+04  mag=    17.0000
  28 F= -.15250845E+04 E0= -.15250845E+04  d E =-.152508E+04  mag=    17.0000
  29 F= -.15250960E+04 E0= -.15250960E+04  d E =-.152510E+04  mag=    17.0000
  30 F= -.15251060E+04 E0= -.15251060E+04  d E =-.152511E+04  mag=    17.0000
  31 F= -.15250753E+04 E0= -.15250753E+04  d E =-.152508E+04  mag=    17.0000
  32 F= -.15251335E+04 E0= -.15251335E+04  d E =-.152513E+04  mag=    17.0000
  33 F= -.15251094E+04 E0= -.15251094E+04  d E =-.152511E+04  mag=    17.0000
  34 F= -.15251472E+04 E0= -.15251472E+04  d E =-.152515E+04  mag=    17.0000
  35 F= -.15251014E+04 E0= -.15251014E+04  d E =-.152510E+04  mag=    17.0000
   1 F= -.15251530E+04 E0= -.15251530E+04  d E =-.442510E-11  mag=    17.0000
   1 F= -.15251669E+04 E0= -.15251669E+04  d E =-.250243E-22  mag=    19.0000
   1 F= -.15251215E+04 E0= -.15251215E+04  d E =-.152512E+04  mag=    19.0000
   2 F= -.15251648E+04 E0= -.15251648E+04  d E =-.152516E+04  mag=    19.0000
   3 F= -.15251230E+04 E0= -.15251230E+04  d E =-.152512E+04  mag=    19.0000
   4 F= -.15251586E+04 E0= -.15251586E+04  d E =-.152516E+04  mag=    19.0000
   5 F= -.15250922E+04 E0= -.15250922E+04  d E =-.152509E+04  mag=    19.0000
   6 F= -.15251490E+04 E0= -.15251490E+04  d E =-.152515E+04  mag=    19.0000
   7 F= -.15250999E+04 E0= -.15250999E+04  d E =-.152510E+04  mag=    19.0000
   8 F= -.15251382E+04 E0= -.15251382E+04  d E =-.152514E+04  mag=    19.0000
   9 F= -.15251390E+04 E0= -.15251390E+04  d E =-.152514E+04  mag=    19.0000
  10 F= -.15251193E+04 E0= -.15251193E+04  d E =-.152512E+04  mag=    19.0000
  11 F= -.15251189E+04 E0= -.15251189E+04  d E =-.152512E+04  mag=    19.0000
  12 F= -.15251188E+04 E0= -.15251188E+04  d E =-.152512E+04  mag=    19.0000
   1 F= -.15251287E+04 E0= -.15251287E+04  d E =-.205413E-15  mag=    19.0000
   1 F= -.15251671E+04 E0= -.15251671E+04  d E =-.139121E-12  mag=    19.0000

       N       E                     dE             d eps       ncg     rms          rms(c)
DAV:   1    -0.152516696180E+04   -0.15252E+04   -0.14069E-03   848   0.205E-01    0.109E-01
DAV:   2    -0.152516701415E+04   -0.52353E-04   -0.51864E-04   784   0.282E-01    0.127E-01
DAV:   3    -0.152516705000E+04   -0.35856E-04   -0.36181E-04   712   0.130E-01
   1 F= -.15251671E+04 E0= -.15251671E+04  d E =-.139121E-12  mag=    19.0000

  free  energy   TOTEN  =     -1525.16705000 eV
  energy  without entropy=    -1525.16705000  energy(sigma->0) =    -1525.16705000
```

It has 1 electron more than the nominal charges would give. It started from the perfect crystal's positions, with the bonds round one or two ions bent to hold the extra charge, slightly shaken. In 52 steps F fell by 6.34 eV, E0 ended at −1525.1671 eV, and the largest force ended at 0.185 eV/Å. The cell's moment is 19.00 μB, against 24.00 without the defect. The last 15 of those steps, a run of their own, and the second sampling of k took 106 min of wall time on 16 CPU cores.

Its atoms are O 1 to 72, As 73 to 85, Eu 86 to 88 and W 89 to 100. These are the relaxed atoms nearest to the defect, and any others that moved far, with the moments that VASP found in their spheres.

| Atom | From the defect (Å) | Offset x, y, z (Å) | Moved (Å) | Moment (μB) |
|---|---|---|---|---|
| As85 (the defect's) | 0.00 | 0.00 0.00 0.00 | 0.92 | 0.26 |
| O43 | 1.76 | −1.17 −1.17 0.60 | 0.13 | 0.02 |
| O44 | 1.79 | −1.03 1.33 −0.62 | 0.20 | 0.10 |
| O63 | 1.87 | 0.09 −0.93 −1.62 | 0.26 | 0.07 |
| O47 | 2.21 | 1.48 −0.96 1.32 | 0.35 | 0.21 |
| O10 | 2.40 | −0.35 1.29 1.99 | 0.29 | 0.04 |
| O33 | 3.04 | 1.70 1.39 −2.10 | 0.09 | 0.01 |
| As84 | 3.17 | −1.33 −1.36 −2.53 | 0.11 | 0.01 |
| O39 | 3.35 | −2.88 0.45 1.66 | 0.17 | 0.01 |
| O53 | 3.37 | 2.93 −1.41 −0.89 | 0.20 | 0.00 |
| O58 | 3.37 | −2.45 −0.11 −2.31 | 0.11 | 0.00 |
| O12 | 3.44 | 2.96 1.72 0.34 | 0.25 | 0.01 |
| W96 | 3.49 | −2.70 −1.46 1.66 | 0.22 | 0.00 |
| W100 | 3.53 | −2.38 1.81 −1.88 | 0.05 | 0.02 |
| As80 | 3.62 | −1.99 1.64 2.55 | 0.33 | 0.00 |
| O49 | 5.01 | 3.01 −1.56 3.68 | 0.34 | 0.02 |

VASP's levels round the last filled one were these, in eV.

```
 spin component 1
 k-point     1 :       0.2300    0.3120   -0.2080
  band No.  band energies     occupation
    314       0.3469      1.00000
    315       0.3960      1.00000
    316       0.4300      1.00000
    317       0.5330      1.00000
    318       0.5722      1.00000
    319       0.7473      1.00000
    320       3.2145      0.00000
    321       3.8052      0.00000
    322       3.9048      0.00000
    323       3.9550      0.00000
    324       4.0380      0.00000
    325       4.0811      0.00000
 spin component 2
 k-point     1 :       0.2300    0.3120   -0.2080
  band No.  band energies     occupation
    295       0.2870      1.00000
    296       0.3453      1.00000
    297       0.3836      1.00000
    298       0.4270      1.00000
    299       0.5515      1.00000
    300       0.7332      1.00000
    301       1.5577      0.00000
    302       3.2319      0.00000
    303       3.8223      0.00000
    304       3.9194      0.00000
    305       3.9779      0.00000
    306       4.1036      0.00000
```

The mean potential at the atoms differs from the perfect cell's so that +0.086 eV is added to each, and the perfect cell's highest filled level, 0.497 eV, is taken away. The shares are from VASP's projections on the atoms.

| Spin | Band | Level (eV) | Filling | Atoms spanned | Largest shares |
|---|---|---|---|---|---|
| up | 317 | 0.12 | 1.00 | 20.1 | As85 14%, O47 8%, O30 7% |
| up | 318 | 0.16 | 1.00 | 16.4 | O30 12%, O25 12%, As85 9% |
| up | 319 | 0.34 | 1.00 | 5.8 | O7 28%, O12 28%, O27 9% |
| up | 320 | 2.80 | 0.00 | 3.6 | W96 42%, W95 31%, O39 5% |
| down | 299 | 0.14 | 1.00 | 9.7 | O30 19%, O25 18%, O9 11% |
| down | 300 | 0.32 | 1.00 | 5.4 | O7 30%, O12 29%, O27 10% |
| down | 301 | 1.15 | 0.00 | 6.8 | As85 30%, O47 20%, O44 9% |
| down | 302 | 2.82 | 0.00 | 3.6 | W96 41%, W95 32%, O39 4% |

VASP's potentials at the atoms were these, in eV.

```
       1 -77.1467       2 -77.2535       3 -77.2867       4 -77.1732       5 -77.2709
       6 -77.5982       7 -76.3512       8 -76.5811       9 -76.0040      10 -76.8645
      11 -76.1022      12 -76.1189      13 -76.9448      14 -77.4887      15 -76.8689
      16 -77.1399      17 -76.8190      18 -76.4731      19 -77.5136      20 -77.1287
      21 -77.3696      22 -77.1151      23 -77.2513      24 -77.1201      25 -76.5928
      26 -76.9624      27 -76.0440      28 -76.8209      29 -75.9722      30 -76.4537
      31 -76.8640      32 -77.3162      33 -76.5930      34 -76.8309      35 -76.8255
      36 -76.6759      37 -77.0273      38 -77.3992      39 -77.6739      40 -77.1888
      41 -77.8294      42 -77.3811      43 -77.6881      44 -77.4184      45 -76.0682
      46 -77.0616      47 -77.0118      48 -77.2159      49 -77.6960      50 -77.6834
      51 -77.2606      52 -77.5857      53 -77.2309      54 -76.9082      55 -77.2798
      56 -77.3025      57 -77.4476      58 -77.3062      59 -77.3407      60 -77.0669
      61 -76.7109      62 -76.5523      63 -77.5444      64 -76.8714      65 -76.1674
      66 -76.6012      67 -77.4094      68 -77.3775      69 -76.9577      70 -77.1721
      71 -76.7954      72 -76.8516      73 -58.7378      74 -59.2981      75 -58.4796
      76 -58.5426      77 -59.0559      78 -58.6110      79 -59.1328      80 -59.2726
      81 -58.5752      82 -58.7410      83 -59.1255      84 -59.0822      85 -59.0700
      86 -49.2042      87 -49.5230      88 -49.5399      89 -51.1481      90 -50.4313
      91 -50.9403      92 -50.7314      93 -50.8804      94 -50.9609      95 -51.5591
      96 -51.7542      97 -51.0426      98 -51.1644      99 -50.9691     100 -51.3828
```

The point-charge model gives +0.118 eV for the images. Beyond 3.71 Å the 84 far atoms' potentials differ from the model's by +0.075 V, with a scatter of 0.221 V. So E_corr = 0.118 − (+1)(0.075) = +0.044 eV.

E_defect − E_perfect = −1525.1671 − (−1555.8197) = 30.653 eV.

With the second sampling of k the same atoms gave this.

```
   1 F= -.15254690E+04 E0= -.15254690E+04  d E =-.105686E-12  mag=    19.0000
```

There the difference is −1525.4690 − (−1556.1450) = 30.676 eV. The error bar is √(0.023² + 0.221² + 0.006²), which is rounded to 0.22 eV.

Against the pure elements, with E_F = 0, E_f = 30.653 + (0.044) + (−38.357) − (−14.596) + (+1)(0.546) = 7.48 ± 0.22 eV. It becomes 7.48 + (−10.32) − (−4.51) = 1.67 eV when O-rich and 7.48 + (−8.48) − (−1.46) = 0.46 eV when O-poor.

##### Charge 0, started with one As reduced by two

VASP printed this energy after each step of the relaxation, in eV, and then these last iterations.

```
   1 F= -.15199066E+04 E0= -.15199066E+04  d E =-.647109E-60  mag=    18.0000
   1 F= -.15234553E+04 E0= -.15234553E+04  d E =-.152346E+04  mag=    18.0000
   2 F= -.15234429E+04 E0= -.15234429E+04  d E =-.152344E+04  mag=    18.0000
   3 F= -.15237460E+04 E0= -.15237460E+04  d E =-.152375E+04  mag=    18.0000
   4 F= -.15236002E+04 E0= -.15236002E+04  d E =-.152360E+04  mag=    18.0000
   5 F= -.15240194E+04 E0= -.15240194E+04  d E =-.152402E+04  mag=    18.0000
   6 F= -.15239063E+04 E0= -.15239063E+04  d E =-.152391E+04  mag=    18.0000
   7 F= -.15241156E+04 E0= -.15241156E+04  d E =-.152412E+04  mag=    18.0000
   8 F= -.15239067E+04 E0= -.15239067E+04  d E =-.152391E+04  mag=    18.0000
   9 F= -.15241086E+04 E0= -.15241086E+04  d E =-.152411E+04  mag=    18.0000
  10 F= -.15239821E+04 E0= -.15239821E+04  d E =-.152398E+04  mag=    18.0000
  11 F= -.15241010E+04 E0= -.15241010E+04  d E =-.152410E+04  mag=    18.0000
  12 F= -.15240366E+04 E0= -.15240366E+04  d E =-.152404E+04  mag=    18.0000
  13 F= -.15241515E+04 E0= -.15241515E+04  d E =-.152415E+04  mag=    18.0000
  14 F= -.15241446E+04 E0= -.15241446E+04  d E =-.152414E+04  mag=    18.0000
  15 F= -.15241470E+04 E0= -.15241470E+04  d E =-.152415E+04  mag=    18.0000
  16 F= -.15241562E+04 E0= -.15241562E+04  d E =-.152416E+04  mag=    18.0000
  17 F= -.15241316E+04 E0= -.15241316E+04  d E =-.152413E+04  mag=    18.0000
  18 F= -.15241760E+04 E0= -.15241760E+04  d E =-.152418E+04  mag=    18.0000
  19 F= -.15241292E+04 E0= -.15241292E+04  d E =-.152413E+04  mag=    18.0000
  20 F= -.15241735E+04 E0= -.15241735E+04  d E =-.152417E+04  mag=    18.0000
  21 F= -.15241381E+04 E0= -.15241381E+04  d E =-.152414E+04  mag=    18.0000
  22 F= -.15241640E+04 E0= -.15241640E+04  d E =-.152416E+04  mag=    18.0000
  23 F= -.15241540E+04 E0= -.15241540E+04  d E =-.152415E+04  mag=    18.0000
  24 F= -.15241432E+04 E0= -.15241432E+04  d E =-.152414E+04  mag=    18.0000
  25 F= -.15241431E+04 E0= -.15241431E+04  d E =-.152414E+04  mag=    18.0000
   1 F= -.15241582E+04 E0= -.15241582E+04  d E =-.140987E-31  mag=    18.0000
   1 F= -.15241855E+04 E0= -.15241855E+04  d E =-.317456E-42  mag=    18.0000

       N       E                     dE             d eps       ncg     rms          rms(c)
DAV:   1    -0.152418538378E+04   -0.15242E+04   -0.45125E-03   840   0.484E-01    0.307E-01
DAV:   2    -0.152418545716E+04   -0.73384E-04   -0.74323E-04   760   0.190E-01    0.258E-01
DAV:   3    -0.152418550655E+04   -0.49385E-04   -0.49085E-04   712   0.261E-01
   1 F= -.15241855E+04 E0= -.15241855E+04  d E =-.317456E-42  mag=    18.0000

  free  energy   TOTEN  =     -1524.18550655 eV
  energy  without entropy=    -1524.18550655  energy(sigma->0) =    -1524.18550655
```

It has 2 electrons more than the nominal charges would give. It started from the atoms of charge +1, with that cation's neighbours pushed out. In 28 steps F fell by 4.28 eV, E0 ended at −1524.1855 eV, and the largest force ended at 0.205 eV/Å. The relaxation hadn't ended, with about 0.05 eV still to gain, so the energy is an upper bound. The cell's moment is 18.00 μB, against 24.00 without the defect. The relaxation and the second sampling of k took 268 min of wall time on 16 CPU cores.

Its atoms are O 1 to 72, As 73 to 85, Eu 86 to 88 and W 89 to 100. These are the relaxed atoms nearest to the defect, and any others that moved far, with the moments that VASP found in their spheres.

| Atom | From the defect (Å) | Offset x, y, z (Å) | Moved (Å) | Moment (μB) |
|---|---|---|---|---|
| As85 (the defect's) | 0.00 | 0.00 0.00 0.00 | 0.76 | 0.00 |
| O44 | 1.85 | −1.27 1.25 −0.52 | 0.20 | 0.00 |
| O43 | 1.87 | −1.27 −1.18 0.72 | 0.16 | 0.00 |
| O63 | 1.89 | −0.13 −0.98 −1.61 | 0.11 | 0.00 |
| O47 | 2.42 | 1.41 −1.07 1.66 | 0.18 | 0.00 |
| O10 | 2.66 | −0.46 1.29 2.28 | 0.30 | 0.00 |
| O33 | 2.79 | 1.51 1.31 −1.95 | 0.06 | 0.00 |
| O53 | 3.17 | 2.71 −1.47 −0.75 | 0.19 | 0.00 |
| As84 | 3.21 | −1.57 −1.41 −2.43 | 0.09 | 0.00 |
| O12 | 3.37 | 2.89 1.66 0.51 | 0.28 | 0.00 |
| O58 | 3.50 | −2.70 −0.16 −2.23 | 0.09 | 0.00 |
| O39 | 3.54 | −2.97 0.41 1.89 | 0.09 | 0.00 |
| W100 | 3.56 | −2.58 1.75 −1.72 | 0.10 | 0.00 |
| W96 | 3.58 | −2.72 −1.49 1.79 | 0.10 | 0.00 |
| As80 | 3.85 | −2.10 1.59 2.81 | 0.34 | 0.00 |

VASP's levels round the last filled one were these, in eV.

```
 spin component 1
 k-point     1 :       0.2300    0.3120   -0.2080
  band No.  band energies     occupation
    314       0.3789      1.00000
    315       0.4258      1.00000
    316       0.4955      1.00000
    317       0.5214      1.00000
    318       0.7339      1.00000
    319       0.7855      1.00000
    320       3.5600      0.00000
    321       3.7679      0.00000
    322       3.9864      0.00000
    323       4.0699      0.00000
    324       4.0877      0.00000
    325       4.1296      0.00000
 spin component 2
 k-point     1 :       0.2300    0.3120   -0.2080
  band No.  band energies     occupation
    296       0.3660      1.00000
    297       0.4172      1.00000
    298       0.4909      1.00000
    299       0.5180      1.00000
    300       0.7294      1.00000
    301       0.7804      1.00000
    302       3.5617      0.00000
    303       3.7758      0.00000
    304       3.9898      0.00000
    305       4.0954      0.00000
    306       4.1558      0.00000
    307       4.2373      0.00000
```

The mean potential at the atoms differs from the perfect cell's so that +0.052 eV is added to each, and the perfect cell's highest filled level, 0.497 eV, is taken away. The shares are from VASP's projections on the atoms.

| Spin | Band | Level (eV) | Filling | Atoms spanned | Largest shares |
|---|---|---|---|---|---|
| up | 318 | 0.29 | 1.00 | 7.8 | O47 29%, O7 14%, O12 12% |
| up | 319 | 0.34 | 1.00 | 9.4 | O12 18%, O7 18%, O47 17% |
| up | 320 | 3.11 | 0.00 | 4.1 | W96 40%, W95 28%, O39 4% |
| down | 300 | 0.28 | 1.00 | 8.3 | O47 25%, O7 16%, O12 15% |
| down | 301 | 0.33 | 1.00 | 9.6 | O47 21%, O12 16%, O7 15% |
| down | 302 | 3.12 | 0.00 | 4.1 | W96 40%, W95 28%, O39 4% |

E_defect − E_perfect = −1524.1855 − (−1555.8197) = 31.634 eV.

With the second sampling of k the same atoms gave this.

```
   1 F= -.15244624E+04 E0= -.15244624E+04  d E =-.185639E-51  mag=    18.0000
```

There the difference is −1524.4624 − (−1556.1450) = 31.683 eV. The error bar is √(0.048² + 0.054²), which is rounded to 0.07 eV.

Against the pure elements, with E_F = 0, E_f = 31.634 + (−38.357) − (−14.596) = 7.87 ± 0.07 eV. It becomes 7.87 + (−10.32) − (−4.51) = 2.07 eV when O-rich and 7.87 + (−8.48) − (−1.46) = 0.85 eV when O-poor.

Another start ended at nearly the same energy, in 268 min of wall time on 16 CPU cores.

```
1 F= -.15241684E+04 E0= -.15241684E+04  d E =-.704542E-35  mag=    18.0000
```

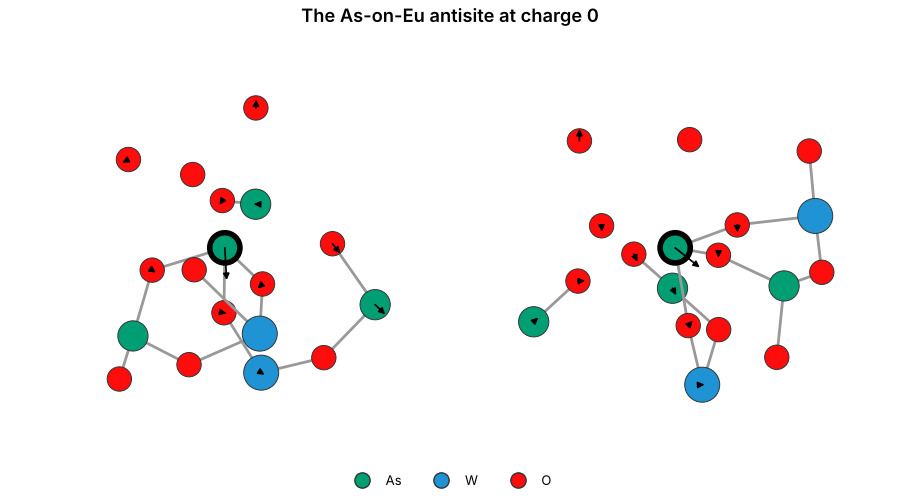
The relaxed atoms within 4.0 Å of the As-on-Eu antisite at charge 0, in two views. The defect's own atom has a thick black ring. An arrow starts at an atom's new place and shows the move that brought it there, at true scale, where that is over 0.1 Å.

##### Charge 0, another start, from the atoms of charge −1

VASP printed this energy after each step of the relaxation, in eV, and then these last iterations.

```
   1 F= -.15230413E+04 E0= -.15230413E+04  d E =-.964495E-40  mag=    18.0000
   1 F= -.15216954E+04 E0= -.15216954E+04  d E =-.152170E+04  mag=    18.0000
   2 F= -.15234605E+04 E0= -.15234605E+04  d E =-.152346E+04  mag=    18.0000
   3 F= -.15231001E+04 E0= -.15231001E+04  d E =-.152310E+04  mag=    18.0000
   4 F= -.15236306E+04 E0= -.15236306E+04  d E =-.152363E+04  mag=    18.0000
   5 F= -.15235963E+04 E0= -.15235963E+04  d E =-.152360E+04  mag=    18.0000
   6 F= -.15236996E+04 E0= -.15236996E+04  d E =-.152370E+04  mag=    18.0000
   7 F= -.15236110E+04 E0= -.15236110E+04  d E =-.152361E+04  mag=    18.0000
   8 F= -.15237175E+04 E0= -.15237175E+04  d E =-.152372E+04  mag=    18.0000
   9 F= -.15237036E+04 E0= -.15237036E+04  d E =-.152370E+04  mag=    18.0000
  10 F= -.15237240E+04 E0= -.15237240E+04  d E =-.152372E+04  mag=    18.0000
  11 F= -.15236840E+04 E0= -.15236840E+04  d E =-.152368E+04  mag=    18.0000
  12 F= -.15237379E+04 E0= -.15237379E+04  d E =-.152374E+04  mag=    18.0000
  13 F= -.15237259E+04 E0= -.15237259E+04  d E =-.152373E+04  mag=    18.0000
  14 F= -.15237204E+04 E0= -.15237204E+04  d E =-.152372E+04  mag=    18.0000
  15 F= -.15237348E+04 E0= -.15237348E+04  d E =-.152373E+04  mag=    18.0000
  16 F= -.15237441E+04 E0= -.15237441E+04  d E =-.152374E+04  mag=    18.0000
  17 F= -.15237535E+04 E0= -.15237535E+04  d E =-.152375E+04  mag=    18.0000
  18 F= -.15237658E+04 E0= -.15237658E+04  d E =-.152377E+04  mag=    18.0000
  19 F= -.15237863E+04 E0= -.15237863E+04  d E =-.152379E+04  mag=    18.0000
  20 F= -.15237245E+04 E0= -.15237245E+04  d E =-.152372E+04  mag=    18.0000
  21 F= -.15238100E+04 E0= -.15238100E+04  d E =-.152381E+04  mag=    18.0000
  22 F= -.15238273E+04 E0= -.15238273E+04  d E =-.152383E+04  mag=    18.0000
  23 F= -.15237636E+04 E0= -.15237636E+04  d E =-.152376E+04  mag=    18.0000
  24 F= -.15238330E+04 E0= -.15238330E+04  d E =-.152383E+04  mag=    18.0000
  25 F= -.15238186E+04 E0= -.15238186E+04  d E =-.152382E+04  mag=    18.0000
  26 F= -.15238396E+04 E0= -.15238396E+04  d E =-.152384E+04  mag=    18.0000
  27 F= -.15238291E+04 E0= -.15238291E+04  d E =-.152383E+04  mag=    18.0000
  28 F= -.15238121E+04 E0= -.15238121E+04  d E =-.152381E+04  mag=    18.0000
  29 F= -.15238290E+04 E0= -.15238290E+04  d E =-.152383E+04  mag=    18.0000
  30 F= -.15238369E+04 E0= -.15238369E+04  d E =-.152384E+04  mag=    18.0000
  31 F= -.15237754E+04 E0= -.15237754E+04  d E =-.152378E+04  mag=    18.0000
  32 F= -.15238341E+04 E0= -.15238341E+04  d E =-.152383E+04  mag=    18.0000
  33 F= -.15238356E+04 E0= -.15238356E+04  d E =-.152384E+04  mag=    18.0000
   1 F= -.15238485E+04 E0= -.15238485E+04  d E =-.301330E-26  mag=    18.0000
   1 F= -.15206910E+04 E0= -.15206910E+04  d E =-.321064E-43  mag=    18.0000
   1 F= -.15238059E+04 E0= -.15238059E+04  d E =-.226883E-40  mag=    18.0000
   1 F= -.15238496E+04 E0= -.15238496E+04  d E =-.334343E-30  mag=    18.0000

       N       E                     dE             d eps       ncg     rms          rms(c)
DAV:   1    -0.152384954951E+04   -0.15238E+04   -0.18231E-03   824   0.365E-01    0.285E-01
DAV:   2    -0.152384960436E+04   -0.54850E-04   -0.52448E-04   808   0.161E-01    0.176E-01
DAV:   3    -0.152384963836E+04   -0.33994E-04   -0.33727E-04   792   0.205E-01
   1 F= -.15238496E+04 E0= -.15238496E+04  d E =-.334343E-30  mag=    18.0000

  free  energy   TOTEN  =     -1523.84963836 eV
  energy  without entropy=    -1523.84963836  energy(sigma->0) =    -1523.84963836
```

It has 2 electrons more than the nominal charges would give. It started from an earlier relaxed structure of charge −1, whose atoms had ended in other places. In 38 steps F fell by 0.81 eV, E0 ended at −1523.8496 eV, and the largest force ended at 0.444 eV/Å. The cell's moment is 18.00 μB, against 24.00 without the defect. The relaxation and the second sampling of k took 403 min of wall time on 16 CPU cores.

Its atoms are O 1 to 72, As 73 to 85, Eu 86 to 88 and W 89 to 100. These are the relaxed atoms nearest to the defect, and any others that moved far, with the moments that VASP found in their spheres.

| Atom | From the defect (Å) | Offset x, y, z (Å) | Moved (Å) | Moment (μB) |
|---|---|---|---|---|
| As85 (the defect's) | 0.00 | 0.00 0.00 0.00 | 0.74 | 0.00 |
| O53 | 1.84 | 1.23 −1.12 −0.78 | 0.14 | 0.00 |
| O12 | 1.91 | 1.35 1.23 0.55 | 0.28 | 0.00 |
| O47 | 1.93 | 0.15 −1.09 1.58 | 0.19 | 0.00 |
| O63 | 2.41 | −1.41 −0.96 −1.71 | 0.12 | 0.00 |
| O33 | 2.47 | 0.13 1.41 −2.03 | 0.11 | 0.00 |
| O10 | 3.12 | −1.77 1.26 2.25 | 0.23 | 0.00 |
| O44 | 3.21 | −2.66 1.72 −0.49 | 0.27 | 0.00 |
| O43 | 3.22 | −2.69 −1.61 0.70 | 0.34 | 0.00 |
| As79 | 3.53 | −0.05 −1.51 3.19 | 0.13 | 0.00 |
| O19 | 3.54 | 2.95 0.56 −1.87 | 0.11 | 0.00 |
| W100 | 3.56 | 2.83 −1.36 −1.68 | 0.12 | 0.00 |
| W90 | 3.57 | 2.64 1.60 1.80 | 0.13 | 0.00 |
| O5 | 3.58 | 2.82 −0.24 2.20 | 0.15 | 0.00 |

VASP's levels round the last filled one were these, in eV.

```
 spin component 1
 k-point     1 :       0.2300    0.3120   -0.2080
  band No.  band energies     occupation
    314       0.3707      1.00000
    315       0.4137      1.00000
    316       0.4562      1.00000
    317       0.4950      1.00000
    318       0.6355      1.00000
    319       0.9318      1.00000
    320       3.7595      0.00000
    321       3.8463      0.00000
    322       3.9207      0.00000
    323       4.0022      0.00000
    324       4.0238      0.00000
    325       4.0670      0.00000
 spin component 2
 k-point     1 :       0.2300    0.3120   -0.2080
  band No.  band energies     occupation
    296       0.3621      1.00000
    297       0.4065      1.00000
    298       0.4473      1.00000
    299       0.4858      1.00000
    300       0.6333      1.00000
    301       0.9313      1.00000
    302       3.7607      0.00000
    303       3.8533      0.00000
    304       3.9300      0.00000
    305       4.0257      0.00000
    306       4.0726      0.00000
    307       4.1943      0.00000
```

The mean potential at the atoms differs from the perfect cell's so that +0.044 eV is added to each, and the perfect cell's highest filled level, 0.497 eV, is taken away. The shares are from VASP's projections on the atoms.

| Spin | Band | Level (eV) | Filling | Atoms spanned | Largest shares |
|---|---|---|---|---|---|
| up | 318 | 0.18 | 1.00 | 3.1 | O63 55%, O55 6%, O72 4% |
| up | 319 | 0.48 | 1.00 | 3.8 | O63 50%, As85 9%, O72 4% |
| up | 320 | 3.31 | 0.00 | 4.9 | W90 34%, W100 29%, W92 4% |
| down | 300 | 0.18 | 1.00 | 3.1 | O63 56%, O55 6%, O72 4% |
| down | 301 | 0.48 | 1.00 | 3.8 | O63 50%, As85 9%, O72 4% |
| down | 302 | 3.31 | 0.00 | 4.8 | W90 34%, W100 29%, W92 4% |

E_defect − E_perfect = −1523.8496 − (−1555.8197) = 31.970 eV.

With the second sampling of k the same atoms gave this.

```
   1 F= -.15241359E+04 E0= -.15241359E+04  d E =-.159766E-40  mag=    18.0000
```

There the difference is −1524.1359 − (−1556.1450) = 32.009 eV. The error bar is √(0.039² + 0.022²), which is rounded to 0.05 eV.

Against the pure elements, with E_F = 0, E_f = 31.970 + (−38.357) − (−14.596) = 8.21 ± 0.05 eV. It becomes 8.21 + (−10.32) − (−4.51) = 2.40 eV when O-rich and 8.21 + (−8.48) − (−1.46) = 1.18 eV when O-poor. The first start shown for this charge has a formation energy lower by 0.336 eV, and that one counts.

##### Charge −1, from the atoms of charge 0

VASP printed this energy after each step of the relaxation, in eV, and then these last iterations.

```
   1 F= -.15205056E+04 E0= -.15205051E+04  d E =-.837434E-03  mag=    19.0000
   1 F= -.15202238E+04 E0= -.15202238E+04  d E =-.152022E+04  mag=    19.0000
   2 F= -.15206720E+04 E0= -.15206720E+04  d E =-.152067E+04  mag=    19.0000
   3 F= -.15205841E+04 E0= -.15205841E+04  d E =-.152058E+04  mag=    19.0000
   4 F= -.15207324E+04 E0= -.15207323E+04  d E =-.152073E+04  mag=    19.0000
   5 F= -.15206235E+04 E0= -.15206235E+04  d E =-.152062E+04  mag=    19.0000
   6 F= -.15207751E+04 E0= -.15207751E+04  d E =-.152078E+04  mag=    19.0000
   7 F= -.15207715E+04 E0= -.15207715E+04  d E =-.152077E+04  mag=    19.0000
   8 F= -.15207839E+04 E0= -.15207839E+04  d E =-.152078E+04  mag=    19.0000
   9 F= -.15207866E+04 E0= -.15207866E+04  d E =-.152079E+04  mag=    19.0000
  10 F= -.15207654E+04 E0= -.15207654E+04  d E =-.152077E+04  mag=    19.0000
  11 F= -.15208145E+04 E0= -.15208145E+04  d E =-.152081E+04  mag=    19.0000
  12 F= -.15207612E+04 E0= -.15207612E+04  d E =-.152076E+04  mag=    19.0000
  13 F= -.15208222E+04 E0= -.15208222E+04  d E =-.152082E+04  mag=    19.0000
  14 F= -.15207723E+04 E0= -.15207723E+04  d E =-.152077E+04  mag=    19.0000
  15 F= -.15208123E+04 E0= -.15208123E+04  d E =-.152081E+04  mag=    19.0000
  16 F= -.15207929E+04 E0= -.15207929E+04  d E =-.152079E+04  mag=    19.0000
  17 F= -.15207586E+04 E0= -.15207586E+04  d E =-.152076E+04  mag=    19.0000
  18 F= -.15208015E+04 E0= -.15208015E+04  d E =-.152080E+04  mag=    19.0000
  19 F= -.15207938E+04 E0= -.15207938E+04  d E =-.152079E+04  mag=    19.0000
  20 F= -.15208024E+04 E0= -.15208024E+04  d E =-.152080E+04  mag=    19.0000
   1 F= -.15208124E+04 E0= -.15208124E+04  d E =-.148139E-42  mag=    19.0000

       N       E                     dE             d eps       ncg     rms          rms(c)
DAV:   1    -0.152081224758E+04   -0.15208E+04   -0.41778E-03   956   0.427E-01    0.204E-01
DAV:   2    -0.152081232241E+04   -0.74827E-04   -0.72539E-04   768   0.263E-01    0.214E-01
DAV:   3    -0.152081237173E+04   -0.49318E-04   -0.49097E-04   712   0.206E-01
   1 F= -.15208124E+04 E0= -.15208124E+04  d E =-.148139E-42  mag=    19.0000

  free  energy   TOTEN  =     -1520.81237173 eV
  energy  without entropy=    -1520.81237173  energy(sigma->0) =    -1520.81237173
```

It has 3 electrons more than the nominal charges would give. It started from an earlier relaxed structure of charge 0, whose atoms had ended in other places. In 22 steps F fell by 0.31 eV, E0 ended at −1520.8124 eV, and the largest force ended at 0.476 eV/Å. The cell's moment is 19.00 μB, against 24.00 without the defect. The relaxation and the second sampling of k took 200 min of wall time on 16 CPU cores.

Its atoms are O 1 to 72, As 73 to 85, Eu 86 to 88 and W 89 to 100. These are the relaxed atoms nearest to the defect, and any others that moved far, with the moments that VASP found in their spheres.

| Atom | From the defect (Å) | Offset x, y, z (Å) | Moved (Å) | Moment (μB) |
|---|---|---|---|---|
| As85 (the defect's) | 0.00 | 0.00 0.00 0.00 | 0.83 | 0.01 |
| O43 | 1.77 | −1.22 −1.11 0.64 | 0.13 | 0.01 |
| O44 | 1.94 | −1.24 1.35 −0.64 | 0.19 | 0.00 |
| O63 | 1.94 | −0.09 −0.90 −1.72 | 0.12 | 0.00 |
| O47 | 2.34 | 1.50 −0.92 1.55 | 0.16 | 0.00 |
| O10 | 2.60 | −0.37 1.40 2.16 | 0.27 | 0.00 |
| O33 | 2.96 | 1.58 1.41 −2.07 | 0.07 | 0.00 |
| O53 | 3.19 | 2.74 −1.39 −0.85 | 0.19 | 0.00 |
| As84 | 3.23 | −1.52 −1.32 −2.53 | 0.09 | 0.00 |
| O39 | 3.40 | −2.88 0.56 1.71 | 0.13 | 0.03 |
| O12 | 3.44 | 2.94 1.75 0.42 | 0.28 | 0.00 |
| W96 | 3.55 | −2.79 −1.39 1.71 | 0.22 | 0.48 |
| O58 | 3.56 | −2.66 −0.07 −2.37 | 0.10 | 0.00 |
| W100 | 3.61 | −2.54 1.83 −1.80 | 0.09 | 0.01 |
| As80 | 3.75 | −2.02 1.67 2.68 | 0.30 | 0.00 |

VASP's levels round the last filled one were these, in eV.

```
 spin component 1
 k-point     1 :       0.2300    0.3120   -0.2080
  band No.  band energies     occupation
    315       0.4411      1.00000
    316       0.5005      1.00000
    317       0.5726      1.00000
    318       0.8027      1.00000
    319       0.9507      1.00000
    320       3.2080      1.00000
    321       3.6587      0.00000
    322       3.9681      0.00000
    323       4.0190      0.00000
    324       4.0497      0.00000
    325       4.0955      0.00000
    326       4.1788      0.00000
 spin component 2
 k-point     1 :       0.2300    0.3120   -0.2080
  band No.  band energies     occupation
    296       0.4144      1.00000
    297       0.4368      1.00000
    298       0.4936      1.00000
    299       0.5783      1.00000
    300       0.7950      1.00000
    301       0.9620      1.00000
    302       3.6661      0.00000
    303       3.9791      0.00000
    304       4.0756      0.00000
    305       4.1456      0.00000
    306       4.2385      0.00000
    307       4.2918      0.00000
```

The mean potential at the atoms differs from the perfect cell's so that +0.014 eV is added to each, and the perfect cell's highest filled level, 0.497 eV, is taken away. The shares are from VASP's projections on the atoms.

| Spin | Band | Level (eV) | Filling | Atoms spanned | Largest shares |
|---|---|---|---|---|---|
| up | 318 | 0.32 | 1.00 | 5.3 | O7 31%, O12 28%, O11 6% |
| up | 319 | 0.47 | 1.00 | 7.1 | O47 30%, As85 19%, O44 6% |
| up | 320 | 2.73 | 1.00 | 3.5 | W96 41%, W95 34%, O39 4% |
| up | 321 | 3.18 | 0.00 | 5.3 | W98 40%, W99 11%, W92 11% |
| down | 300 | 0.31 | 1.00 | 5.2 | O7 31%, O12 28%, O11 6% |
| down | 301 | 0.48 | 1.00 | 6.8 | O47 31%, As85 20%, O44 6% |
| down | 302 | 3.18 | 0.00 | 5.2 | W98 40%, W99 11%, W92 11% |

VASP's potentials at the atoms were these, in eV.

```
       1 -77.1446       2 -76.8834       3 -77.0308       4 -77.1415       5 -77.0729
       6 -76.9620       7 -76.2233       8 -76.8302       9 -76.0818      10 -76.5218
      11 -75.8628      12 -76.0004      13 -76.7935      14 -77.2600      15 -76.5797
      16 -76.9553      17 -77.0167      18 -76.3644      19 -77.4752      20 -77.3396
      21 -77.6226      22 -77.2940      23 -77.5175      24 -77.3208      25 -76.8106
      26 -76.8732      27 -76.1810      28 -76.9884      29 -76.1759      30 -76.6660
      31 -77.0686      32 -77.4749      33 -76.8416      34 -77.1181      35 -76.8113
      36 -76.8852      37 -76.9869      38 -76.9298      39 -76.9520      40 -77.1465
      41 -77.1110      42 -77.0793      43 -76.6577      44 -77.0441      45 -76.0543
      46 -76.8319      47 -75.6835      48 -76.8161      49 -77.3809      50 -77.2565
      51 -76.8421      52 -77.2571      53 -77.0235      54 -76.6544      55 -77.4085
      56 -77.5636      57 -77.7157      58 -77.2402      59 -77.6059      60 -77.2731
      61 -76.9589      62 -76.5449      63 -77.0735      64 -77.1606      65 -76.3667
      66 -76.7781      67 -77.2178      68 -77.6469      69 -77.2038      70 -77.4339
      71 -76.8337      72 -77.0495      73 -58.4086      74 -58.9164      75 -58.4892
      76 -58.7790      77 -59.3125      78 -58.7762      79 -58.4093      80 -58.9566
      81 -58.5325      82 -58.9040      83 -59.4186      84 -59.0134      85 -57.7786
      86 -49.3971      87 -49.5587      88 -49.5469      89 -50.9495      90 -50.3389
      91 -50.9704      92 -50.9613      93 -51.0971      94 -51.1312      95 -50.6232
      96 -50.6138      97 -51.0688      98 -51.4087      99 -51.1859     100 -51.0868
```

The point-charge model gives +0.118 eV for the images. Beyond 3.71 Å the 85 far atoms' potentials differ from the model's by −0.033 V, with a scatter of 0.217 V. So E_corr = 0.118 − (−1)(−0.033) = +0.085 eV.

E_defect − E_perfect = −1520.8124 − (−1555.8197) = 35.007 eV.

With the second sampling of k the same atoms gave this.

```
   1 F= -.15210514E+04 E0= -.15210514E+04  d E =-.541784E-26  mag=    19.0000
```

There the difference is −1521.0514 − (−1556.1450) = 35.094 eV. The error bar is √(0.086² + 0.217² + 0.016²), which is rounded to 0.24 eV.

Against the pure elements, with E_F = 0, E_f = 35.007 + (0.085) + (−38.357) − (−14.596) + (−1)(0.546) = 10.79 ± 0.24 eV. It becomes 10.79 + (−10.32) − (−4.51) = 4.98 eV when O-rich and 10.79 + (−8.48) − (−1.46) = 3.76 eV when O-poor.

##### Charge −1, another start

VASP printed this energy after each step of the relaxation, in eV, and then these last iterations.

```
   1 F= -.15151125E+04 E0= -.15151125E+04  d E =-.875077E-12  mag=    19.0000
   1 F= -.15171991E+04 E0= -.15171985E+04  d E =-.151720E+04  mag=    19.0000
   2 F= -.15150482E+04 E0= -.15150455E+04  d E =-.151505E+04  mag=    19.0000
   3 F= -.15186765E+04 E0= -.15186761E+04  d E =-.151868E+04  mag=    19.0000
   4 F= -.15184237E+04 E0= -.15184235E+04  d E =-.151842E+04  mag=    19.0000
   5 F= -.15191571E+04 E0= -.15191565E+04  d E =-.151916E+04  mag=    19.0000
   6 F= -.15189718E+04 E0= -.15189716E+04  d E =-.151897E+04  mag=    19.0000
   7 F= -.15193849E+04 E0= -.15193843E+04  d E =-.151938E+04  mag=    19.0000
   8 F= -.15192244E+04 E0= -.15192220E+04  d E =-.151922E+04  mag=    19.0000
   9 F= -.15195193E+04 E0= -.15195164E+04  d E =-.151952E+04  mag=    19.0000
  10 F= -.15196010E+04 E0= -.15195986E+04  d E =-.151960E+04  mag=    19.0000
  11 F= -.15196525E+04 E0= -.15196490E+04  d E =-.151965E+04  mag=    19.0000
  12 F= -.15198801E+04 E0= -.15198801E+04  d E =-.151988E+04  mag=    19.0000
  13 F= -.15197961E+04 E0= -.15197961E+04  d E =-.151980E+04  mag=    19.0000
  14 F= -.15200108E+04 E0= -.15200108E+04  d E =-.152001E+04  mag=    19.0000
  15 F= -.15201140E+04 E0= -.15201140E+04  d E =-.152011E+04  mag=    19.0000
  16 F= -.15201101E+04 E0= -.15201101E+04  d E =-.152011E+04  mag=    19.0000
  17 F= -.15200583E+04 E0= -.15200583E+04  d E =-.152006E+04  mag=    19.0000
  18 F= -.15201637E+04 E0= -.15201637E+04  d E =-.152016E+04  mag=    19.0000
  19 F= -.15201308E+04 E0= -.15201308E+04  d E =-.152013E+04  mag=    19.0000
  20 F= -.15202346E+04 E0= -.15202346E+04  d E =-.152023E+04  mag=    19.0000
  21 F= -.15202027E+04 E0= -.15202027E+04  d E =-.152020E+04  mag=    19.0000
  22 F= -.15202542E+04 E0= -.15202542E+04  d E =-.152025E+04  mag=    19.0000
  23 F= -.15202557E+04 E0= -.15202557E+04  d E =-.152026E+04  mag=    19.0000
  24 F= -.15202530E+04 E0= -.15202530E+04  d E =-.152025E+04  mag=    19.0000
  25 F= -.15202836E+04 E0= -.15202836E+04  d E =-.152028E+04  mag=    19.0000
  26 F= -.15202315E+04 E0= -.15202315E+04  d E =-.152023E+04  mag=    19.0000
  27 F= -.15202955E+04 E0= -.15202955E+04  d E =-.152030E+04  mag=    19.0000
  28 F= -.15202923E+04 E0= -.15202923E+04  d E =-.152029E+04  mag=    19.0000
  29 F= -.15202414E+04 E0= -.15202414E+04  d E =-.152024E+04  mag=    19.0000
  30 F= -.15203165E+04 E0= -.15203165E+04  d E =-.152032E+04  mag=    19.0000
  31 F= -.15202928E+04 E0= -.15202928E+04  d E =-.152029E+04  mag=    19.0000
  32 F= -.15203298E+04 E0= -.15203298E+04  d E =-.152033E+04  mag=    19.0000
  33 F= -.15202576E+04 E0= -.15202576E+04  d E =-.152026E+04  mag=    19.0000
  34 F= -.15203347E+04 E0= -.15203347E+04  d E =-.152033E+04  mag=    19.0000
  35 F= -.15203070E+04 E0= -.15203070E+04  d E =-.152031E+04  mag=    19.0000
  36 F= -.15203335E+04 E0= -.15203335E+04  d E =-.152033E+04  mag=    19.0000
  37 F= -.15202949E+04 E0= -.15202949E+04  d E =-.152029E+04  mag=    19.0000
  38 F= -.15203328E+04 E0= -.15203328E+04  d E =-.152033E+04  mag=    19.0000
  39 F= -.15202716E+04 E0= -.15202716E+04  d E =-.152027E+04  mag=    19.0000
   1 F= -.15203421E+04 E0= -.15203421E+04  d E =-.643780E-12  mag=    19.0000
   1 F= -.15202711E+04 E0= -.15202711E+04  d E =-.105330E-15  mag=    19.0000
   1 F= -.15203419E+04 E0= -.15203419E+04  d E =-.142836E-17  mag=    19.0000
   1 F= -.15203404E+04 E0= -.15203404E+04  d E =-.720263E-54  mag=    19.0000
   1 F= -.15203448E+04 E0= -.15203448E+04  d E =-.190967E-17  mag=    19.0000
   1 F= -.15203411E+04 E0= -.15203411E+04  d E =-.223776E-57  mag=    19.0000
   1 F= -.15203419E+04 E0= -.15203419E+04  d E =-.108526E-53  mag=    19.0000
   1 F= -.15203307E+04 E0= -.15203307E+04  d E =-.364544E-56  mag=    19.0000

       N       E                     dE             d eps       ncg     rms          rms(c)
DAV:   1    -0.152033057593E+04   -0.15203E+04   -0.26795E-03   824   0.461E-01    0.297E-01
DAV:   2    -0.152033063474E+04   -0.58811E-04   -0.62589E-04   816   0.176E-01    0.207E-01
DAV:   3    -0.152033067378E+04   -0.39042E-04   -0.39530E-04   808   0.228E-01
   1 F= -.15203307E+04 E0= -.15203307E+04  d E =-.364544E-56  mag=    19.0000

  free  energy   TOTEN  =     -1520.33067378 eV
  energy  without entropy=    -1520.33067378  energy(sigma->0) =    -1520.33067378
```

It has 3 electrons more than the nominal charges would give. It started from the perfect crystal's positions, with the bonds round one or two ions bent to hold the extra charge, slightly shaken. In 48 steps F fell by 5.22 eV, E0 ended at −1520.3307 eV, and the largest force ended at 0.272 eV/Å. The cell's moment is 19.00 μB, against 24.00 without the defect. The relaxation and the second sampling of k took 257 min of wall time on 16 CPU cores.

Its atoms are O 1 to 72, As 73 to 85, Eu 86 to 88 and W 89 to 100. These are the relaxed atoms nearest to the defect, and any others that moved far, with the moments that VASP found in their spheres.

| Atom | From the defect (Å) | Offset x, y, z (Å) | Moved (Å) | Moment (μB) |
|---|---|---|---|---|
| As85 (the defect's) | 0.00 | 0.00 0.00 0.00 | 0.74 | 0.02 |
| O53 | 1.75 | 1.29 −1.07 −0.51 | 0.34 | 0.01 |
| O63 | 1.94 | −1.17 −0.93 −1.24 | 0.12 | 0.01 |
| O33 | 2.09 | 0.24 1.40 −1.54 | 0.06 | 0.00 |
| O47 | 2.33 | 0.29 −1.09 2.04 | 0.22 | 0.00 |
| O12 | 2.45 | 1.63 1.53 1.00 | 0.15 | 0.00 |
| O44 | 3.06 | −2.46 1.81 0.05 | 0.31 | −0.05 |
| O43 | 3.14 | −2.50 −1.52 1.14 | 0.32 | 0.00 |
| O19 | 3.37 | 3.03 0.71 −1.30 | 0.25 | 0.03 |
| O10 | 3.46 | −1.57 1.36 2.76 | 0.25 | 0.00 |
| As84 | 3.51 | −2.69 −1.21 −1.90 | 0.10 | 0.01 |
| W100 | 3.55 | 3.10 −1.25 −1.18 | 0.17 | 0.78 |
| W92 | 3.74 | 0.00 1.90 −3.21 | 0.06 | 0.06 |
| O60 | 3.78 | −0.27 0.02 −3.77 | 0.09 | 0.00 |

VASP's levels round the last filled one were these, in eV.

```
 spin component 1
 k-point     1 :       0.2300    0.3120   -0.2080
  band No.  band energies     occupation
    315       0.4388      1.00000
    316       0.4648      1.00000
    317       0.6125      1.00000
    318       0.6339      1.00000
    319       0.8265      1.00000
    320       3.2382      1.00000
    321       3.7034      0.00000
    322       3.8666      0.00000
    323       3.9009      0.00000
    324       4.0653      0.00000
    325       4.0800      0.00000
    326       4.1111      0.00000
 spin component 2
 k-point     1 :       0.2300    0.3120   -0.2080
  band No.  band energies     occupation
    296       0.3937      1.00000
    297       0.4349      1.00000
    298       0.4603      1.00000
    299       0.6090      1.00000
    300       0.6279      1.00000
    301       0.8445      1.00000
    302       3.7324      0.00000
    303       3.9339      0.00000
    304       4.0778      0.00000
    305       4.1146      0.00000
    306       4.2737      0.00000
    307       4.2916      0.00000
```

The mean potential at the atoms differs from the perfect cell's so that +0.010 eV is added to each, and the perfect cell's highest filled level, 0.497 eV, is taken away. The shares are from VASP's projections on the atoms.

| Spin | Band | Level (eV) | Filling | Atoms spanned | Largest shares |
|---|---|---|---|---|---|
| up | 317 | 0.13 | 1.00 | 12.7 | O47 15%, O43 14%, O48 12% |
| up | 318 | 0.15 | 1.00 | 13.3 | O7 14%, O12 13%, O47 10% |
| up | 319 | 0.34 | 1.00 | 8.5 | O47 26%, As85 16%, O63 12% |
| up | 320 | 2.75 | 1.00 | 2.1 | W100 68%, W92 5%, O53 5% |
| up | 321 | 3.22 | 0.00 | 6.4 | W98 27%, W92 27%, W93 5% |
| down | 299 | 0.12 | 1.00 | 12.3 | O47 17%, O43 14%, O48 12% |
| down | 300 | 0.14 | 1.00 | 12.9 | O7 14%, O12 13%, O47 11% |
| down | 301 | 0.36 | 1.00 | 8.6 | O47 25%, As85 16%, O63 12% |
| down | 302 | 3.25 | 0.00 | 5.4 | W98 36%, W92 22%, W99 6% |

VASP's potentials at the atoms were these, in eV.

```
       1 -77.1418       2 -76.8845       3 -77.1849       4 -77.1868       5 -77.2238
       6 -77.2145       7 -76.4577       8 -76.7029       9 -76.1144      10 -76.3738
      11 -76.0233      12 -76.4143      13 -76.8923      14 -77.1853      15 -76.3804
      16 -76.9104      17 -76.8558      18 -76.5653      19 -76.8385      20 -77.4692
      21 -77.6021      22 -77.1374      23 -77.4203      24 -77.3208      25 -76.8854
      26 -76.8305      27 -76.1175      28 -77.0726      29 -76.2356      30 -76.6839
      31 -76.9363      32 -77.9108      33 -77.2564      34 -77.3548      35 -76.8587
      36 -76.9154      37 -77.0687      38 -77.0349      39 -77.0424      40 -77.1342
      41 -77.2381      42 -77.0500      43 -76.3758      44 -76.8140      45 -76.0577
      46 -76.9549      47 -75.8221      48 -76.3301      49 -77.3222      50 -77.3737
      51 -76.8488      52 -77.0860      53 -76.7372      54 -76.7042      55 -77.3223
      56 -77.5292      57 -77.5605      58 -76.9147      59 -77.5208      60 -77.3159
      61 -76.7502      62 -76.6587      63 -76.7842      64 -77.1529      65 -76.3675
      66 -76.6022      67 -77.7386      68 -77.5895      69 -77.1435      70 -77.3340
      71 -76.7170      72 -76.8056      73 -58.5465      74 -59.0964      75 -58.5870
      76 -58.8057      77 -59.5126      78 -58.5271      79 -58.5272      80 -58.9945
      81 -58.5755      82 -59.0036      83 -59.3574      84 -58.8212      85 -58.0095
      86 -49.4399      87 -49.7361      88 -49.4972      89 -50.8830      90 -50.6826
      91 -51.0459      92 -51.3593      93 -51.0858      94 -50.9893      95 -51.0772
      96 -50.5677      97 -51.0269      98 -51.3355      99 -51.0262     100 -49.9456
```

The point-charge model gives +0.118 eV for the images. Beyond 3.71 Å the 88 far atoms' potentials differ from the model's by −0.021 V, with a scatter of 0.199 V. So E_corr = 0.118 − (−1)(−0.021) = +0.097 eV.

E_defect − E_perfect = −1520.3307 − (−1555.8197) = 35.489 eV.

With the second sampling of k the same atoms gave this.

```
   1 F= -.15206058E+04 E0= -.15206058E+04  d E =-.997640E-13  mag=    19.0000
```

There the difference is −1520.6058 − (−1556.1450) = 35.539 eV. The error bar is √(0.050² + 0.199² + 0.020²), which is rounded to 0.21 eV.

Against the pure elements, with E_F = 0, E_f = 35.489 + (0.097) + (−38.357) − (−14.596) + (−1)(0.546) = 11.28 ± 0.21 eV. It becomes 11.28 + (−10.32) − (−4.51) = 5.47 eV when O-rich and 11.28 + (−8.48) − (−1.46) = 4.25 eV when O-poor. The first start shown for this charge has a formation energy lower by 0.493 eV, and that one counts.

##### Its transition levels

Its lowest states cross where E_F = (7.48 − (7.45))/1 = 0.03 eV, from +2 to +1, E_F = (7.87 − (7.48))/1 = 0.39 eV, from +1 to 0 and E_F = (10.79 − (7.87))/1 = 2.91 eV, from 0 to −1.

#### The As-on-W antisite, on site W1

##### Charge +1

VASP printed this energy after each step of the relaxation, in eV, and then these last iterations.

```
   1 F= -.15047234E+04 E0= -.15047214E+04  d E =-.400512E-02  mag=    -4.0000
   1 F= -.15048116E+04 E0= -.15048114E+04  d E =-.150481E+04  mag=    -4.0000
   2 F= -.15047331E+04 E0= -.15047327E+04  d E =-.150473E+04  mag=    -4.0000
   3 F= -.15055320E+04 E0= -.15055320E+04  d E =-.150553E+04  mag=    -4.0000
   4 F= -.15052684E+04 E0= -.15052684E+04  d E =-.150527E+04  mag=    -4.0000
   5 F= -.15057011E+04 E0= -.15057011E+04  d E =-.150570E+04  mag=    -4.0000
   6 F= -.15054200E+04 E0= -.15054200E+04  d E =-.150542E+04  mag=    -4.0000
   7 F= -.15057269E+04 E0= -.15057269E+04  d E =-.150573E+04  mag=    -4.0000
   8 F= -.15055697E+04 E0= -.15055697E+04  d E =-.150557E+04  mag=    -4.0000
   9 F= -.15057508E+04 E0= -.15057508E+04  d E =-.150575E+04  mag=    -4.0000
  10 F= -.15056710E+04 E0= -.15056710E+04  d E =-.150567E+04  mag=    -4.0000
  11 F= -.15057739E+04 E0= -.15057739E+04  d E =-.150577E+04  mag=    -4.0000
  12 F= -.15057407E+04 E0= -.15057407E+04  d E =-.150574E+04  mag=    -4.0000
  13 F= -.15058112E+04 E0= -.15058112E+04  d E =-.150581E+04  mag=    -4.0000
  14 F= -.15057582E+04 E0= -.15057582E+04  d E =-.150576E+04  mag=    -4.0000
  15 F= -.15058270E+04 E0= -.15058270E+04  d E =-.150583E+04  mag=    -4.0000
  16 F= -.15057843E+04 E0= -.15057843E+04  d E =-.150578E+04  mag=    -4.0000
  17 F= -.15058342E+04 E0= -.15058342E+04  d E =-.150583E+04  mag=    -4.0000
  18 F= -.15057697E+04 E0= -.15057697E+04  d E =-.150577E+04  mag=    -4.0000
  19 F= -.15058323E+04 E0= -.15058323E+04  d E =-.150583E+04  mag=    -4.0000
  20 F= -.15058177E+04 E0= -.15058177E+04  d E =-.150582E+04  mag=    -4.0000
  21 F= -.15057849E+04 E0= -.15057849E+04  d E =-.150578E+04  mag=    -4.0000
  22 F= -.15058285E+04 E0= -.15058285E+04  d E =-.150583E+04  mag=    -4.0000
  23 F= -.15058001E+04 E0= -.15058001E+04  d E =-.150580E+04  mag=    -4.0000
  24 F= -.15058379E+04 E0= -.15058379E+04  d E =-.150584E+04  mag=    -4.0000
   1 F= -.15058455E+04 E0= -.15058455E+04  d E =-.171544E-15  mag=    -4.0000
   1 F= -.15057549E+04 E0= -.15057549E+04  d E =-.788262E-16  mag=    -4.0000
   1 F= -.15058297E+04 E0= -.15058297E+04  d E =-.763631E-12  mag=    -4.0000
   1 F= -.15058140E+04 E0= -.15058140E+04  d E =-.358028E-15  mag=    -4.0000
   1 F= -.15058364E+04 E0= -.15058364E+04  d E =-.354078E-11  mag=    -4.0000
   1 F= -.15058057E+04 E0= -.15058057E+04  d E =-.781809E-12  mag=    -4.0000
   1 F= -.15058443E+04 E0= -.15058443E+04  d E =-.598343E-64  mag=    -4.0000
   1 F= -.15058400E+04 E0= -.15058400E+04  d E =-.144064E-16  mag=    -4.0000
   1 F= -.15135643E+04 E0= -.15135643E+04  d E =-.763402E-51  mag=    26.0000
   1 F= -.15134042E+04 E0= -.15134042E+04  d E =-.151340E+04  mag=    26.0000
   2 F= -.15135685E+04 E0= -.15135685E+04  d E =-.151357E+04  mag=    26.0000
   3 F= -.15134913E+04 E0= -.15134913E+04  d E =-.151349E+04  mag=    26.0000
   4 F= -.15135542E+04 E0= -.15135542E+04  d E =-.151355E+04  mag=    26.0000
   5 F= -.15135235E+04 E0= -.15135235E+04  d E =-.151352E+04  mag=    26.0000
   6 F= -.15135673E+04 E0= -.15135673E+04  d E =-.151357E+04  mag=    26.0000
   7 F= -.15135164E+04 E0= -.15135164E+04  d E =-.151352E+04  mag=    26.0000
   8 F= -.15135616E+04 E0= -.15135616E+04  d E =-.151356E+04  mag=    26.0000
   9 F= -.15135503E+04 E0= -.15135503E+04  d E =-.151355E+04  mag=    26.0000
  10 F= -.15135022E+04 E0= -.15135022E+04  d E =-.151350E+04  mag=    26.0000
  11 F= -.15135572E+04 E0= -.15135572E+04  d E =-.151356E+04  mag=    26.0000
  12 F= -.15135279E+04 E0= -.15135279E+04  d E =-.151353E+04  mag=    26.0000
   1 F= -.15135726E+04 E0= -.15135726E+04  d E =-.187309E-15  mag=    26.0000

       N       E                     dE             d eps       ncg     rms          rms(c)
DAV:   1    -0.151357252617E+04   -0.15136E+04   -0.56398E-03   952   0.500E-01    0.467E-01
DAV:   2    -0.151357259220E+04   -0.66031E-04   -0.67201E-04   752   0.170E-01    0.407E-01
DAV:   3    -0.151357263329E+04   -0.41086E-04   -0.41646E-04   728   0.242E-01
   1 F= -.15135726E+04 E0= -.15135726E+04  d E =-.187309E-15  mag=    26.0000

  free  energy   TOTEN  =     -1513.57263329 eV
  energy  without entropy=    -1513.57263329  energy(sigma->0) =    -1513.57263329
```

It has 2 holes more than the nominal charges would give. It started from the perfect crystal's positions, with the bonds round one or two ions bent to hold the extra charge, slightly shaken. In 47 steps F fell by 8.85 eV, E0 ended at −1513.5726 eV, and the largest force ended at 0.293 eV/Å. The cell's moment is 26.00 μB, against 24.00 without the defect. The last 14 of those steps, a run of their own, and the second sampling of k took 175 min of wall time on 16 CPU cores.

Its atoms are O 1 to 72, As 73 to 85, Eu 86 to 89 and W 90 to 100. These are the relaxed atoms nearest to the defect, and any others that moved far, with the moments that VASP found in their spheres.

| Atom | From the defect (Å) | Offset x, y, z (Å) | Moved (Å) | Moment (μB) |
|---|---|---|---|---|
| As85 (the defect's) | 0.00 | 0.00 0.00 0.00 | 0.37 | −0.03 |
| O52 | 1.76 | 1.60 −0.02 −0.75 | 0.36 | 0.40 |
| O51 | 1.78 | 0.49 0.49 1.64 | 0.35 | 0.74 |
| O46 | 1.83 | −0.96 −0.35 −1.52 | 0.15 | 0.00 |
| O6 | 1.84 | 0.11 −1.74 0.58 | 0.13 | 0.03 |
| O38 | 1.86 | −0.28 1.82 −0.21 | 0.11 | 0.11 |
| O50 | 2.04 | −1.95 0.02 0.62 | 0.07 | −0.01 |
| As74 | 2.85 | −2.68 −0.10 −0.96 | 0.27 | 0.00 |
| As73 | 3.16 | 0.75 −3.05 −0.37 | 0.09 | 0.00 |
| As79 | 3.32 | 0.74 3.22 −0.36 | 0.08 | 0.00 |
| O11 | 3.43 | 0.86 −2.68 −1.96 | 0.05 | −0.01 |
| O48 | 3.59 | 1.99 −0.09 −2.98 | 0.16 | 0.42 |
| O49 | 3.69 | 2.20 2.92 0.42 | 0.07 | 0.00 |
| O18 | 3.71 | −2.33 −2.88 −0.18 | 0.06 | 0.00 |

These pairs are much closer than any of their kind in the perfect crystal: As–As at 2.85 Å.

VASP's levels round the last filled one were these, in eV.

```
 spin component 1
 k-point     1 :       0.2300    0.3120   -0.2080
  band No.  band energies     occupation
    323       0.3583      1.00000
    324       0.3939      1.00000
    325       0.4132      1.00000
    326       0.4394      1.00000
    327       0.4635      1.00000
    328       0.5729      1.00000
    329       3.8136      0.00000
    330       3.9084      0.00000
    331       3.9933      0.00000
    332       4.0386      0.00000
    333       4.0906      0.00000
    334       4.1442      0.00000
 spin component 2
 k-point     1 :       0.2300    0.3120   -0.2080
  band No.  band energies     occupation
    297       0.3532      1.00000
    298       0.3773      1.00000
    299       0.4100      1.00000
    300       0.4309      1.00000
    301       0.4580      1.00000
    302       0.5633      1.00000
    303       1.4649      0.00000
    304       1.7610      0.00000
    305       3.8470      0.00000
    306       4.0044      0.00000
    307       4.0717      0.00000
    308       4.1809      0.00000
```

The mean potential at the atoms differs from the perfect cell's so that +0.047 eV is added to each, and the perfect cell's highest filled level, 0.497 eV, is taken away. The shares are from VASP's projections on the atoms.

| Spin | Band | Level (eV) | Filling | Atoms spanned | Largest shares |
|---|---|---|---|---|---|
| up | 328 | 0.12 | 1.00 | 9.1 | O25 21%, O30 19%, O9 11% |
| up | 329 | 3.36 | 0.00 | 4.5 | W90 45%, W91 7%, O16 5% |
| down | 302 | 0.11 | 1.00 | 9.4 | O25 21%, O30 18%, O9 11% |
| down | 303 | 1.02 | 0.00 | 3.1 | O52 41%, O48 38%, O51 6% |
| down | 304 | 1.31 | 0.00 | 1.7 | O51 74%, O38 13% |

VASP's potentials at the atoms were these, in eV.

```
       1 -77.1183       2 -77.2129       3 -77.4628       4 -77.3122       5 -77.5875
       6 -77.5471       7 -76.7744       8 -76.5186       9 -76.0613      10 -77.0994
      11 -76.2541      12 -76.6025      13 -77.8184      14 -77.5287      15 -76.9581
      16 -77.1901      17 -76.7229      18 -76.8213      19 -77.0615      20 -77.1609
      21 -77.2989      22 -76.9598      23 -77.2042      24 -76.9967      25 -76.5694
      26 -76.6401      27 -76.0440      28 -76.8102      29 -75.9637      30 -76.3831
      31 -76.8353      32 -77.2984      33 -76.7865      34 -77.0339      35 -76.9567
      36 -76.6435      37 -77.2601      38 -77.5108      39 -77.4664      40 -77.2780
      41 -77.6341      42 -77.3542      43 -77.1527      44 -76.4959      45 -76.2789
      46 -77.6299      47 -76.1488      48 -77.4132      49 -76.9286      50 -77.8287
      51 -77.7416      52 -77.3748      53 -76.7127      54 -77.3014      55 -77.0536
      56 -77.1808      57 -77.3717      58 -76.9428      59 -77.2462      60 -76.9961
      61 -76.7051      62 -76.9306      63 -75.9710      64 -76.8392      65 -76.0476
      66 -76.5138      67 -76.7898      68 -77.3288      69 -76.7927      70 -77.0707
      71 -76.8456      72 -76.6629      73 -58.9820      74 -59.5755      75 -58.6164
      76 -58.5083      77 -59.0604      78 -58.4708      79 -58.7645      80 -59.2471
      81 -58.8088      82 -58.5281      83 -59.0751      84 -58.4526      85 -59.5291
      86 -49.4575      87 -49.3749      88 -49.4599      89 -49.6697      90 -51.2259
      91 -50.9885      92 -51.0959      93 -51.0078      94 -50.8031      95 -50.8955
      96 -51.4327      97 -50.9905      98 -51.0563      99 -50.9581     100 -50.8633
```

The point-charge model gives +0.118 eV for the images. Beyond 3.71 Å the 86 far atoms' potentials differ from the model's by +0.046 V, with a scatter of 0.121 V. So E_corr = 0.118 − (+1)(0.046) = +0.073 eV.

E_defect − E_perfect = −1513.5726 − (−1555.8197) = 42.247 eV.

With the second sampling of k the same atoms gave this.

```
   1 F= -.15138383E+04 E0= -.15138383E+04  d E =-.360361E-47  mag=    26.0000
```

There the difference is −1513.8383 − (−1556.1450) = 42.307 eV. The error bar is √(0.060² + 0.121² + 0.006²), which is rounded to 0.14 eV.

Against the pure elements, with E_F = 0, E_f = 42.247 + (0.073) − (−14.596) + (−51.384) + (+1)(0.546) = 6.08 ± 0.14 eV. It becomes 6.08 − (−4.51) + (−9.17) = 1.41 eV when O-rich and 6.08 − (−1.46) + (−5.51) = 2.02 eV when O-poor.

##### Charge 0

VASP printed this energy after each step of the relaxation, in eV, and then these last iterations.

```
   1 F= -.15120021E+04 E0= -.15120021E+04  d E =-.443487E-14  mag=    25.0000
   1 F= -.15123080E+04 E0= -.15123080E+04  d E =-.151231E+04  mag=    25.0000
   2 F= -.15118851E+04 E0= -.15118851E+04  d E =-.151189E+04  mag=    25.0000
   3 F= -.15125857E+04 E0= -.15125857E+04  d E =-.151259E+04  mag=    25.0000
   4 F= -.15123405E+04 E0= -.15123405E+04  d E =-.151234E+04  mag=    25.0000
   5 F= -.15126201E+04 E0= -.15126201E+04  d E =-.151262E+04  mag=    25.0000
   6 F= -.15124683E+04 E0= -.15124683E+04  d E =-.151247E+04  mag=    25.0000
   7 F= -.15126202E+04 E0= -.15126202E+04  d E =-.151262E+04  mag=    25.0000
   8 F= -.15125616E+04 E0= -.15125616E+04  d E =-.151256E+04  mag=    25.0000
   9 F= -.15126477E+04 E0= -.15126477E+04  d E =-.151265E+04  mag=    25.0000
  10 F= -.15126308E+04 E0= -.15126308E+04  d E =-.151263E+04  mag=    25.0000
  11 F= -.15126319E+04 E0= -.15126319E+04  d E =-.151263E+04  mag=    25.0000
  12 F= -.15126270E+04 E0= -.15126270E+04  d E =-.151263E+04  mag=    25.0000
  13 F= -.15126613E+04 E0= -.15126613E+04  d E =-.151266E+04  mag=    25.0000
  14 F= -.15125982E+04 E0= -.15125982E+04  d E =-.151260E+04  mag=    25.0000
  15 F= -.15126749E+04 E0= -.15126749E+04  d E =-.151267E+04  mag=    25.0000
  16 F= -.15126747E+04 E0= -.15126747E+04  d E =-.151267E+04  mag=    25.0000
  17 F= -.15126760E+04 E0= -.15126760E+04  d E =-.151268E+04  mag=    25.0000
  18 F= -.15126342E+04 E0= -.15126342E+04  d E =-.151263E+04  mag=    25.0000
  19 F= -.15126819E+04 E0= -.15126819E+04  d E =-.151268E+04  mag=    25.0000
  20 F= -.15126669E+04 E0= -.15126669E+04  d E =-.151267E+04  mag=    25.0000
  21 F= -.15126819E+04 E0= -.15126819E+04  d E =-.151268E+04  mag=    25.0000
  22 F= -.15126545E+04 E0= -.15126545E+04  d E =-.151265E+04  mag=    25.0000
  23 F= -.15126954E+04 E0= -.15126954E+04  d E =-.151270E+04  mag=    25.0000
  24 F= -.15126607E+04 E0= -.15126607E+04  d E =-.151266E+04  mag=    25.0000
  25 F= -.15126974E+04 E0= -.15126974E+04  d E =-.151270E+04  mag=    25.0000
  26 F= -.15126906E+04 E0= -.15126906E+04  d E =-.151269E+04  mag=    25.0000
  27 F= -.15126847E+04 E0= -.15126847E+04  d E =-.151268E+04  mag=    25.0000
  28 F= -.15126599E+04 E0= -.15126599E+04  d E =-.151266E+04  mag=    25.0000
  29 F= -.15126969E+04 E0= -.15126969E+04  d E =-.151270E+04  mag=    25.0000
  30 F= -.15126723E+04 E0= -.15126723E+04  d E =-.151267E+04  mag=    25.0000
   1 F= -.15127072E+04 E0= -.15127072E+04  d E =-.153970E-38  mag=    25.0000
   1 F= -.15125889E+04 E0= -.15125889E+04  d E =-.286070E-23  mag=    25.0000
   1 F= -.15127018E+04 E0= -.15127018E+04  d E =-.425574E-32  mag=    25.0000
   1 F= -.15127043E+04 E0= -.15127043E+04  d E =-.241011E-32  mag=    25.0000
   1 F= -.15127050E+04 E0= -.15127050E+04  d E =-.706466E-39  mag=    25.0000
   1 F= -.15127053E+04 E0= -.15127053E+04  d E =-.213121E-33  mag=    25.0000
   1 F= -.15127103E+04 E0= -.15127103E+04  d E =-.465520E-30  mag=    25.0000
   1 F= -.15127100E+04 E0= -.15127100E+04  d E =-.153525E-32  mag=    25.0000

       N       E                     dE             d eps       ncg     rms          rms(c)
DAV:   1    -0.151270986896E+04   -0.15127E+04   -0.27360E-03   832   0.444E-01    0.196E-01
DAV:   2    -0.151270993150E+04   -0.62539E-04   -0.63369E-04   752   0.156E-01    0.949E-02
DAV:   3    -0.151270997204E+04   -0.40541E-04   -0.39483E-04   728   0.232E-01
   1 F= -.15127100E+04 E0= -.15127100E+04  d E =-.153525E-32  mag=    25.0000

  free  energy   TOTEN  =     -1512.70997204 eV
  energy  without entropy=    -1512.70997204  energy(sigma->0) =    -1512.70997204
```

It has 1 hole more than the nominal charges would give. It started from PET-OMat's structure, with the bonds round one or two ions bent to hold the extra charge, slightly shaken. In 39 steps F fell by 0.71 eV, E0 ended at −1512.7100 eV, and the largest force ended at 0.178 eV/Å. The cell's moment is 25.00 μB, against 24.00 without the defect. The relaxation and the second sampling of k took 262 min of wall time on 16 CPU cores.

Its atoms are O 1 to 72, As 73 to 85, Eu 86 to 89 and W 90 to 100. These are the relaxed atoms nearest to the defect, and any others that moved far, with the moments that VASP found in their spheres.

| Atom | From the defect (Å) | Offset x, y, z (Å) | Moved (Å) | Moment (μB) |
|---|---|---|---|---|
| As85 (the defect's) | 0.00 | 0.00 0.00 0.00 | 0.28 | −0.02 |
| O52 | 1.67 | 1.56 −0.01 −0.62 | 0.15 | 0.00 |
| O51 | 1.78 | 0.19 0.49 1.70 | 0.25 | 0.69 |
| O6 | 1.84 | −0.10 −1.74 0.58 | 0.13 | 0.02 |
| O46 | 1.86 | −1.06 −0.32 −1.49 | 0.15 | 0.00 |
| O38 | 1.87 | −0.42 1.81 −0.17 | 0.16 | 0.11 |
| O50 | 2.30 | −2.21 0.02 0.64 | 0.11 | 0.00 |
| As74 | 2.95 | −2.79 −0.08 −0.97 | 0.21 | 0.00 |
| As73 | 3.12 | 0.54 −3.05 −0.38 | 0.08 | 0.00 |
| As79 | 3.30 | 0.55 3.23 −0.36 | 0.08 | 0.00 |
| O11 | 3.38 | 0.66 −2.67 −1.97 | 0.05 | −0.01 |
| O37 | 3.53 | 2.77 −1.27 1.78 | 0.08 | 0.00 |
| O49 | 3.63 | 2.05 2.98 0.38 | 0.03 | 0.00 |
| W96 | 3.72 | 3.15 0.04 −1.98 | 0.08 | 0.00 |

These pairs are much closer than any of their kind in the perfect crystal: As–As at 2.95 Å.

VASP's levels round the last filled one were these, in eV.

```
 spin component 1
 k-point     1 :       0.2300    0.3120   -0.2080
  band No.  band energies     occupation
    323       0.3462      1.00000
    324       0.3794      1.00000
    325       0.4281      1.00000
    326       0.4440      1.00000
    327       0.5155      1.00000
    328       0.6677      1.00000
    329       3.8288      0.00000
    330       3.9242      0.00000
    331       3.9573      0.00000
    332       4.0398      0.00000
    333       4.0953      0.00000
    334       4.1088      0.00000
 spin component 2
 k-point     1 :       0.2300    0.3120   -0.2080
  band No.  band energies     occupation
    298       0.3377      1.00000
    299       0.3749      1.00000
    300       0.4249      1.00000
    301       0.4652      1.00000
    302       0.5147      1.00000
    303       0.6808      1.00000
    304       1.8852      0.00000
    305       3.8409      0.00000
    306       3.9600      0.00000
    307       4.1127      0.00000
    308       4.2778      0.00000
    309       4.3858      0.00000
```

The mean potential at the atoms differs from the perfect cell's so that +0.011 eV is added to each, and the perfect cell's highest filled level, 0.497 eV, is taken away. The shares are from VASP's projections on the atoms.

| Spin | Band | Level (eV) | Filling | Atoms spanned | Largest shares |
|---|---|---|---|---|---|
| up | 328 | 0.18 | 1.00 | 6.1 | O48 26%, O43 22%, O52 20% |
| up | 329 | 3.34 | 0.00 | 7.3 | W98 29%, W93 20%, W99 8% |
| down | 303 | 0.19 | 1.00 | 6.5 | O48 24%, O52 21%, O43 20% |
| down | 304 | 1.40 | 0.00 | 1.7 | O51 75%, O38 13% |

E_defect − E_perfect = −1512.7100 − (−1555.8197) = 43.110 eV.

With the second sampling of k the same atoms gave this.

```
   1 F= -.15129663E+04 E0= -.15129663E+04  d E =-.173369E-26  mag=    25.0000
```

There the difference is −1512.9663 − (−1556.1450) = 43.179 eV. The error bar is √(0.069² + 0.006²), which is rounded to 0.07 eV.

Against the pure elements, with E_F = 0, E_f = 43.110 − (−14.596) + (−51.384) = 6.32 ± 0.07 eV. It becomes 6.32 − (−4.51) + (−9.17) = 1.66 eV when O-rich and 6.32 − (−1.46) + (−5.51) = 2.27 eV when O-poor.

##### Charge −1

VASP printed this energy after each step of the relaxation, in eV, and then these last iterations.

```
   1 F= -.15105321E+04 E0= -.15105321E+04  d E =-.158240E-35  mag=    24.0000
   1 F= -.15109589E+04 E0= -.15109589E+04  d E =-.151096E+04  mag=    24.0000
   2 F= -.15106848E+04 E0= -.15106848E+04  d E =-.151068E+04  mag=    24.0000
   3 F= -.15113257E+04 E0= -.15113257E+04  d E =-.151133E+04  mag=    24.0000
   4 F= -.15110349E+04 E0= -.15110349E+04  d E =-.151103E+04  mag=    24.0000
   5 F= -.15113825E+04 E0= -.15113825E+04  d E =-.151138E+04  mag=    24.0000
   6 F= -.15112818E+04 E0= -.15112818E+04  d E =-.151128E+04  mag=    24.0000
   7 F= -.15113982E+04 E0= -.15113982E+04  d E =-.151140E+04  mag=    24.0000
   8 F= -.15113637E+04 E0= -.15113637E+04  d E =-.151136E+04  mag=    24.0000
   9 F= -.15114163E+04 E0= -.15114163E+04  d E =-.151142E+04  mag=    24.0000
  10 F= -.15113943E+04 E0= -.15113943E+04  d E =-.151139E+04  mag=    24.0000
  11 F= -.15114064E+04 E0= -.15114064E+04  d E =-.151141E+04  mag=    24.0000
  12 F= -.15114223E+04 E0= -.15114223E+04  d E =-.151142E+04  mag=    24.0000
  13 F= -.15114085E+04 E0= -.15114085E+04  d E =-.151141E+04  mag=    24.0000
  14 F= -.15113944E+04 E0= -.15113944E+04  d E =-.151139E+04  mag=    24.0000
  15 F= -.15113855E+04 E0= -.15113855E+04  d E =-.151139E+04  mag=    24.0000
  16 F= -.15113459E+04 E0= -.15113459E+04  d E =-.151135E+04  mag=    24.0000
   1 F= -.15114055E+04 E0= -.15114055E+04  d E =-.707192E-14  mag=    24.0000
   1 F= -.15114349E+04 E0= -.15114349E+04  d E =-.117192E-41  mag=    24.0000

       N       E                     dE             d eps       ncg     rms          rms(c)
DAV:   1    -0.151143475389E+04   -0.15114E+04   -0.50694E-03   904   0.507E-01    0.310E-01
DAV:   2    -0.151143483062E+04   -0.76727E-04   -0.75566E-04   824   0.194E-01    0.265E-01
DAV:   3    -0.151143487926E+04   -0.48643E-04   -0.48721E-04   752   0.255E-01
   1 F= -.15114349E+04 E0= -.15114349E+04  d E =-.117192E-41  mag=    24.0000

  free  energy   TOTEN  =     -1511.43487926 eV
  energy  without entropy=    -1511.43487926  energy(sigma->0) =    -1511.43487926
```

At this charge every ion could keep its nominal one. It started from the perfect crystal's positions, slightly shaken. In 19 steps F fell by 0.90 eV, E0 ended at −1511.4349 eV, and the largest force ended at 0.333 eV/Å. The optimiser still expected 0.93 eV from the forces, but its steps no longer bore that out: the lowest energy so far fell by only 0.019 eV over the last eight. That is taken as what is left in the error bar, and the energy is an upper bound. The cell's moment is 24.00 μB, against 24.00 without the defect. The relaxation and the second sampling of k took 267 min of wall time on 16 CPU cores.

Its atoms are O 1 to 72, As 73 to 85, Eu 86 to 89 and W 90 to 100. These are the relaxed atoms nearest to the defect, and any others that moved far, with the moments that VASP found in their spheres.

| Atom | From the defect (Å) | Offset x, y, z (Å) | Moved (Å) | Moment (μB) |
|---|---|---|---|---|
| As85 (the defect's) | 0.00 | 0.00 0.00 0.00 | 0.13 | 0.00 |
| O51 | 1.68 | 0.13 0.38 1.63 | 0.11 | −0.01 |
| O52 | 1.69 | 1.51 −0.10 −0.75 | 0.08 | 0.00 |
| O6 | 1.85 | −0.28 −1.80 0.34 | 0.14 | 0.00 |
| O38 | 1.89 | −0.49 1.74 −0.57 | 0.07 | 0.00 |
| O46 | 2.10 | −1.07 −0.39 −1.76 | 0.12 | −0.01 |
| O50 | 2.39 | −2.36 −0.02 0.37 | 0.11 | 0.00 |
| As74 | 3.00 | −2.71 −0.13 −1.29 | 0.10 | 0.00 |
| As73 | 3.18 | 0.39 −3.11 −0.57 | 0.13 | 0.00 |
| As79 | 3.26 | 0.41 3.18 −0.60 | 0.05 | 0.00 |
| O37 | 3.37 | 2.67 −1.34 1.56 | 0.09 | 0.00 |
| O49 | 3.51 | 1.91 2.94 0.17 | 0.04 | 0.00 |
| O11 | 3.57 | 0.57 −2.78 −2.17 | 0.03 | −0.01 |
| O45 | 3.71 | −1.42 2.80 1.99 | 0.06 | −0.01 |

These pairs are much closer than any of their kind in the perfect crystal: As–As at 3.00 Å.

VASP's levels round the last filled one were these, in eV.

```
 spin component 1
 k-point     1 :       0.2300    0.3120   -0.2080
  band No.  band energies     occupation
    323       0.4597      1.00000
    324       0.4950      1.00000
    325       0.5242      1.00000
    326       0.6236      1.00000
    327       0.8592      1.00000
    328       1.0307      1.00000
    329       3.7171      0.00000
    330       3.9665      0.00000
    331       3.9982      0.00000
    332       4.0715      0.00000
    333       4.0785      0.00000
    334       4.0928      0.00000
 spin component 2
 k-point     1 :       0.2300    0.3120   -0.2080
  band No.  band energies     occupation
    299       0.4465      1.00000
    300       0.4865      1.00000
    301       0.5075      1.00000
    302       0.6159      1.00000
    303       0.8492      1.00000
    304       1.0124      1.00000
    305       3.7248      0.00000
    306       3.9943      0.00000
    307       4.0088      0.00000
    308       4.2606      0.00000
    309       4.3126      0.00000
    310       4.3214      0.00000
```

The mean potential at the atoms differs from the perfect cell's so that −0.014 eV is added to each, and the perfect cell's highest filled level, 0.497 eV, is taken away. The shares are from VASP's projections on the atoms.

| Spin | Band | Level (eV) | Filling | Atoms spanned | Largest shares |
|---|---|---|---|---|---|
| up | 326 | 0.11 | 1.00 | 16 | O52 14%, O45 11%, O38 9% |
| up | 327 | 0.35 | 1.00 | 5.2 | O51 33%, O52 25%, O48 10% |
| up | 328 | 0.52 | 1.00 | 2.4 | O51 64%, O38 9%, O45 7% |
| up | 329 | 3.21 | 0.00 | 6.2 | W93 33%, W98 19%, W94 9% |
| down | 302 | 0.11 | 1.00 | 15.7 | O52 15%, O45 11%, O38 10% |
| down | 303 | 0.34 | 1.00 | 5.1 | O51 33%, O52 26%, O48 10% |
| down | 304 | 0.50 | 1.00 | 2.4 | O51 64%, O38 9%, O45 6% |
| down | 305 | 3.21 | 0.00 | 6 | W93 34%, W98 19%, W94 9% |

VASP's potentials at the atoms were these, in eV.

```
       1 -76.9564       2 -76.9360       3 -77.2271       4 -77.0231       5 -77.3691
       6 -76.9397       7 -76.6948       8 -76.7122       9 -76.0921      10 -76.9518
      11 -76.0364      12 -76.5084      13 -76.6239      14 -77.4017      15 -76.8870
      16 -77.0824      17 -76.9623      18 -76.6977      19 -77.3514      20 -77.4586
      21 -77.6579      22 -77.2267      23 -77.5297      24 -77.2749      25 -76.8552
      26 -76.5074      27 -76.2169      28 -77.0634      29 -76.2295      30 -76.6499
      31 -77.0244      32 -77.6408      33 -77.1150      34 -77.3543      35 -76.6820
      36 -76.9360      37 -76.9260      38 -76.8902      39 -77.1545      40 -77.0983
      41 -77.2407      42 -77.1273      43 -76.3522      44 -76.7376      45 -75.8421
      46 -77.0926      47 -75.9978      48 -76.4325      49 -76.7868      50 -76.9546
      51 -75.3457      52 -76.0456      53 -76.9673      54 -76.5441      55 -77.3438
      56 -77.4760      57 -77.5884      58 -77.2296      59 -77.5374      60 -77.3090
      61 -76.8029      62 -76.5329      63 -76.2205      64 -77.0803      65 -76.1022
      66 -76.6362      67 -77.0683      68 -77.5386      69 -77.0540      70 -77.3364
      71 -76.7366      72 -76.9044      73 -58.4756      74 -58.9995      75 -58.5270
      76 -58.8053      77 -59.3577      78 -58.7523      79 -58.5461      80 -59.1321
      81 -58.4206      82 -58.7872      83 -59.3311      84 -58.7451      85 -58.5879
      86 -49.5316      87 -49.5134      88 -49.5115      89 -49.3860      90 -51.1132
      91 -50.9548      92 -50.8911      93 -51.3228      94 -51.0973      95 -51.1007
      96 -50.8469      97 -50.9046      98 -51.2740      99 -51.0154     100 -51.1174
```

The point-charge model gives +0.118 eV for the images. Beyond 3.71 Å the 87 far atoms' potentials differ from the model's by −0.009 V, with a scatter of 0.058 V. So E_corr = 0.118 − (−1)(−0.009) = +0.110 eV.

E_defect − E_perfect = −1511.4349 − (−1555.8197) = 44.385 eV.

With the second sampling of k the same atoms gave this.

```
   1 F= -.15116718E+04 E0= -.15116718E+04  d E =-.155969E-13  mag=    24.0000
```

There the difference is −1511.6718 − (−1556.1450) = 44.473 eV. The error bar is √(0.088² + 0.058² + 0.019²), which is rounded to 0.11 eV.

Against the pure elements, with E_F = 0, E_f = 44.385 + (0.110) − (−14.596) + (−51.384) + (−1)(0.546) = 7.16 ± 0.11 eV. It becomes 7.16 − (−4.51) + (−9.17) = 2.50 eV when O-rich and 7.16 − (−1.46) + (−5.51) = 3.11 eV when O-poor.

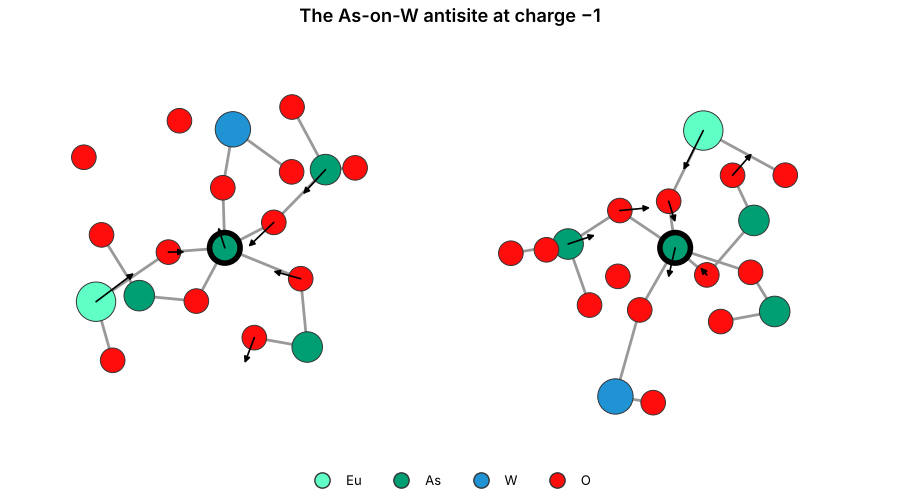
The relaxed atoms within 4.0 Å of the As-on-W antisite at charge −1, in two views. The defect's own atom has a thick black ring. An arrow starts at an atom's new place and shows the move that brought it there, 6 times enlarged, where that is over 0.1 Å.

##### Its transition levels

Its lowest states cross where E_F = (6.32 − (6.08))/1 = 0.24 eV, from +1 to 0 and E_F = (7.16 − (6.32))/1 = 0.84 eV, from 0 to −1.

#### The W vacancy, on site W3

##### Charge −3

VASP printed this energy after each step of the relaxation, in eV, and then these last iterations.

```
   1 F= -.14771046E+04 E0= -.14771046E+04  d E =-.142496E-06  mag=    27.0000
   1 F= -.14812346E+04 E0= -.14812346E+04  d E =-.148123E+04  mag=    27.0000
   2 F= -.14814421E+04 E0= -.14814421E+04  d E =-.148144E+04  mag=    27.0000
   3 F= -.14820988E+04 E0= -.14820988E+04  d E =-.148210E+04  mag=    27.0000
   4 F= -.14823805E+04 E0= -.14823805E+04  d E =-.148238E+04  mag=    27.0000
   5 F= -.14828652E+04 E0= -.14828652E+04  d E =-.148287E+04  mag=    27.0000
   6 F= -.14830075E+04 E0= -.14830075E+04  d E =-.148301E+04  mag=    27.0000
   7 F= -.14828838E+04 E0= -.14828838E+04  d E =-.148288E+04  mag=    27.0000
   8 F= -.14834028E+04 E0= -.14834028E+04  d E =-.148340E+04  mag=    27.0000
   9 F= -.14832769E+04 E0= -.14832769E+04  d E =-.148328E+04  mag=    27.0000
  10 F= -.14834703E+04 E0= -.14834703E+04  d E =-.148347E+04  mag=    27.0000
  11 F= -.14834365E+04 E0= -.14834365E+04  d E =-.148344E+04  mag=    27.0000
  12 F= -.14835284E+04 E0= -.14835284E+04  d E =-.148353E+04  mag=    27.0000
  13 F= -.14834396E+04 E0= -.14834396E+04  d E =-.148344E+04  mag=    27.0000
  14 F= -.14835482E+04 E0= -.14835482E+04  d E =-.148355E+04  mag=    27.0000
  15 F= -.14834748E+04 E0= -.14834748E+04  d E =-.148347E+04  mag=    27.0000
  16 F= -.14835583E+04 E0= -.14835583E+04  d E =-.148356E+04  mag=    27.0000
  17 F= -.14835042E+04 E0= -.14835042E+04  d E =-.148350E+04  mag=    27.0000
  18 F= -.14835615E+04 E0= -.14835615E+04  d E =-.148356E+04  mag=    27.0000
  19 F= -.14834880E+04 E0= -.14834880E+04  d E =-.148349E+04  mag=    27.0000
  20 F= -.14835663E+04 E0= -.14835663E+04  d E =-.148357E+04  mag=    27.0000
  21 F= -.14835248E+04 E0= -.14835248E+04  d E =-.148352E+04  mag=    27.0000
  22 F= -.14835639E+04 E0= -.14835639E+04  d E =-.148356E+04  mag=    27.0000
  23 F= -.14835098E+04 E0= -.14835098E+04  d E =-.148351E+04  mag=    27.0000
  24 F= -.14835593E+04 E0= -.14835593E+04  d E =-.148356E+04  mag=    27.0000
  25 F= -.14835449E+04 E0= -.14835449E+04  d E =-.148354E+04  mag=    27.0000
   1 F= -.14835529E+04 E0= -.14835529E+04  d E =-.175740E-12  mag=    27.0000

       N       E                     dE             d eps       ncg     rms          rms(c)
DAV:   1    -0.148355280976E+04   -0.14836E+04   -0.26284E-03   864   0.350E-01    0.102E-01
DAV:   2    -0.148355289853E+04   -0.88762E-04   -0.95202E-04   800   0.273E-01    0.862E-02
DAV:   3    -0.148355294912E+04   -0.50597E-04   -0.49599E-04   752   0.206E-01
   1 F= -.14835529E+04 E0= -.14835529E+04  d E =-.175740E-12  mag=    27.0000

  free  energy   TOTEN  =     -1483.55294912 eV
  energy  without entropy=    -1483.55294912  energy(sigma->0) =    -1483.55294912
```

It has 3 holes more than the nominal charges would give. It started from the perfect crystal's positions, with the bonds round one or two ions bent to hold the extra charge, slightly shaken. In 27 steps F fell by 6.45 eV, E0 ended at −1483.5530 eV, and the largest force ended at 0.447 eV/Å. The cell's moment is 27.00 μB, against 24.00 without the defect. The relaxation and the second sampling of k took 317 min of wall time on 16 CPU cores.

Its atoms are O 1 to 72, As 73 to 84, Eu 85 to 88 and W 89 to 99. These are the relaxed atoms nearest to the defect, and any others that moved far, with the moments that VASP found in their spheres.

| Atom | From the defect (Å) | Offset x, y, z (Å) | Moved (Å) | Moment (μB) |
|---|---|---|---|---|
| O71 | 1.65 | −1.12 −0.63 1.04 | 0.60 | 1.45 |
| O40 | 1.91 | 0.37 −1.87 0.12 | 0.23 | 0.18 |
| O1 | 2.07 | −0.40 2.00 −0.36 | 0.33 | 0.01 |
| O49 | 2.17 | −0.69 −0.21 −2.05 | 0.27 | 0.00 |
| O14 | 2.32 | 1.69 0.04 −1.59 | 0.15 | 0.00 |
| O26 | 2.42 | 1.32 0.12 2.03 | 0.93 | 0.66 |
| As75 | 3.22 | 0.80 3.04 −0.70 | 0.25 | 0.00 |
| As80 | 3.24 | 0.90 −0.17 −3.11 | 0.35 | 0.00 |
| As81 | 3.40 | 0.97 −3.20 −0.65 | 0.15 | 0.01 |
| As79 | 3.50 | −2.24 0.03 −2.69 | 0.15 | 0.00 |
| O9 | 3.60 | 2.32 2.76 −0.04 | 0.16 | −0.02 |
| O42 | 3.65 | −2.97 1.25 −1.72 | 0.14 | 0.00 |
| As77 | 3.90 | 0.89 0.25 3.79 | 0.53 | −0.02 |
| O23 | 3.94 | −0.36 1.43 3.65 | 0.09 | 0.00 |
| O28 | 4.60 | 2.60 0.68 3.73 | 0.34 | 0.13 |
| O32 | 5.75 | 1.23 0.20 5.62 | 0.34 | 0.00 |

VASP's levels round the last filled one were these, in eV.

```
 spin component 1
 k-point     1 :       0.2300    0.3120   -0.2080
  band No.  band energies     occupation
    323       0.4443      1.00000
    324       0.5745      1.00000
    325       0.8438      1.00000
    326       0.9535      1.00000
    327       1.2807      1.00000
    328       1.4036      1.00000
    329       3.5115      0.00000
    330       3.7456      0.00000
    331       3.7953      0.00000
    332       3.8180      0.00000
    333       3.8330      0.00000
    334       3.8891      0.00000
 spin component 2
 k-point     1 :       0.2300    0.3120   -0.2080
  band No.  band energies     occupation
    296       0.4893      1.00000
    297       0.5716      1.00000
    298       0.9841      1.00000
    299       1.1317      1.00000
    300       1.2905      1.00000
    301       1.4199      1.00000
    302       2.2973      0.00000
    303       2.8277      0.00000
    304       3.0256      0.00000
    305       3.5311      0.00000
    306       3.8066      0.00000
    307       3.8831      0.00000
```

The mean potential at the atoms differs from the perfect cell's so that +0.103 eV is added to each, and the perfect cell's highest filled level, 0.497 eV, is taken away. The shares are from VASP's projections on the atoms.

| Spin | Band | Level (eV) | Filling | Atoms spanned | Largest shares |
|---|---|---|---|---|---|
| up | 324 | 0.18 | 1.00 | 10.2 | O9 22%, O18 14%, O16 10% |
| up | 325 | 0.45 | 1.00 | 2.6 | O40 60%, O45 13%, O37 4% |
| up | 326 | 0.56 | 1.00 | 2.3 | O40 64%, O45 14%, O54 6% |
| up | 327 | 0.89 | 1.00 | 2 | O1 69%, O9 8%, O18 4% |
| up | 328 | 1.01 | 1.00 | 1.9 | O1 71%, O9 11%, As75 4% |
| up | 329 | 3.12 | 0.00 | 4.6 | W97 44%, W98 9%, W92 9% |
| down | 297 | 0.18 | 1.00 | 11.7 | O9 20%, O18 13%, O16 9% |
| down | 298 | 0.59 | 1.00 | 2.7 | O40 60%, O71 9%, O45 6% |
| down | 299 | 0.74 | 1.00 | 2.3 | O40 65%, O45 9%, O54 7% |
| down | 300 | 0.90 | 1.00 | 2 | O1 69%, O9 7%, O49 4% |
| down | 301 | 1.03 | 1.00 | 2 | O1 70%, O9 11%, As75 4% |
| down | 302 | 1.90 | 0.00 | 2.3 | O26 63%, O28 15%, O71 10% |
| down | 303 | 2.43 | 0.00 | 1.6 | O71 78%, O26 5%, O40 5% |
| down | 304 | 2.63 | 0.00 | 1.8 | O71 73%, O40 13%, As81 4% |
| down | 305 | 3.14 | 0.00 | 4.3 | W97 46%, W98 8%, W92 8% |

VASP's potentials at the atoms were these, in eV.

```
       1 -74.7908       2 -76.9284       3 -77.2214       4 -76.9646       5 -77.3107
       6 -77.3592       7 -76.5613       8 -77.0873       9 -75.6546      10 -76.2573
      11 -76.2651      12 -76.4146      13 -77.2283      14 -76.6063      15 -76.7272
      16 -76.7387      17 -77.3084      18 -76.4754      19 -77.6476      20 -77.7214
      21 -77.6819      22 -77.5554      23 -77.5477      24 -77.6028      25 -76.9704
      26 -77.0134      27 -76.5571      28 -77.2328      29 -76.4906      30 -76.7280
      31 -77.3739      32 -76.9502      33 -77.2521      34 -77.1856      35 -76.8592
      36 -77.0783      37 -76.8304      38 -77.2710      39 -77.1759      40 -75.4021
      41 -77.3868      42 -77.2849      43 -76.7176      44 -76.9125      45 -75.8267
      46 -77.1043      47 -76.2654      48 -76.5589      49 -76.9107      50 -77.5923
      51 -77.0506      52 -77.2894      53 -77.1859      54 -76.5940      55 -77.6717
      56 -77.7894      57 -77.6224      58 -77.5099      59 -77.6378      60 -77.4244
      61 -77.0338      62 -76.7117      63 -76.5303      64 -77.4191      65 -76.6145
      66 -76.8619      67 -77.1363      68 -77.9309      69 -77.4217      70 -77.6098
      71 -77.4265      72 -77.1247      73 -58.7741      74 -59.3294      75 -57.6338
      76 -59.1247      77 -59.2611      78 -59.0577      79 -58.7554      80 -58.9536
      81 -57.9085      82 -59.0936      83 -59.5909      84 -59.0579      85 -49.8503
      86 -49.5919      87 -49.7612      88 -49.7436      89 -51.0178      90 -50.9529
      91 -50.9850      92 -51.3955      93 -51.1731      94 -51.4596      95 -51.3074
      96 -50.9974      97 -51.6126      98 -51.2083      99 -51.2966
```

O71, 1.7 Å away, lies 2.0 V from the far atoms' median, and its moment has gone from −0.01 to 1.45 μB, so it holds a carrier. So the alignment leaves out O66 and Eu88.

The point-charge model gives +1.065 eV for the images. Beyond 3.71 Å the 85 remaining far atoms' potentials differ from the model's by +0.035 V, with a scatter of 0.244 V. So E_corr = 1.065 − (−3)(0.035) = +1.172 eV.

E_defect − E_perfect = −1483.5530 − (−1555.8197) = 72.267 eV.

With the second sampling of k the same atoms gave this.

```
   1 F= -.14838504E+04 E0= -.14838504E+04  d E =-.114581E-26  mag=    27.0000
```

There the difference is −1483.8504 − (−1556.1450) = 72.295 eV. The error bar is √(0.028² + 0.733² + 0.019²), which is rounded to 0.74 eV.

Against the pure elements, with E_F = 0, E_f = 72.267 + (1.172) + (−51.384) + (−3)(0.546) = 20.42 ± 0.74 eV. It becomes 20.42 + (−9.17) = 11.24 eV when O-rich and 20.42 + (−5.51) = 14.90 eV when O-poor.

##### Charge −4

VASP printed this energy after each step of the relaxation, in eV, and then these last iterations.

```
   1 F= -.14748132E+04 E0= -.14748132E+04  d E =-.896552E-05  mag=    28.0000
   1 F= -.14784326E+04 E0= -.14784272E+04  d E =-.147843E+04  mag=    26.7753
   2 F= -.14788760E+04 E0= -.14788760E+04  d E =-.147888E+04  mag=    26.0000
   3 F= -.14794261E+04 E0= -.14794261E+04  d E =-.147943E+04  mag=    26.0000
   4 F= -.14801155E+04 E0= -.14801155E+04  d E =-.148012E+04  mag=    26.0000
   5 F= -.14808121E+04 E0= -.14808121E+04  d E =-.148081E+04  mag=    26.0000
   6 F= -.14788379E+04 E0= -.14788379E+04  d E =-.147884E+04  mag=    26.0000
   7 F= -.14811147E+04 E0= -.14811147E+04  d E =-.148111E+04  mag=    26.0000
   8 F= -.14811363E+04 E0= -.14811363E+04  d E =-.148114E+04  mag=    26.0000
   9 F= -.14814321E+04 E0= -.14814321E+04  d E =-.148143E+04  mag=    26.0000
  10 F= -.14811815E+04 E0= -.14811815E+04  d E =-.148118E+04  mag=    26.0000
  11 F= -.14817951E+04 E0= -.14817951E+04  d E =-.148180E+04  mag=    26.0000
  12 F= -.14814695E+04 E0= -.14814695E+04  d E =-.148147E+04  mag=    26.0000
  13 F= -.14819107E+04 E0= -.14819107E+04  d E =-.148191E+04  mag=    26.0000
  14 F= -.14819208E+04 E0= -.14819208E+04  d E =-.148192E+04  mag=    26.0000
  15 F= -.14817861E+04 E0= -.14817861E+04  d E =-.148179E+04  mag=    26.0000
  16 F= -.14819579E+04 E0= -.14819579E+04  d E =-.148196E+04  mag=    26.0000
  17 F= -.14818472E+04 E0= -.14818472E+04  d E =-.148185E+04  mag=    26.0000
  18 F= -.14819747E+04 E0= -.14819747E+04  d E =-.148197E+04  mag=    26.0000
  19 F= -.14818907E+04 E0= -.14818907E+04  d E =-.148189E+04  mag=    26.0000
  20 F= -.14819899E+04 E0= -.14819899E+04  d E =-.148199E+04  mag=    26.0000
  21 F= -.14819262E+04 E0= -.14819262E+04  d E =-.148193E+04  mag=    26.0000
  22 F= -.14819786E+04 E0= -.14819786E+04  d E =-.148198E+04  mag=    26.0000
  23 F= -.14819403E+04 E0= -.14819403E+04  d E =-.148194E+04  mag=    26.0000
  24 F= -.14819951E+04 E0= -.14819951E+04  d E =-.148200E+04  mag=    26.0000
  25 F= -.14819831E+04 E0= -.14819831E+04  d E =-.148198E+04  mag=    26.0000
  26 F= -.14819624E+04 E0= -.14819624E+04  d E =-.148196E+04  mag=    26.0000
  27 F= -.14819958E+04 E0= -.14819958E+04  d E =-.148200E+04  mag=    26.0000
   1 F= -.14820047E+04 E0= -.14820047E+04  d E =-.124285E-52  mag=    26.0000
   1 F= -.14819635E+04 E0= -.14819635E+04  d E =-.936837E-38  mag=    26.0000
   1 F= -.14820234E+04 E0= -.14820234E+04  d E =-.110035E-50  mag=    26.0000
   1 F= -.14820150E+04 E0= -.14820150E+04  d E =-.571217E-42  mag=    26.0000
   1 F= -.14820366E+04 E0= -.14820366E+04  d E =-.524081E-45  mag=    26.0000
   1 F= -.14820343E+04 E0= -.14820343E+04  d E =-.962103E-54  mag=    26.0000
   1 F= -.14820296E+04 E0= -.14820296E+04  d E =-.304186E-42  mag=    26.0000
   1 F= -.14818608E+04 E0= -.14818608E+04  d E =-.148186E+04  mag=    26.0000
   2 F= -.14820393E+04 E0= -.14820393E+04  d E =-.148204E+04  mag=    26.0000
   3 F= -.14820765E+04 E0= -.14820765E+04  d E =-.148208E+04  mag=    26.0000
   4 F= -.14821251E+04 E0= -.14821251E+04  d E =-.148213E+04  mag=    26.0000
   5 F= -.14822528E+04 E0= -.14822528E+04  d E =-.148225E+04  mag=    26.0000
   6 F= -.14822409E+04 E0= -.14822409E+04  d E =-.148224E+04  mag=    26.0000
   7 F= -.14822413E+04 E0= -.14822413E+04  d E =-.148224E+04  mag=    26.0000
   8 F= -.14823639E+04 E0= -.14823639E+04  d E =-.148236E+04  mag=    26.0000
   9 F= -.14823014E+04 E0= -.14823014E+04  d E =-.148230E+04  mag=    26.0000
  10 F= -.14826091E+04 E0= -.14826091E+04  d E =-.148261E+04  mag=    26.0000
  11 F= -.14824957E+04 E0= -.14824957E+04  d E =-.148250E+04  mag=    26.0000
  12 F= -.14826557E+04 E0= -.14826557E+04  d E =-.148266E+04  mag=    26.0000
  13 F= -.14825419E+04 E0= -.14825419E+04  d E =-.148254E+04  mag=    26.0000
  14 F= -.14826859E+04 E0= -.14826859E+04  d E =-.148269E+04  mag=    26.0000
  15 F= -.14826031E+04 E0= -.14826031E+04  d E =-.148260E+04  mag=    26.0000
  16 F= -.14826954E+04 E0= -.14826954E+04  d E =-.148270E+04  mag=    26.0000
  17 F= -.14826476E+04 E0= -.14826476E+04  d E =-.148265E+04  mag=    26.0000
  18 F= -.14827040E+04 E0= -.14827040E+04  d E =-.148270E+04  mag=    26.0000
  19 F= -.14826815E+04 E0= -.14826815E+04  d E =-.148268E+04  mag=    26.0000
  20 F= -.14827109E+04 E0= -.14827109E+04  d E =-.148271E+04  mag=    26.0000
  21 F= -.14827167E+04 E0= -.14827167E+04  d E =-.148272E+04  mag=    26.0000
  22 F= -.14827166E+04 E0= -.14827166E+04  d E =-.148272E+04  mag=    26.0000
  23 F= -.14827099E+04 E0= -.14827099E+04  d E =-.148271E+04  mag=    26.0000
  24 F= -.14826766E+04 E0= -.14826766E+04  d E =-.148268E+04  mag=    26.0000
  25 F= -.14827277E+04 E0= -.14827277E+04  d E =-.148273E+04  mag=    26.0000
  26 F= -.14827125E+04 E0= -.14827125E+04  d E =-.148271E+04  mag=    26.0000
  27 F= -.14827218E+04 E0= -.14827218E+04  d E =-.148272E+04  mag=    26.0000
  28 F= -.14826038E+04 E0= -.14826038E+04  d E =-.148260E+04  mag=    26.0000
  29 F= -.14826938E+04 E0= -.14826938E+04  d E =-.148269E+04  mag=    26.0000
  30 F= -.14827317E+04 E0= -.14827317E+04  d E =-.148273E+04  mag=    26.0000
  31 F= -.14826975E+04 E0= -.14826975E+04  d E =-.148270E+04  mag=    26.0000
  32 F= -.14827330E+04 E0= -.14827330E+04  d E =-.148273E+04  mag=    26.0000
   1 F= -.14827430E+04 E0= -.14827430E+04  d E =-.877987E-24  mag=    26.0000
   1 F= -.14827232E+04 E0= -.14827232E+04  d E =-.382475E-20  mag=    26.0000
   1 F= -.14827393E+04 E0= -.14827393E+04  d E =-.311496E-18  mag=    26.0000
   1 F= -.14826937E+04 E0= -.14826937E+04  d E =-.481769E-16  mag=    26.0000
   1 F= -.14827466E+04 E0= -.14827466E+04  d E =-.456516E-30  mag=    26.0000
   1 F= -.14827365E+04 E0= -.14827365E+04  d E =-.577615E-15  mag=    26.0000
   1 F= -.14827491E+04 E0= -.14827491E+04  d E =-.156736E-19  mag=    26.0000
   1 F= -.14827401E+04 E0= -.14827401E+04  d E =-.441661E-30  mag=    26.0000
   1 F= -.14827523E+04 E0= -.14827523E+04  d E =-.380829E-25  mag=    26.0000

       N       E                     dE             d eps       ncg     rms          rms(c)
DAV:   1    -0.148275225457E+04   -0.14828E+04   -0.23825E-03   840   0.398E-01    0.131E-01
DAV:   2    -0.148275230715E+04   -0.52584E-04   -0.54189E-04   752   0.160E-01    0.108E-01
DAV:   3    -0.148275234041E+04   -0.33255E-04   -0.33630E-04   728   0.205E-01
   1 F= -.14827523E+04 E0= -.14827523E+04  d E =-.380829E-25  mag=    26.0000

  free  energy   TOTEN  =     -1482.75234041 eV
  energy  without entropy=    -1482.75234041  energy(sigma->0) =    -1482.75234041
```

It has 2 holes more than the nominal charges would give. It started from the perfect crystal's positions, with the bonds round one or two ions bent to hold the extra charge, slightly shaken. In 76 steps F fell by 7.94 eV, E0 ended at −1482.7523 eV, and the largest force ended at 0.178 eV/Å. The cell's moment is 26.00 μB, against 24.00 without the defect. The last 42 of those steps, a run of their own, took 450 min of wall time on 16 CPU cores.

Its atoms are O 1 to 72, As 73 to 84, Eu 85 to 88 and W 89 to 99. These are the relaxed atoms nearest to the defect, and any others that moved far, with the moments that VASP found in their spheres.

| Atom | From the defect (Å) | Offset x, y, z (Å) | Moved (Å) | Moment (μB) |
|---|---|---|---|---|
| O40 | 1.90 | 0.24 −1.89 0.08 | 0.16 | 0.13 |
| O71 | 1.91 | −1.30 −0.69 1.22 | 0.64 | 1.41 |
| O26 | 2.06 | 1.36 0.35 1.51 | 0.37 | −0.02 |
| O1 | 2.08 | −0.39 2.01 −0.41 | 0.30 | 0.01 |
| O49 | 2.18 | −0.66 −0.21 −2.06 | 0.32 | 0.00 |
| O14 | 2.34 | 1.72 0.03 −1.58 | 0.16 | 0.00 |
| As77 | 3.20 | 0.84 0.29 3.08 | 1.23 | 0.00 |
| As75 | 3.24 | 0.81 3.06 −0.69 | 0.23 | 0.00 |
| As80 | 3.25 | 0.94 −0.17 −3.11 | 0.30 | 0.00 |
| As81 | 3.38 | 0.94 −3.18 −0.66 | 0.15 | 0.01 |
| As79 | 3.48 | −2.21 0.04 −2.68 | 0.18 | 0.00 |
| O42 | 3.61 | −2.92 1.26 −1.71 | 0.16 | 0.00 |
| O9 | 3.70 | 2.33 2.87 −0.03 | 0.13 | −0.01 |
| O23 | 3.75 | −0.45 1.37 3.46 | 0.16 | 0.00 |
| O32 | 6.36 | 1.32 0.14 6.22 | 0.30 | 0.00 |

VASP's levels round the last filled one were these, in eV.

```
 spin component 1
 k-point     1 :       0.2300    0.3120   -0.2080
  band No.  band energies     occupation
    323       0.5971      1.00000
    324       0.6536      1.00000
    325       0.8368      1.00000
    326       0.9529      1.00000
    327       1.1937      1.00000
    328       1.3268      1.00000
    329       3.4375      0.00000
    330       3.6953      0.00000
    331       3.7359      0.00000
    332       3.8033      0.00000
    333       3.8215      0.00000
    334       3.8655      0.00000
 spin component 2
 k-point     1 :       0.2300    0.3120   -0.2080
  band No.  band energies     occupation
    297       0.5917      1.00000
    298       0.6673      1.00000
    299       0.9950      1.00000
    300       1.0919      1.00000
    301       1.1971      1.00000
    302       1.3334      1.00000
    303       2.4267      0.00000
    304       2.5631      0.00000
    305       3.4512      0.00000
    306       3.7538      0.00000
    307       3.8824      0.00000
    308       3.9968      0.00000
```

The mean potential at the atoms differs from the perfect cell's so that +0.072 eV is added to each, and the perfect cell's highest filled level, 0.497 eV, is taken away. The shares are from VASP's projections on the atoms.

| Spin | Band | Level (eV) | Filling | Atoms spanned | Largest shares |
|---|---|---|---|---|---|
| up | 323 | 0.17 | 1.00 | 10.7 | O34 21%, O30 15%, O25 10% |
| up | 324 | 0.23 | 1.00 | 8.3 | O32 26%, O28 13%, O26 12% |
| up | 325 | 0.41 | 1.00 | 2.3 | O40 65%, O45 6%, O37 5% |
| up | 326 | 0.53 | 1.00 | 2.1 | O40 67%, O45 13%, O54 6% |
| up | 327 | 0.77 | 1.00 | 2.1 | O1 68%, O9 6%, O49 4% |
| up | 328 | 0.90 | 1.00 | 2 | O1 70%, O9 9%, As75 4% |
| up | 329 | 3.01 | 0.00 | 4 | W97 45%, W98 21%, O70 4% |
| down | 297 | 0.17 | 1.00 | 10.2 | O34 22%, O30 15%, O25 10% |
| down | 298 | 0.24 | 1.00 | 7.9 | O32 25%, O26 16%, O28 14% |
| down | 299 | 0.57 | 1.00 | 2.4 | O40 64%, O37 6%, O71 5% |
| down | 300 | 0.67 | 1.00 | 2.1 | O40 68%, O45 10%, O54 6% |
| down | 301 | 0.77 | 1.00 | 2.1 | O1 69%, O9 6%, O49 4% |
| down | 302 | 0.91 | 1.00 | 2 | O1 71%, O9 9%, As75 4% |
| down | 303 | 2.00 | 0.00 | 1.5 | O71 81%, W98 7% |
| down | 304 | 2.14 | 0.00 | 1.8 | O71 74%, O40 11%, As81 3% |
| down | 305 | 3.03 | 0.00 | 3.8 | W97 46%, W98 20%, O70 4% |

VASP's potentials at the atoms were these, in eV.

```
       1 -74.8833       2 -76.9733       3 -77.3745       4 -77.0851       5 -77.4706
       6 -77.5003       7 -76.6876       8 -77.1019       9 -75.7167      10 -76.3136
      11 -76.3699      12 -76.5475      13 -77.1659      14 -76.7142      15 -76.7176
      16 -76.7622      17 -77.3542      18 -76.5943      19 -77.4101      20 -77.3770
      21 -77.4890      22 -77.5207      23 -77.3479      24 -77.5588      25 -76.5660
      26 -76.0292      27 -76.4600      28 -76.7321      29 -76.4377      30 -76.6473
      31 -77.3567      32 -76.1678      33 -76.8080      34 -76.0948      35 -76.9559
      36 -76.8924      37 -76.9532      38 -77.4078      39 -77.2677      40 -75.3415
      41 -77.5354      42 -77.4079      43 -76.8127      44 -76.7068      45 -75.9421
      46 -77.2931      47 -76.4082      48 -76.6541      49 -76.9561      50 -77.7037
      51 -77.1763      52 -77.3442      53 -76.7091      54 -76.7050      55 -77.6721
      56 -77.6947      57 -77.7110      58 -77.3768      59 -77.6531      60 -77.2716
      61 -77.2133      62 -76.7995      63 -76.5244      64 -77.4680      65 -76.5683
      66 -77.0338      67 -76.8629      68 -77.9348      69 -77.4101      70 -77.6710
      71 -77.6714      72 -77.2568      73 -58.8464      74 -59.4542      75 -57.7315
      76 -59.0465      77 -58.8057      78 -58.9257      79 -58.8862      80 -59.0721
      81 -58.0012      82 -58.9775      83 -59.5951      84 -59.0698      85 -49.9007
      86 -49.3993      87 -49.7900      88 -49.7609      89 -51.0422      90 -51.0668
      91 -51.0417      92 -51.0703      93 -51.0567      94 -51.4890      95 -51.4272
      96 -51.0882      97 -51.6540      98 -51.4149      99 -51.1191
```

O71, 1.9 Å away, lies 2.4 V from the far atoms' median, and its moment has gone from −0.01 to 1.41 μB, so it holds a carrier. So the alignment leaves out O65, O66 and Eu88. O32, 6.4 Å away, lies 1.8 V from the far atoms' median. So the alignment leaves out O32, W92 and W99.

The point-charge model gives +1.894 eV for the images. Beyond 3.71 Å the 80 remaining far atoms' potentials differ from the model's by −0.021 V, with a scatter of 0.356 V. So E_corr = 1.894 − (−4)(−0.021) = +1.811 eV.

E_defect − E_perfect = −1482.7523 − (−1555.8197) = 73.067 eV.

The error bar lacks the part for the sampling of k, which wasn't measured. The error bar is √(0.000² + 1.425² + 0.011²), which is rounded to 1.43 eV.

Against the pure elements, with E_F = 0, E_f = 73.067 + (1.811) + (−51.384) + (−4)(0.546) = 21.31 ± 1.43 eV. It becomes 21.31 + (−9.17) = 12.14 eV when O-rich and 21.31 + (−5.51) = 15.80 eV when O-poor.

##### Its transition levels

Its lowest states cross where E_F = (21.31 − (20.42))/1 = 0.89 eV, from −3 to −4. This leaves out charges −6 and −5, for which no run reached a usable energy, and which could add a level or replace one.

#### The W interstitial, from void 3

##### Charge +6

VASP printed this energy after each step of the relaxation, in eV, and then these last iterations.

```
   1 F= -.16164406E+04 E0= -.16164352E+04  d E =-.107642E-01  mag=    24.0000
   1 F= -.16192835E+04 E0= -.16192778E+04  d E =-.161928E+04  mag=    24.0000
   2 F= -.16196870E+04 E0= -.16196870E+04  d E =-.161969E+04  mag=    24.0000
   3 F= -.16186446E+04 E0= -.16186446E+04  d E =-.161864E+04  mag=    24.0000
   4 F= -.16210014E+04 E0= -.16210014E+04  d E =-.162100E+04  mag=    24.0000
   5 F= -.16209270E+04 E0= -.16209270E+04  d E =-.162093E+04  mag=    24.0000
   6 F= -.16215674E+04 E0= -.16215674E+04  d E =-.162157E+04  mag=    24.0000
   7 F= -.16211130E+04 E0= -.16211130E+04  d E =-.162111E+04  mag=    24.0000
   8 F= -.16218620E+04 E0= -.16218620E+04  d E =-.162186E+04  mag=    24.0000
   9 F= -.16219302E+04 E0= -.16219302E+04  d E =-.162193E+04  mag=    24.0000
  10 F= -.16216607E+04 E0= -.16216607E+04  d E =-.162166E+04  mag=    24.0000
  11 F= -.16221192E+04 E0= -.16221192E+04  d E =-.162212E+04  mag=    24.0000
  12 F= -.16222058E+04 E0= -.16222058E+04  d E =-.162221E+04  mag=    24.0000
  13 F= -.16219446E+04 E0= -.16219446E+04  d E =-.162194E+04  mag=    24.0000
  14 F= -.16222682E+04 E0= -.16222682E+04  d E =-.162227E+04  mag=    24.0000
  15 F= -.16222836E+04 E0= -.16222836E+04  d E =-.162228E+04  mag=    24.0000
  16 F= -.16222661E+04 E0= -.16222661E+04  d E =-.162227E+04  mag=    24.0000
  17 F= -.16222734E+04 E0= -.16222734E+04  d E =-.162227E+04  mag=    24.0000
  18 F= -.16222611E+04 E0= -.16222611E+04  d E =-.162226E+04  mag=    24.0000
  19 F= -.16222552E+04 E0= -.16222552E+04  d E =-.162226E+04  mag=    24.0000
  20 F= -.16222262E+04 E0= -.16222262E+04  d E =-.162223E+04  mag=    24.0000
  21 F= -.16223484E+04 E0= -.16223484E+04  d E =-.162235E+04  mag=    24.0000
  22 F= -.16223643E+04 E0= -.16223643E+04  d E =-.162236E+04  mag=    24.0000
  23 F= -.16223377E+04 E0= -.16223377E+04  d E =-.162234E+04  mag=    24.0000
  24 F= -.16223946E+04 E0= -.16223946E+04  d E =-.162239E+04  mag=    24.0000
  25 F= -.16223975E+04 E0= -.16223975E+04  d E =-.162240E+04  mag=    24.0000
  26 F= -.16222984E+04 E0= -.16222984E+04  d E =-.162230E+04  mag=    24.0000
  27 F= -.16224164E+04 E0= -.16224164E+04  d E =-.162242E+04  mag=    24.0000
  28 F= -.16223755E+04 E0= -.16223755E+04  d E =-.162238E+04  mag=    24.0000
  29 F= -.16224425E+04 E0= -.16224425E+04  d E =-.162244E+04  mag=    24.0000
  30 F= -.16224432E+04 E0= -.16224432E+04  d E =-.162244E+04  mag=    24.0000
  31 F= -.16224380E+04 E0= -.16224380E+04  d E =-.162244E+04  mag=    24.0000
  32 F= -.16224363E+04 E0= -.16224363E+04  d E =-.162244E+04  mag=    24.0000
  33 F= -.16224105E+04 E0= -.16224105E+04  d E =-.162241E+04  mag=    24.0000
  34 F= -.16224705E+04 E0= -.16224705E+04  d E =-.162247E+04  mag=    24.0000
  35 F= -.16224497E+04 E0= -.16224497E+04  d E =-.162245E+04  mag=    24.0000
  36 F= -.16224757E+04 E0= -.16224757E+04  d E =-.162248E+04  mag=    24.0000
  37 F= -.16224775E+04 E0= -.16224775E+04  d E =-.162248E+04  mag=    24.0000
  38 F= -.16224453E+04 E0= -.16224453E+04  d E =-.162245E+04  mag=    24.0000
  39 F= -.16224891E+04 E0= -.16224891E+04  d E =-.162249E+04  mag=    24.0000
  40 F= -.16224927E+04 E0= -.16224927E+04  d E =-.162249E+04  mag=    24.0000
  41 F= -.16224823E+04 E0= -.16224823E+04  d E =-.162248E+04  mag=    24.0000
  42 F= -.16224620E+04 E0= -.16224620E+04  d E =-.162246E+04  mag=    24.0000
   1 F= -.16224905E+04 E0= -.16224905E+04  d E =-.349696E-46  mag=    24.0000
   1 F= -.16224985E+04 E0= -.16224985E+04  d E =-.277003E-26  mag=    24.0000
   1 F= -.16223265E+04 E0= -.16223265E+04  d E =-.162233E+04  mag=    24.0000
   2 F= -.16225212E+04 E0= -.16225212E+04  d E =-.162252E+04  mag=    24.0000
   3 F= -.16224868E+04 E0= -.16224868E+04  d E =-.162249E+04  mag=    24.0000
   4 F= -.16225308E+04 E0= -.16225308E+04  d E =-.162253E+04  mag=    24.0000
   5 F= -.16225284E+04 E0= -.16225284E+04  d E =-.162253E+04  mag=    24.0000
   6 F= -.16225361E+04 E0= -.16225361E+04  d E =-.162254E+04  mag=    24.0000
   7 F= -.16224514E+04 E0= -.16224514E+04  d E =-.162245E+04  mag=    24.0000
   8 F= -.16225185E+04 E0= -.16225185E+04  d E =-.162252E+04  mag=    24.0000
   9 F= -.16225135E+04 E0= -.16225135E+04  d E =-.162251E+04  mag=    24.0000
  10 F= -.16225365E+04 E0= -.16225365E+04  d E =-.162254E+04  mag=    24.0000
  11 F= -.16225345E+04 E0= -.16225345E+04  d E =-.162253E+04  mag=    24.0000
  12 F= -.16225265E+04 E0= -.16225265E+04  d E =-.162253E+04  mag=    24.0000
   1 F= -.16225396E+04 E0= -.16225396E+04  d E =-.599535E-41  mag=    24.0000

       N       E                     dE             d eps       ncg     rms          rms(c)
DAV:   1    -0.162253947687E+04   -0.16225E+04   -0.33506E-03   896   0.480E-01    0.107E-01
DAV:   2    -0.162253958018E+04   -0.10331E-03   -0.10031E-03   840   0.302E-01    0.112E-01
DAV:   3    -0.162253964556E+04   -0.65379E-04   -0.66526E-04   776   0.291E-01
   1 F= -.16225396E+04 E0= -.16225396E+04  d E =-.599535E-41  mag=    24.0000

  free  energy   TOTEN  =     -1622.53964556 eV
  energy  without entropy=    -1622.53964556  energy(sigma->0) =    -1622.53964556
```

At this charge every ion could keep its nominal one. It started from PET-OMat's structure, slightly shaken. In 58 steps F fell by 6.10 eV, E0 ended at −1622.5396 eV, and the largest force ended at 0.615 eV/Å. The cell's moment is 24.00 μB, against 24.00 without the defect. The last 14 of those steps, a run of their own, and the second sampling of k took 164 min of wall time on 16 CPU cores.

Its atoms are O 1 to 72, As 73 to 84, Eu 85 to 88 and W 89 to 101. These are the relaxed atoms nearest to the defect, and any others that moved far, with the moments that VASP found in their spheres.

| Atom | From the defect (Å) | Offset x, y, z (Å) | Moved (Å) | Moment (μB) |
|---|---|---|---|---|
| W101 (the defect's) | 0.00 | 0.00 0.00 0.00 |  | 0.00 |
| O48 | 1.81 | 0.93 −1.21 0.97 | 0.81 | 0.00 |
| O8 | 1.81 | −1.58 −0.88 −0.06 | 1.30 | −0.01 |
| O69 | 1.89 | 0.47 −0.98 −1.55 | 0.96 | 0.00 |
| O53 | 2.05 | 1.47 1.32 −0.54 | 0.59 | 0.00 |
| O47 | 2.13 | −0.03 1.41 1.60 | 0.94 | −0.01 |
| O63 | 2.20 | −1.02 1.63 −1.06 | 0.67 | −0.01 |
| O39 | 3.33 | 2.54 0.30 2.13 | 0.19 | 0.00 |
| O43 | 3.43 | −2.79 1.67 1.07 | 0.40 | 0.00 |
| O56 | 3.45 | −0.12 0.56 −3.40 | 0.44 | 0.00 |
| Eu85 | 3.54 | −0.91 −3.36 0.65 | 0.52 | 5.82 |
| As84 | 3.62 | −2.43 1.72 −2.05 | 0.32 | 0.00 |
| W98 | 3.63 | 0.17 −1.29 −3.39 | 0.30 | 0.00 |
| As79 | 3.65 | 0.07 1.38 3.37 | 0.46 | 0.00 |
| O58 | 3.71 | 3.33 −0.14 −1.64 | 0.55 | 0.00 |
| Eu87 | 3.71 | −0.73 3.60 0.51 | 0.38 | 5.81 |
| O46 | 3.81 | −1.82 −2.14 2.57 | 0.41 | −0.01 |
| O52 | 3.98 | 0.94 −1.73 3.46 | 0.32 | 0.00 |
| O24 | 4.53 | 0.01 −3.21 −3.20 | 0.75 | 0.00 |
| O44 | 4.62 | 4.26 1.78 −0.17 | 0.39 | −0.01 |
| O49 | 4.64 | 1.58 1.28 4.16 | 0.34 | 0.00 |
| As82 | 4.64 | 0.75 1.82 −4.20 | 0.37 | 0.00 |
| O22 | 4.65 | −3.13 −3.19 −1.27 | 0.95 | 0.00 |
| O17 | 4.89 | 1.78 −4.54 −0.31 | 0.30 | 0.00 |

VASP's levels round the last filled one were these, in eV.

```
 spin component 1
 k-point     1 :       0.2300    0.3120   -0.2080
  band No.  band energies     occupation
    323       0.6225      1.00000
    324       0.6838      1.00000
    325       0.7312      1.00000
    326       0.8036      1.00000
    327       0.8918      1.00000
    328       0.9451      1.00000
    329       2.8833      0.00000
    330       3.2896      0.00000
    331       3.4860      0.00000
    332       3.6733      0.00000
    333       3.7740      0.00000
    334       3.8788      0.00000
 spin component 2
 k-point     1 :       0.2300    0.3120   -0.2080
  band No.  band energies     occupation
    299       0.6145      1.00000
    300       0.6754      1.00000
    301       0.7205      1.00000
    302       0.7920      1.00000
    303       0.8761      1.00000
    304       0.9345      1.00000
    305       2.8840      0.00000
    306       3.2932      0.00000
    307       3.4917      0.00000
    308       3.7855      0.00000
    309       3.8857      0.00000
    310       3.9613      0.00000
```

The mean potential at the atoms differs from the perfect cell's so that −0.050 eV is added to each, and the perfect cell's highest filled level, 0.497 eV, is taken away. The shares are from VASP's projections on the atoms.

| Spin | Band | Level (eV) | Filling | Atoms spanned | Largest shares |
|---|---|---|---|---|---|
| up | 324 | 0.14 | 1.00 | 17.1 | O45 18%, O71 8%, O65 6% |
| up | 325 | 0.18 | 1.00 | 19.4 | O16 10%, O18 9%, O15 8% |
| up | 326 | 0.26 | 1.00 | 10.2 | O45 24%, O61 12%, O66 12% |
| up | 327 | 0.34 | 1.00 | 4.4 | O9 46%, O71 7%, O1 7% |
| up | 328 | 0.40 | 1.00 | 4.6 | O9 44%, O25 11%, O30 9% |
| up | 329 | 2.34 | 0.00 | 4 | W101 47%, W98 13%, W96 7% |
| up | 330 | 2.74 | 0.00 | 4.4 | W101 45%, W98 10%, W96 8% |
| up | 331 | 2.94 | 0.00 | 5 | W96 35%, W101 26%, O48 5% |
| up | 332 | 3.13 | 0.00 | 1.1 | Eu87 93% |
| up | 333 | 3.23 | 0.00 | 3.3 | W94 53%, Eu85 7%, O31 6% |
| down | 300 | 0.13 | 1.00 | 16.4 | O45 19%, O71 8%, O65 6% |
| down | 301 | 0.17 | 1.00 | 19.3 | O16 11%, O18 9%, O15 8% |
| down | 302 | 0.24 | 1.00 | 10.9 | O45 22%, O61 12%, O66 12% |
| down | 303 | 0.33 | 1.00 | 4.4 | O9 45%, O71 7%, O1 7% |
| down | 304 | 0.39 | 1.00 | 4.7 | O9 43%, O25 11%, O30 9% |
| down | 305 | 2.34 | 0.00 | 4 | W101 47%, W98 13%, W96 7% |
| down | 306 | 2.75 | 0.00 | 4.3 | W101 45%, W98 10%, W96 7% |
| down | 307 | 2.94 | 0.00 | 4.9 | W96 36%, W101 26%, O48 5% |
| down | 308 | 3.24 | 0.00 | 2.7 | W94 60%, O31 6%, O55 6% |

VASP's potentials at the atoms were these, in eV.

```
       1 -76.6118       2 -76.9292       3 -76.7805       4 -76.6458       5 -77.0819
       6 -77.1579       7 -76.3811       8 -77.5614       9 -75.3919      10 -76.3296
      11 -76.1602      12 -76.3588      13 -77.3281      14 -77.1798      15 -76.3116
      16 -76.7567      17 -77.5746      18 -76.2795      19 -77.4060      20 -77.2415
      21 -77.1301      22 -77.7246      23 -77.1207      24 -77.6291      25 -76.3190
      26 -76.3055      27 -75.9443      28 -76.7947      29 -76.1973      30 -76.1759
      31 -78.2735      32 -77.3095      33 -76.7591      34 -76.9818      35 -76.2702
      36 -76.5704      37 -76.6467      38 -76.8161      39 -76.9468      40 -76.6476
      41 -77.4141      42 -77.0349      43 -76.7721      44 -76.9703      45 -75.6978
      46 -76.3087      47 -77.3349      48 -77.8839      49 -76.9689      50 -77.1513
      51 -76.6410      52 -76.8533      53 -77.3534      54 -77.4964      55 -77.7826
      56 -77.3106      57 -77.1442      58 -77.2685      59 -77.1174      60 -77.1643
      61 -76.4623      62 -76.2595      63 -77.3829      64 -77.4408      65 -75.8340
      66 -76.1815      67 -76.8435      68 -77.2067      69 -77.7087      70 -77.7863
      71 -76.1849      72 -76.5805      73 -58.5453      74 -58.8582      75 -57.9457
      76 -58.8922      77 -58.8491      78 -58.6525      79 -58.8924      80 -58.7223
      81 -58.2532      82 -58.3948      83 -58.9490      84 -58.9760      85 -49.5900
      86 -49.2642      87 -49.8983      88 -49.0248      89 -50.7480      90 -50.7311
      91 -50.4715      92 -50.9395      93 -50.4425      94 -51.6575      95 -50.8870
      96 -51.4893      97 -50.3777      98 -51.6674      99 -50.5430     100 -51.5903
     101 -52.2466
```

O8, 1.8 Å away, lies 2.1 V from the far atoms' median. So the alignment leaves out O22, W94, O46, O55 and O68. O53, 2.0 Å away, lies 2.0 V from the far atoms' median. So the alignment leaves out W100. O48, 1.8 Å away, lies 1.5 V from the far atoms' median. So the alignment leaves out O52 and W96.

The point-charge model gives +4.261 eV for the images. Beyond 3.71 Å the 79 remaining far atoms' potentials differ from the model's by +0.153 V, with a scatter of 0.435 V. So E_corr = 4.261 − (+6)(0.153) = +3.343 eV.

E_defect − E_perfect = −1622.5396 − (−1555.8197) = −66.720 eV.

With the second sampling of k the same atoms gave this.

```
   1 F= -.16228228E+04 E0= -.16228228E+04  d E =-.191541E-12  mag=    24.0000
```

There the difference is −1622.8228 − (−1556.1450) = −66.678 eV. The error bar is √(0.042² + 2.607² + 0.006²), which is rounded to 2.61 eV.

Against the pure elements, with E_F = 0, E_f = −66.720 + (3.343) − (−51.384) + (+6)(0.546) = −8.72 ± 2.61 eV. It becomes −8.72 − (−9.17) = 0.46 eV when O-rich and −8.72 − (−5.51) = −3.20 eV when O-poor.

##### Charge +5

VASP printed this energy after each step of the relaxation, in eV, and then these last iterations.

```
   1 F= -.16130164E+04 E0= -.16130133E+04  d E =-.615159E-02  mag=    25.0000
   1 F= -.16125867E+04 E0= -.16125830E+04  d E =-.161259E+04  mag=    17.0000
   2 F= -.16117627E+04 E0= -.16117605E+04  d E =-.161176E+04  mag=    17.0000
   3 F= -.16141648E+04 E0= -.16141610E+04  d E =-.161416E+04  mag=    17.0000
   4 F= -.16153769E+04 E0= -.16153769E+04  d E =-.161538E+04  mag=    17.0000
   5 F= -.16139969E+04 E0= -.16139969E+04  d E =-.161400E+04  mag=    17.0000
   6 F= -.16157553E+04 E0= -.16157553E+04  d E =-.161576E+04  mag=    17.0000
   7 F= -.16160089E+04 E0= -.16160089E+04  d E =-.161601E+04  mag=    17.0000
   8 F= -.16157241E+04 E0= -.16157241E+04  d E =-.161572E+04  mag=    17.0000
   9 F= -.16164783E+04 E0= -.16164783E+04  d E =-.161648E+04  mag=    17.0000
  10 F= -.16162747E+04 E0= -.16162747E+04  d E =-.161627E+04  mag=    17.0000
  11 F= -.16166727E+04 E0= -.16166727E+04  d E =-.161667E+04  mag=    17.0000
  12 F= -.16167402E+04 E0= -.16167402E+04  d E =-.161674E+04  mag=    17.0000
  13 F= -.16164830E+04 E0= -.16164830E+04  d E =-.161648E+04  mag=    17.0000
  14 F= -.16168688E+04 E0= -.16168688E+04  d E =-.161687E+04  mag=    17.0000
  15 F= -.16168722E+04 E0= -.16168722E+04  d E =-.161687E+04  mag=    17.0000
  16 F= -.16168550E+04 E0= -.16168550E+04  d E =-.161686E+04  mag=    17.0000
  17 F= -.16168566E+04 E0= -.16168566E+04  d E =-.161686E+04  mag=    17.0000
  18 F= -.16168816E+04 E0= -.16168816E+04  d E =-.161688E+04  mag=    17.0000
  19 F= -.16168908E+04 E0= -.16168908E+04  d E =-.161689E+04  mag=    17.0000
  20 F= -.16169168E+04 E0= -.16169168E+04  d E =-.161692E+04  mag=    17.0000
  21 F= -.16169672E+04 E0= -.16169672E+04  d E =-.161697E+04  mag=    17.0000
  22 F= -.16169363E+04 E0= -.16169363E+04  d E =-.161694E+04  mag=    17.0000
  23 F= -.16169633E+04 E0= -.16169633E+04  d E =-.161696E+04  mag=    17.0000
  24 F= -.16170013E+04 E0= -.16170013E+04  d E =-.161700E+04  mag=    17.0000
  25 F= -.16169718E+04 E0= -.16169718E+04  d E =-.161697E+04  mag=    17.0000
  26 F= -.16170566E+04 E0= -.16170566E+04  d E =-.161706E+04  mag=    17.0000
  27 F= -.16170672E+04 E0= -.16170672E+04  d E =-.161707E+04  mag=    17.0000
  28 F= -.16170571E+04 E0= -.16170571E+04  d E =-.161706E+04  mag=    17.0000
  29 F= -.16170625E+04 E0= -.16170625E+04  d E =-.161706E+04  mag=    17.0000
  30 F= -.16169985E+04 E0= -.16169985E+04  d E =-.161700E+04  mag=    17.0000
  31 F= -.16170916E+04 E0= -.16170916E+04  d E =-.161709E+04  mag=    17.0000
  32 F= -.16170709E+04 E0= -.16170709E+04  d E =-.161707E+04  mag=    17.0000
  33 F= -.16171002E+04 E0= -.16171002E+04  d E =-.161710E+04  mag=    17.0000
  34 F= -.16170577E+04 E0= -.16170577E+04  d E =-.161706E+04  mag=    17.0000
  35 F= -.16171018E+04 E0= -.16171018E+04  d E =-.161710E+04  mag=    17.0000
  36 F= -.16170660E+04 E0= -.16170660E+04  d E =-.161707E+04  mag=    17.0000
  37 F= -.16171057E+04 E0= -.16171057E+04  d E =-.161711E+04  mag=    17.0000
  38 F= -.16170817E+04 E0= -.16170817E+04  d E =-.161708E+04  mag=    17.0000
  39 F= -.16171086E+04 E0= -.16171086E+04  d E =-.161711E+04  mag=    17.0000
  40 F= -.16170794E+04 E0= -.16170794E+04  d E =-.161708E+04  mag=    17.0000
  41 F= -.16171080E+04 E0= -.16171080E+04  d E =-.161711E+04  mag=    17.0000
  42 F= -.16170992E+04 E0= -.16170992E+04  d E =-.161710E+04  mag=    17.0000
  43 F= -.16170413E+04 E0= -.16170413E+04  d E =-.161704E+04  mag=    17.0000
  44 F= -.16171002E+04 E0= -.16171002E+04  d E =-.161710E+04  mag=    17.0000
   1 F= -.16171149E+04 E0= -.16171149E+04  d E =-.370558E-13  mag=    17.0000
   1 F= -.16169171E+04 E0= -.16169171E+04  d E =-.673203E-14  mag=    17.0000
   1 F= -.16170833E+04 E0= -.16170833E+04  d E =-.238998E-14  mag=    17.0000
   1 F= -.16170982E+04 E0= -.16170982E+04  d E =-.681532E-14  mag=    17.0000
   1 F= -.16170838E+04 E0= -.16170838E+04  d E =-.429085E-21  mag=    17.0000
   1 F= -.16171022E+04 E0= -.16171022E+04  d E =-.550226E-14  mag=    17.0000
   1 F= -.16170947E+04 E0= -.16170947E+04  d E =-.182004E-64  mag=    17.0000
   1 F= -.16171101E+04 E0= -.16171101E+04  d E =-.180640E-63  mag=    17.0000
   1 F= -.16200909E+04 E0= -.16200909E+04  d E =-.143358E-26  mag=    25.0000
   1 F= -.16199230E+04 E0= -.16199230E+04  d E =-.161992E+04  mag=    25.0000
   2 F= -.16200951E+04 E0= -.16200951E+04  d E =-.162010E+04  mag=    25.0000
   3 F= -.16199647E+04 E0= -.16199647E+04  d E =-.161996E+04  mag=    25.0000
   4 F= -.16200876E+04 E0= -.16200876E+04  d E =-.162009E+04  mag=    25.0000
   5 F= -.16200512E+04 E0= -.16200512E+04  d E =-.162005E+04  mag=    25.0000
   6 F= -.16200933E+04 E0= -.16200933E+04  d E =-.162009E+04  mag=    25.0000
   7 F= -.16200746E+04 E0= -.16200746E+04  d E =-.162007E+04  mag=    25.0000
   8 F= -.16200980E+04 E0= -.16200980E+04  d E =-.162010E+04  mag=    25.0000
   9 F= -.16200556E+04 E0= -.16200556E+04  d E =-.162006E+04  mag=    25.0000
  10 F= -.16201092E+04 E0= -.16201092E+04  d E =-.162011E+04  mag=    25.0000
  11 F= -.16201059E+04 E0= -.16201059E+04  d E =-.162011E+04  mag=    25.0000
  12 F= -.16200669E+04 E0= -.16200669E+04  d E =-.162007E+04  mag=    25.0000
  13 F= -.16201070E+04 E0= -.16201070E+04  d E =-.162011E+04  mag=    25.0000
  14 F= -.16201194E+04 E0= -.16201194E+04  d E =-.162012E+04  mag=    25.0000
  15 F= -.16200794E+04 E0= -.16200794E+04  d E =-.162008E+04  mag=    25.0000
  16 F= -.16201218E+04 E0= -.16201218E+04  d E =-.162012E+04  mag=    25.0000
  17 F= -.16200859E+04 E0= -.16200859E+04  d E =-.162009E+04  mag=    25.0000
  18 F= -.16201177E+04 E0= -.16201177E+04  d E =-.162012E+04  mag=    25.0000
  19 F= -.16201007E+04 E0= -.16201007E+04  d E =-.162010E+04  mag=    25.0000
  20 F= -.16201231E+04 E0= -.16201231E+04  d E =-.162012E+04  mag=    25.0000
  21 F= -.16200451E+04 E0= -.16200451E+04  d E =-.162005E+04  mag=    25.0000
   1 F= -.16201417E+04 E0= -.16201417E+04  d E =-.375450E-15  mag=    25.0000
   1 F= -.16196393E+04 E0= -.16196393E+04  d E =-.596105E-29  mag=    25.0000
   1 F= -.16201187E+04 E0= -.16201187E+04  d E =-.165467E-37  mag=    25.0000
   1 F= -.16201282E+04 E0= -.16201282E+04  d E =-.357175E-30  mag=    25.0000
   1 F= -.16201413E+04 E0= -.16201413E+04  d E =-.121688E-11  mag=    25.0000
   1 F= -.16201403E+04 E0= -.16201403E+04  d E =-.342831E-12  mag=    25.0000
   1 F= -.16201530E+04 E0= -.16201530E+04  d E =-.256731E-16  mag=    25.0000
   1 F= -.16201421E+04 E0= -.16201421E+04  d E =-.112324E-44  mag=    25.0000
   1 F= -.16201549E+04 E0= -.16201549E+04  d E =-.719550E-11  mag=    25.0000
   1 F= -.16201383E+04 E0= -.16201383E+04  d E =-.147677E-11  mag=    25.0000
   1 F= -.16201580E+04 E0= -.16201580E+04  d E =-.404919E-61  mag=    25.0000
   1 F= -.16201316E+04 E0= -.16201316E+04  d E =-.132856E-50  mag=    25.0000
   1 F= -.16201586E+04 E0= -.16201586E+04  d E =-.294766E-12  mag=    25.0000

       N       E                     dE             d eps       ncg     rms          rms(c)
DAV:   1    -0.162015851518E+04   -0.16202E+04   -0.19656E-03   944   0.381E-01    0.184E-01
DAV:   2    -0.162015856340E+04   -0.48213E-04   -0.50257E-04   752   0.167E-01    0.148E-01
DAV:   3    -0.162015859528E+04   -0.31881E-04   -0.32692E-04   712   0.197E-01
   1 F= -.16201586E+04 E0= -.16201586E+04  d E =-.294766E-12  mag=    25.0000

  free  energy   TOTEN  =     -1620.15859528 eV
  energy  without entropy=    -1620.15859528  energy(sigma->0) =    -1620.15859528
```

It has 1 electron more than the nominal charges would give. It started from PET-OMat's structure, with the bonds round one or two ions bent to hold the extra charge, slightly shaken. In 88 steps F fell by 7.14 eV, E0 ended at −1620.1586 eV, and the largest force ended at 0.098 eV/Å. The cell's moment is 25.00 μB, against 24.00 without the defect. The last 35 of those steps, a run of their own, and the second sampling of k took 243 min of wall time on 16 CPU cores.

Its atoms are O 1 to 72, As 73 to 84, Eu 85 to 88 and W 89 to 101. These are the relaxed atoms nearest to the defect, and any others that moved far, with the moments that VASP found in their spheres.

| Atom | From the defect (Å) | Offset x, y, z (Å) | Moved (Å) | Moment (μB) |
|---|---|---|---|---|
| W101 (the defect's) | 0.00 | 0.00 0.00 0.00 |  | 0.71 |
| O48 | 1.83 | 0.76 −1.33 1.01 | 0.65 | −0.03 |
| O53 | 1.85 | 1.35 1.19 −0.43 | 0.66 | −0.01 |
| O69 | 1.86 | −0.33 −1.27 −1.32 | 0.79 | 0.01 |
| O63 | 2.04 | −1.36 1.23 −0.88 | 1.01 | 0.00 |
| O47 | 2.27 | −0.19 1.51 1.68 | 0.71 | 0.01 |
| O39 | 3.15 | 2.21 0.22 2.24 | 0.11 | 0.00 |
| O56 | 3.25 | −0.58 0.40 −3.17 | 0.24 | 0.00 |
| O8 | 3.43 | −2.89 −1.85 −0.01 | 0.14 | −0.01 |
| O43 | 3.63 | −2.97 1.66 1.25 | 0.15 | 0.00 |
| W100 | 3.63 | 2.87 1.70 −1.43 | 0.39 | 0.14 |
| W98 | 3.67 | −0.44 −1.49 −3.32 | 0.16 | 0.01 |
| As84 | 3.68 | −2.81 1.44 −1.88 | 0.47 | 0.00 |
| As79 | 3.69 | −0.24 1.38 3.41 | 0.40 | 0.00 |
| Eu85 | 3.69 | −1.16 −3.45 0.58 | 0.35 | 5.82 |
| O58 | 3.71 | 3.47 −0.23 −1.28 | 1.20 | 0.00 |
| Eu87 | 3.73 | −1.17 3.50 0.54 | 0.38 | 5.81 |
| O67 | 3.83 | 1.73 1.49 −3.08 | 0.41 | 0.00 |
| O44 | 4.51 | 4.05 1.97 −0.18 | 0.72 | −0.01 |
| O24 | 4.65 | −0.50 −3.39 −3.15 | 0.72 | 0.00 |
| O19 | 4.65 | 2.55 3.53 −1.64 | 0.40 | 0.02 |
| O42 | 5.05 | −0.96 2.73 4.14 | 0.56 | 0.00 |
| As83 | 5.66 | −3.24 −1.48 −4.39 | 0.30 | 0.00 |
| O29 | 7.37 | 0.12 −4.98 −5.43 | 0.36 | −0.01 |

VASP's levels round the last filled one were these, in eV.

```
 spin component 1
 k-point     1 :       0.2300    0.3120   -0.2080
  band No.  band energies     occupation
    324       0.6332      1.00000
    325       0.7301      1.00000
    326       0.7796      1.00000
    327       0.7992      1.00000
    328       0.9172      1.00000
    329       2.1179      1.00000
    330       3.0432      0.00000
    331       3.2323      0.00000
    332       3.5665      0.00000
    333       3.6373      0.00000
    334       3.8043      0.00000
    335       3.9400      0.00000
 spin component 2
 k-point     1 :       0.2300    0.3120   -0.2080
  band No.  band energies     occupation
    299       0.5949      1.00000
    300       0.6266      1.00000
    301       0.7179      1.00000
    302       0.7625      1.00000
    303       0.7857      1.00000
    304       0.9063      1.00000
    305       3.1350      0.00000
    306       3.4164      0.00000
    307       3.5529      0.00000
    308       3.7605      0.00000
    309       3.8454      0.00000
    310       4.0543      0.00000
```

The mean potential at the atoms differs from the perfect cell's so that −0.074 eV is added to each, and the perfect cell's highest filled level, 0.497 eV, is taken away. The shares are from VASP's projections on the atoms.

| Spin | Band | Level (eV) | Filling | Atoms spanned | Largest shares |
|---|---|---|---|---|---|
| up | 325 | 0.16 | 1.00 | 8.5 | O45 22%, O61 18%, O66 16% |
| up | 326 | 0.21 | 1.00 | 6.7 | O9 36%, O4 6%, O1 5% |
| up | 327 | 0.23 | 1.00 | 13.9 | O7 13%, O27 11%, O12 11% |
| up | 328 | 0.35 | 1.00 | 5.8 | O9 37%, O25 13%, O30 12% |
| up | 329 | 1.55 | 1.00 | 2.5 | W101 61%, W100 12%, O53 5% |
| up | 330 | 2.47 | 0.00 | 4.5 | W101 43%, W96 16%, W100 11% |
| up | 331 | 2.66 | 0.00 | 4.1 | W101 45%, W100 17%, O48 6% |
| up | 332 | 2.99 | 0.00 | 1.2 | Eu87 93% |
| up | 333 | 3.07 | 0.00 | 4.6 | W96 43%, W101 14%, W100 7% |
| up | 334 | 3.23 | 0.00 | 4.2 | W98 47%, W101 8%, W96 4% |
| down | 301 | 0.15 | 1.00 | 8.6 | O45 22%, O61 18%, O66 17% |
| down | 302 | 0.19 | 1.00 | 6.1 | O9 38%, O4 6%, O1 6% |
| down | 303 | 0.21 | 1.00 | 14 | O7 13%, O27 11%, O12 11% |
| down | 304 | 0.33 | 1.00 | 5.7 | O9 37%, O25 13%, O30 12% |
| down | 305 | 2.56 | 0.00 | 5.2 | W101 34%, W100 22%, W96 16% |
| down | 306 | 2.84 | 0.00 | 5.8 | W101 28%, W100 23%, W96 20% |
| down | 307 | 2.98 | 0.00 | 3.7 | W101 48%, W100 16%, W98 8% |
| down | 308 | 3.19 | 0.00 | 6.2 | W96 30%, W101 24%, W98 8% |

VASP's potentials at the atoms were these, in eV.

```
       1 -76.6819       2 -76.8795       3 -76.8555       4 -76.6873       5 -77.0688
       6 -77.0826       7 -76.3148       8 -76.6527       9 -75.5024      10 -76.3771
      11 -75.9397      12 -76.2458      13 -77.0744      14 -77.1779      15 -76.3988
      16 -76.7172      17 -76.6594      18 -76.2670      19 -77.5611      20 -77.2546
      21 -77.1062      22 -77.0977      23 -77.2395      24 -77.5239      25 -76.3212
      26 -76.3761      27 -75.9253      28 -77.0359      29 -76.0363      30 -76.1193
      31 -77.5131      32 -77.9086      33 -76.7933      34 -77.0952      35 -76.2852
      36 -76.5415      37 -76.6873      38 -76.7961      39 -76.9479      40 -76.7450
      41 -77.5875      42 -77.0000      43 -76.9266      44 -77.1954      45 -75.7931
      46 -76.3790      47 -77.0445      48 -77.8337      49 -76.9955      50 -77.1521
      51 -76.5928      52 -76.8484      53 -78.2649      54 -77.5520      55 -77.2179
      56 -77.1897      57 -77.2186      58 -77.3252      59 -77.0801      60 -77.0697
      61 -76.4151      62 -76.2437      63 -77.6079      64 -77.2596      65 -75.8614
      66 -76.3126      67 -76.8842      68 -77.3388      69 -77.6636      70 -77.5518
      71 -76.2833      72 -76.5881      73 -58.4107      74 -58.9270      75 -58.0211
      76 -58.6825      77 -59.0683      78 -58.4300      79 -58.7994      80 -58.7454
      81 -58.3355      82 -58.4250      83 -59.0714      84 -59.0360      85 -49.3206
      86 -49.1762      87 -50.0097      88 -49.1594      89 -50.7138      90 -50.6381
      91 -50.4779      92 -51.0878      93 -50.4723      94 -50.8486      95 -50.8875
      96 -51.5920      97 -50.4782      98 -51.5674      99 -50.5957     100 -51.6774
     101 -51.5367
```

The point-charge model gives +2.959 eV for the images. Beyond 3.71 Å the 85 far atoms' potentials differ from the model's by +0.058 V, with a scatter of 0.387 V. So E_corr = 2.959 − (+5)(0.058) = +2.670 eV.

E_defect − E_perfect = −1620.1586 − (−1555.8197) = −64.339 eV.

With the second sampling of k the same atoms gave this.

```
   1 F= -.16204805E+04 E0= -.16204805E+04  d E =-.554743E-36  mag=    25.0000
```

There the difference is −1620.4805 − (−1556.1450) = −64.335 eV. The error bar is √(0.003² + 1.937² + 0.004²), which is rounded to 1.94 eV.

Against the pure elements, with E_F = 0, E_f = −64.339 + (2.670) − (−51.384) + (+5)(0.546) = −7.56 ± 1.94 eV. It becomes −7.56 − (−9.17) = 1.62 eV when O-rich and −7.56 − (−5.51) = −2.04 eV when O-poor.

##### Its transition levels

Its lowest states cross where E_F = (−7.56 − (−8.72))/1 = 1.16 eV, from +6 to +5. This leaves out charge +4, for which no run reached a usable energy, and which could add a level or replace one.

#### The W-on-Eu antisite, on site Eu1

##### Charge +3

VASP printed this energy after each step of the relaxation, in eV, and then these last iterations.

```
   1 F= -.15625193E+04 E0= -.15625152E+04  d E =-.819500E-02  mag=    18.0000
   1 F= -.15663000E+04 E0= -.15662954E+04  d E =-.156630E+04  mag=    18.0000
   2 F= -.15682538E+04 E0= -.15682538E+04  d E =-.156825E+04  mag=    18.0000
   3 F= -.15684625E+04 E0= -.15684625E+04  d E =-.156846E+04  mag=    18.0000
   4 F= -.15680250E+04 E0= -.15680250E+04  d E =-.156802E+04  mag=    18.0000
   5 F= -.15691806E+04 E0= -.15691806E+04  d E =-.156918E+04  mag=    18.0000
   6 F= -.15691531E+04 E0= -.15691531E+04  d E =-.156915E+04  mag=    18.0000
   7 F= -.15694982E+04 E0= -.15694982E+04  d E =-.156950E+04  mag=    18.0000
   8 F= -.15694994E+04 E0= -.15694994E+04  d E =-.156950E+04  mag=    18.0000
   9 F= -.15687807E+04 E0= -.15687807E+04  d E =-.156878E+04  mag=    18.0000
  10 F= -.15696717E+04 E0= -.15696717E+04  d E =-.156967E+04  mag=    18.0000
  11 F= -.15690361E+04 E0= -.15690361E+04  d E =-.156904E+04  mag=    18.0000
  12 F= -.15697195E+04 E0= -.15697195E+04  d E =-.156972E+04  mag=    18.0000
  13 F= -.15696766E+04 E0= -.15696766E+04  d E =-.156968E+04  mag=    18.0000
  14 F= -.15697996E+04 E0= -.15697996E+04  d E =-.156980E+04  mag=    18.0000
  15 F= -.15698007E+04 E0= -.15698007E+04  d E =-.156980E+04  mag=    18.0000
  16 F= -.15698052E+04 E0= -.15698052E+04  d E =-.156981E+04  mag=    18.0000
  17 F= -.15698019E+04 E0= -.15698019E+04  d E =-.156980E+04  mag=    18.0000
  18 F= -.15697959E+04 E0= -.15697959E+04  d E =-.156980E+04  mag=    18.0000
  19 F= -.15697435E+04 E0= -.15697435E+04  d E =-.156974E+04  mag=    18.0000
  20 F= -.15698313E+04 E0= -.15698313E+04  d E =-.156983E+04  mag=    18.0000
  21 F= -.15697960E+04 E0= -.15697960E+04  d E =-.156980E+04  mag=    18.0000
  22 F= -.15698593E+04 E0= -.15698593E+04  d E =-.156986E+04  mag=    18.0000
  23 F= -.15698420E+04 E0= -.15698420E+04  d E =-.156984E+04  mag=    18.0000
  24 F= -.15698349E+04 E0= -.15698349E+04  d E =-.156983E+04  mag=    18.0000
  25 F= -.15698040E+04 E0= -.15698040E+04  d E =-.156980E+04  mag=    18.0000
  26 F= -.15698602E+04 E0= -.15698602E+04  d E =-.156986E+04  mag=    18.0000
  27 F= -.15698474E+04 E0= -.15698474E+04  d E =-.156985E+04  mag=    18.0000
  28 F= -.15698258E+04 E0= -.15698258E+04  d E =-.156983E+04  mag=    18.0000
  29 F= -.15698708E+04 E0= -.15698708E+04  d E =-.156987E+04  mag=    18.0000
  30 F= -.15698282E+04 E0= -.15698282E+04  d E =-.156983E+04  mag=    18.0000
  31 F= -.15698788E+04 E0= -.15698788E+04  d E =-.156988E+04  mag=    18.0000
  32 F= -.15698589E+04 E0= -.15698589E+04  d E =-.156986E+04  mag=    18.0000
  33 F= -.15698682E+04 E0= -.15698682E+04  d E =-.156987E+04  mag=    18.0000
  34 F= -.15697929E+04 E0= -.15697929E+04  d E =-.156979E+04  mag=    18.0000
  35 F= -.15698663E+04 E0= -.15698663E+04  d E =-.156987E+04  mag=    18.0000
  36 F= -.15698521E+04 E0= -.15698521E+04  d E =-.156985E+04  mag=    18.0000
  37 F= -.15698643E+04 E0= -.15698643E+04  d E =-.156986E+04  mag=    18.0000
  38 F= -.15698662E+04 E0= -.15698662E+04  d E =-.156987E+04  mag=    18.0000
   1 F= -.15698777E+04 E0= -.15698777E+04  d E =-.135226E-31  mag=    18.0000

       N       E                     dE             d eps       ncg     rms          rms(c)
DAV:   1    -0.156987746909E+04   -0.15699E+04   -0.36285E-03   888   0.458E-01    0.136E-01
DAV:   2    -0.156987759196E+04   -0.12288E-03   -0.11762E-03   776   0.376E-01    0.157E-01
DAV:   3    -0.156987766719E+04   -0.75220E-04   -0.75769E-04   760   0.238E-01
   1 F= -.15698777E+04 E0= -.15698777E+04  d E =-.135226E-31  mag=    18.0000

  free  energy   TOTEN  =     -1569.87766719 eV
  energy  without entropy=    -1569.87766719  energy(sigma->0) =    -1569.87766719
```

At this charge every ion could keep its nominal one. It started from the perfect crystal's positions, slightly shaken. In 40 steps F fell by 7.36 eV, E0 ended at −1569.8777 eV, and the largest force ended at 0.412 eV/Å. The cell's moment is 18.00 μB, against 24.00 without the defect. The relaxation and the second sampling of k took 361 min of wall time on 16 CPU cores.

Its atoms are O 1 to 72, As 73 to 84, Eu 85 to 87 and W 88 to 100. These are the relaxed atoms nearest to the defect, and any others that moved far, with the moments that VASP found in their spheres.

| Atom | From the defect (Å) | Offset x, y, z (Å) | Moved (Å) | Moment (μB) |
|---|---|---|---|---|
| W94 (the defect's) | 0.00 | 0.00 0.00 0.00 | 0.45 | 0.00 |
| O44 | 1.81 | −1.27 1.08 −0.71 | 0.36 | 0.00 |
| O12 | 1.95 | 1.65 0.94 0.45 | 0.70 | 0.00 |
| O63 | 1.96 | −0.22 −1.26 −1.49 | 0.54 | 0.00 |
| O47 | 1.98 | 0.81 −1.25 1.31 | 0.43 | 0.00 |
| O10 | 2.10 | −0.78 0.92 1.72 | 0.22 | 0.00 |
| O43 | 2.15 | −1.60 −1.32 0.58 | 0.37 | 0.00 |
| O33 | 2.45 | 1.05 0.93 −2.01 | 0.20 | 0.00 |
| O53 | 3.22 | 2.54 −1.78 −0.87 | 0.27 | 0.00 |
| As84 | 3.44 | −1.64 −1.76 −2.46 | 0.34 | 0.00 |
| O58 | 3.51 | −2.74 −0.50 −2.14 | 0.44 | 0.00 |
| As79 | 3.54 | 0.81 −1.79 2.94 | 0.24 | 0.00 |
| As80 | 3.55 | −2.44 1.21 2.28 | 0.23 | 0.00 |
| W100 | 3.75 | −2.85 1.43 −1.97 | 0.07 | 0.00 |
| W89 | 3.83 | 3.28 1.29 1.50 | 0.37 | 0.00 |
| O42 | 3.90 | 0.03 −0.58 3.86 | 0.30 | 0.00 |
| O5 | 4.00 | 3.60 −0.61 1.63 | 0.33 | 0.00 |
| O55 | 4.26 | −2.28 −3.14 −1.76 | 0.43 | 0.00 |
| O38 | 4.37 | 0.02 −3.28 2.89 | 0.31 | 0.00 |
| O49 | 4.76 | 2.32 −1.95 3.67 | 0.33 | 0.00 |
| O7 | 4.77 | 4.52 1.50 0.34 | 0.61 | 0.00 |

VASP's levels round the last filled one were these, in eV.

```
 spin component 1
 k-point     1 :       0.2300    0.3120   -0.2080
  band No.  band energies     occupation
    313       0.3807      1.00000
    314       0.3854      1.00000
    315       0.4371      1.00000
    316       0.4748      1.00000
    317       0.5711      1.00000
    318       0.6370      1.00000
    319       2.7290      0.00000
    320       3.1362      0.00000
    321       3.4844      0.00000
    322       3.6090      0.00000
    323       3.6424      0.00000
    324       3.8589      0.00000
 spin component 2
 k-point     1 :       0.2300    0.3120   -0.2080
  band No.  band energies     occupation
    295       0.3698      1.00000
    296       0.3752      1.00000
    297       0.4262      1.00000
    298       0.4583      1.00000
    299       0.5623      1.00000
    300       0.6263      1.00000
    301       2.7294      0.00000
    302       3.1366      0.00000
    303       3.4858      0.00000
    304       3.6102      0.00000
    305       3.6447      0.00000
    306       3.8598      0.00000
```

The mean potential at the atoms differs from the perfect cell's so that +0.122 eV is added to each, and the perfect cell's highest filled level, 0.497 eV, is taken away. The shares are from VASP's projections on the atoms.

| Spin | Band | Level (eV) | Filling | Atoms spanned | Largest shares |
|---|---|---|---|---|---|
| up | 316 | 0.10 | 1.00 | 13 | O29 21%, O9 14%, O27 6% |
| up | 317 | 0.20 | 1.00 | 7.9 | O61 23%, O66 20%, O45 14% |
| up | 318 | 0.26 | 1.00 | 6.7 | O25 25%, O30 23%, O9 14% |
| up | 319 | 2.35 | 0.00 | 3.7 | W94 47%, W89 18%, W100 5% |
| up | 320 | 2.76 | 0.00 | 2.6 | W94 61%, W100 7%, O47 6% |
| up | 321 | 3.11 | 0.00 | 7.4 | W94 29%, W89 17%, W96 11% |
| up | 322 | 3.23 | 0.00 | 8.2 | W89 24%, W100 21%, W94 11% |
| down | 299 | 0.19 | 1.00 | 8.1 | O61 23%, O66 20%, O45 14% |
| down | 300 | 0.25 | 1.00 | 6.8 | O25 24%, O30 23%, O9 15% |
| down | 301 | 2.35 | 0.00 | 3.7 | W94 47%, W89 18%, W100 5% |
| down | 302 | 2.76 | 0.00 | 2.6 | W94 61%, W100 7%, O47 6% |
| down | 303 | 3.11 | 0.00 | 7.3 | W94 29%, W89 17%, W96 11% |
| down | 304 | 3.24 | 0.00 | 8 | W89 24%, W100 21%, W94 11% |

VASP's potentials at the atoms were these, in eV.

```
       1 -77.0414       2 -77.3954       3 -77.6497       4 -77.0407       5 -77.9355
       6 -77.3610       7 -77.2207       8 -76.4943       9 -75.9197      10 -77.8355
      11 -76.0692      12 -77.4526      13 -76.8467      14 -78.0112      15 -77.2965
      16 -77.4166      17 -76.7110      18 -77.1316      19 -77.5727      20 -77.2805
      21 -77.2321      22 -76.9675      23 -77.1211      24 -77.0508      25 -76.4729
      26 -76.6450      27 -76.0010      28 -76.9324      29 -75.8981      30 -76.2984
      31 -76.8244      32 -77.3562      33 -76.9300      34 -76.9660      35 -76.6968
      36 -76.5427      37 -76.9395      38 -77.3239      39 -77.6238      40 -77.2116
      41 -77.5602      42 -77.6306      43 -77.2991      44 -77.9189      45 -76.0049
      46 -76.9517      47 -77.5747      48 -76.8309      49 -77.0895      50 -77.3896
      51 -76.9673      52 -77.2574      53 -77.4543      54 -77.0010      55 -77.2459
      56 -77.2269      57 -77.3167      58 -77.5328      59 -77.1997      60 -77.1189
      61 -76.4841      62 -76.4298      63 -77.7759      64 -76.7263      65 -76.0981
      66 -76.4985      67 -77.6633      68 -77.2800      69 -76.8992      70 -77.1334
      71 -76.8411      72 -76.5717      73 -58.6272      74 -59.2989      75 -58.5828
      76 -58.5097      77 -58.9610      78 -58.5003      79 -59.2664      80 -59.6868
      81 -58.5446      82 -58.7299      83 -58.9389      84 -59.1550      85 -49.2055
      86 -49.5808      87 -49.5825      88 -51.3856      89 -51.8159      90 -50.8265
      91 -51.0583      92 -50.6946      93 -50.8749      94 -52.8663      95 -51.2232
      96 -51.4002      97 -50.8785      98 -51.0776      99 -50.8199     100 -51.5920
```

The point-charge model gives +1.065 eV for the images. Beyond 3.71 Å the 87 far atoms' potentials differ from the model's by +0.157 V, with a scatter of 0.229 V. So E_corr = 1.065 − (+3)(0.157) = +0.594 eV.

E_defect − E_perfect = −1569.8777 − (−1555.8197) = −14.058 eV.

With the second sampling of k the same atoms gave this.

```
   1 F= -.15701888E+04 E0= -.15701888E+04  d E =-.173784E-15  mag=    18.0000
```

There the difference is −1570.1888 − (−1556.1450) = −14.044 eV. The error bar is √(0.014² + 0.687² + 0.007²), which is rounded to 0.69 eV.

Against the pure elements, with E_F = 0, E_f = −14.058 + (0.594) + (−38.357) − (−51.384) + (+3)(0.546) = 1.20 ± 0.69 eV. It becomes 1.20 + (−10.32) − (−9.17) = 0.06 eV when O-rich and 1.20 + (−8.48) − (−5.51) = −1.77 eV when O-poor.

##### Charge +2

VASP printed this energy after each step of the relaxation, in eV, and then these last iterations.

```
   1 F= -.15560882E+04 E0= -.15560838E+04  d E =-.877764E-02  mag=    19.0000
   1 F= -.15637091E+04 E0= -.15637091E+04  d E =-.156371E+04  mag=    19.0000
   2 F= -.15659183E+04 E0= -.15659183E+04  d E =-.156592E+04  mag=    19.0000
   3 F= -.15660545E+04 E0= -.15660545E+04  d E =-.156605E+04  mag=    19.0000
   4 F= -.15663019E+04 E0= -.15663019E+04  d E =-.156630E+04  mag=    19.0000
   5 F= -.15662933E+04 E0= -.15662933E+04  d E =-.156629E+04  mag=    19.0000
   6 F= -.15665602E+04 E0= -.15665602E+04  d E =-.156656E+04  mag=    19.0000
   7 F= -.15662464E+04 E0= -.15662464E+04  d E =-.156625E+04  mag=    19.0000
   8 F= -.15670611E+04 E0= -.15670611E+04  d E =-.156706E+04  mag=    19.0000
   9 F= -.15670905E+04 E0= -.15670905E+04  d E =-.156709E+04  mag=    19.0000
  10 F= -.15670512E+04 E0= -.15670512E+04  d E =-.156705E+04  mag=    19.0000
  11 F= -.15672950E+04 E0= -.15672950E+04  d E =-.156729E+04  mag=    19.0000
  12 F= -.15673418E+04 E0= -.15673418E+04  d E =-.156734E+04  mag=    19.0000
  13 F= -.15671292E+04 E0= -.15671292E+04  d E =-.156713E+04  mag=    19.0000
  14 F= -.15673801E+04 E0= -.15673801E+04  d E =-.156738E+04  mag=    19.0000
  15 F= -.15673379E+04 E0= -.15673379E+04  d E =-.156734E+04  mag=    19.0000
  16 F= -.15674016E+04 E0= -.15674016E+04  d E =-.156740E+04  mag=    19.0000
  17 F= -.15673700E+04 E0= -.15673700E+04  d E =-.156737E+04  mag=    19.0000
  18 F= -.15673897E+04 E0= -.15673897E+04  d E =-.156739E+04  mag=    19.0000
  19 F= -.15673977E+04 E0= -.15673977E+04  d E =-.156740E+04  mag=    19.0000
  20 F= -.15673208E+04 E0= -.15673208E+04  d E =-.156732E+04  mag=    19.0000
  21 F= -.15674054E+04 E0= -.15674054E+04  d E =-.156741E+04  mag=    19.0000
  22 F= -.15673920E+04 E0= -.15673920E+04  d E =-.156739E+04  mag=    19.0000
  23 F= -.15674030E+04 E0= -.15674030E+04  d E =-.156740E+04  mag=    19.0000
   1 F= -.15674125E+04 E0= -.15674125E+04  d E =-.187400E-59  mag=    19.0000
   1 F= -.15667749E+04 E0= -.15667749E+04  d E =-.280606E-19  mag=    19.0000
   1 F= -.15673881E+04 E0= -.15673881E+04  d E =-.323182E-30  mag=    19.0000
   1 F= -.15673706E+04 E0= -.15673706E+04  d E =-.595113E-22  mag=    19.0000
   1 F= -.15674232E+04 E0= -.15674232E+04  d E =-.219067E-27  mag=    19.0000
   1 F= -.15673922E+04 E0= -.15673922E+04  d E =-.108250E-40  mag=    19.0000
   1 F= -.15674393E+04 E0= -.15674393E+04  d E =-.292813E-33  mag=    19.0000
   1 F= -.15674283E+04 E0= -.15674283E+04  d E =-.187789E-42  mag=    19.0000
   1 F= -.15674452E+04 E0= -.15674452E+04  d E =-.114075E-39  mag=    19.0000
   1 F= -.15674206E+04 E0= -.15674206E+04  d E =-.143358E-32  mag=    19.0000
   1 F= -.15674483E+04 E0= -.15674483E+04  d E =-.169989E-36  mag=    19.0000
   1 F= -.15674428E+04 E0= -.15674428E+04  d E =-.132251E-36  mag=    19.0000

       N       E                     dE             d eps       ncg     rms          rms(c)
DAV:   1    -0.156744268793E+04   -0.15674E+04   -0.13825E-03   832   0.371E-01    0.103E-01
DAV:   2    -0.156744272963E+04   -0.41695E-04   -0.41614E-04   744   0.135E-01    0.943E-02
DAV:   3    -0.156744275537E+04   -0.25745E-04   -0.25150E-04   712   0.182E-01
   1 F= -.15674428E+04 E0= -.15674428E+04  d E =-.132251E-36  mag=    19.0000

  free  energy   TOTEN  =     -1567.44275537 eV
  energy  without entropy=    -1567.44275537  energy(sigma->0) =    -1567.44275537
```

It has 1 electron more than the nominal charges would give. It started from the perfect crystal's positions, with the bonds round one or two ions bent to hold the extra charge, slightly shaken. In 36 steps F fell by 11.35 eV, E0 ended at −1567.4428 eV, and the largest force ended at 0.222 eV/Å. The cell's moment is 19.00 μB, against 24.00 without the defect. The relaxation and the second sampling of k took 401 min of wall time on 16 CPU cores.

Its atoms are O 1 to 72, As 73 to 84, Eu 85 to 87 and W 88 to 100. These are the relaxed atoms nearest to the defect, and any others that moved far, with the moments that VASP found in their spheres.

| Atom | From the defect (Å) | Offset x, y, z (Å) | Moved (Å) | Moment (μB) |
|---|---|---|---|---|
| W94 (the defect's) | 0.00 | 0.00 0.00 0.00 | 0.39 | 0.75 |
| O44 | 1.92 | −1.40 1.12 −0.69 | 0.23 | 0.01 |
| O63 | 1.97 | −0.30 −1.14 −1.58 | 0.38 | 0.01 |
| O47 | 1.98 | 0.88 −1.11 1.39 | 0.38 | 0.01 |
| O43 | 2.09 | −1.55 −1.26 0.62 | 0.33 | −0.01 |
| O10 | 2.15 | −0.67 1.08 1.73 | 0.20 | 0.01 |
| O12 | 2.16 | 1.80 1.07 0.51 | 0.56 | −0.01 |
| O33 | 2.39 | 0.99 1.04 −1.92 | 0.26 | 0.00 |
| O53 | 3.11 | 2.48 −1.67 −0.82 | 0.22 | 0.00 |
| As84 | 3.44 | −1.72 −1.63 −2.49 | 0.23 | 0.00 |
| As80 | 3.51 | −2.31 1.34 2.28 | 0.18 | 0.00 |
| As79 | 3.54 | 0.84 −1.67 3.01 | 0.22 | 0.00 |
| O58 | 3.64 | −2.87 −0.42 −2.20 | 0.27 | 0.00 |
| W100 | 3.72 | −2.84 1.51 −1.86 | 0.07 | 0.05 |
| W89 | 3.90 | 3.31 1.41 1.51 | 0.35 | 0.04 |
| O55 | 4.22 | −2.34 −3.03 −1.78 | 0.33 | 0.00 |
| O38 | 4.30 | 0.03 −3.15 2.93 | 0.32 | 0.00 |
| O7 | 4.91 | 4.61 1.64 0.41 | 0.52 | 0.00 |

VASP's levels round the last filled one were these, in eV.

```
 spin component 1
 k-point     1 :       0.2300    0.3120   -0.2080
  band No.  band energies     occupation
    314       0.3741      1.00000
    315       0.4053      1.00000
    316       0.4233      1.00000
    317       0.5049      1.00000
    318       0.5582      1.00000
    319       2.1487      1.00000
    320       3.2557      0.00000
    321       3.5408      0.00000
    322       3.6625      0.00000
    323       3.8441      0.00000
    324       3.9086      0.00000
    325       3.9598      0.00000
 spin component 2
 k-point     1 :       0.2300    0.3120   -0.2080
  band No.  band energies     occupation
    295       0.3463      1.00000
    296       0.3686      1.00000
    297       0.4023      1.00000
    298       0.4062      1.00000
    299       0.4975      1.00000
    300       0.5484      1.00000
    301       3.2922      0.00000
    302       3.6042      0.00000
    303       3.6486      0.00000
    304       3.8534      0.00000
    305       3.9200      0.00000
    306       3.9986      0.00000
```

The mean potential at the atoms differs from the perfect cell's so that +0.089 eV is added to each, and the perfect cell's highest filled level, 0.497 eV, is taken away. The shares are from VASP's projections on the atoms.

| Spin | Band | Level (eV) | Filling | Atoms spanned | Largest shares |
|---|---|---|---|---|---|
| up | 318 | 0.15 | 1.00 | 8.5 | O9 20%, O25 19%, O30 18% |
| up | 319 | 1.74 | 1.00 | 2.5 | W94 62%, W100 5%, O44 5% |
| up | 320 | 2.85 | 0.00 | 2.3 | W94 65%, W100 7%, O63 6% |
| up | 321 | 3.13 | 0.00 | 7.8 | W94 30%, W96 10%, W95 10% |
| down | 300 | 0.14 | 1.00 | 8.6 | O9 20%, O25 19%, O30 18% |
| down | 301 | 2.88 | 0.00 | 5.1 | W94 38%, W100 15%, W96 13% |
| down | 302 | 3.20 | 0.00 | 3.3 | W94 54%, W100 8%, W95 6% |
| down | 303 | 3.24 | 0.00 | 10.8 | W95 16%, W94 16%, W88 13% |

VASP's potentials at the atoms were these, in eV.

```
       1 -76.9969       2 -77.3909       3 -77.4221       4 -77.0971       5 -77.6579
       6 -77.3770       7 -76.8508       8 -76.5527       9 -75.9175      10 -77.6291
      11 -76.1595      12 -76.9578      13 -76.8693      14 -77.8030      15 -77.2004
      16 -77.3107      17 -76.7296      18 -76.7383      19 -77.3884      20 -77.2777
      21 -77.3267      22 -77.0031      23 -77.2273      24 -77.0838      25 -76.6226
      26 -76.5967      27 -76.0117      28 -76.8960      29 -76.0179      30 -76.3767
      31 -76.8192      32 -77.4373      33 -77.0217      34 -76.9850      35 -76.7494
      36 -76.6116      37 -76.9460      38 -77.3024      39 -77.5508      40 -77.1600
      41 -77.5604      42 -77.5003      43 -77.3846      44 -77.4145      45 -76.0164
      46 -76.9689      47 -77.4582      48 -76.8421      49 -76.8895      50 -77.3815
      51 -76.9799      52 -77.2666      53 -77.1915      54 -76.9416      55 -77.2112
      56 -77.2563      57 -77.3918      58 -77.2756      59 -77.3032      60 -77.1354
      61 -76.6304      62 -76.5054      63 -77.5828      64 -76.9134      65 -76.1012
      66 -76.5420      67 -77.2657      68 -77.3312      69 -76.9364      70 -77.1683
      71 -76.8006      72 -76.6758      73 -58.6894      74 -59.2479      75 -58.5073
      76 -58.5719      77 -59.0399      78 -58.5189      79 -59.1609      80 -59.4759
      81 -58.5356      82 -58.6863      83 -59.0684      84 -59.0603      85 -49.2720
      86 -49.5878      87 -49.6465      88 -51.2985      89 -51.2738      90 -50.8883
      91 -51.1515      92 -50.8320      93 -50.9087      94 -51.9546      95 -51.2588
      96 -51.4230      97 -50.9108      98 -51.1300      99 -50.9102     100 -51.3017
```

The point-charge model gives +0.473 eV for the images. Beyond 3.71 Å the 87 far atoms' potentials differ from the model's by +0.103 V, with a scatter of 0.158 V. So E_corr = 0.473 − (+2)(0.103) = +0.267 eV.

E_defect − E_perfect = −1567.4428 − (−1555.8197) = −11.623 eV.

With the second sampling of k the same atoms gave this.

```
   1 F= -.15677466E+04 E0= -.15677466E+04  d E =-.133883E-16  mag=    19.0000
```

There the difference is −1567.7466 − (−1556.1450) = −11.602 eV. The error bar is √(0.021² + 0.316² + 0.012²), which is rounded to 0.32 eV.

Against the pure elements, with E_F = 0, E_f = −11.623 + (0.267) + (−38.357) − (−51.384) + (+2)(0.546) = 2.76 ± 0.32 eV. It becomes 2.76 + (−10.32) − (−9.17) = 1.62 eV when O-rich and 2.76 + (−8.48) − (−5.51) = −0.21 eV when O-poor.

##### Charge +1

VASP printed this energy after each step of the relaxation, in eV, and then these last iterations.

```
   1 F= -.15553584E+04 E0= -.15553584E+04  d E =-.883267E-05  mag=    20.0000
   1 F= -.15626681E+04 E0= -.15626681E+04  d E =-.156267E+04  mag=    20.0000
   2 F= -.15627810E+04 E0= -.15627810E+04  d E =-.156278E+04  mag=    20.0000
   3 F= -.15630595E+04 E0= -.15630595E+04  d E =-.156306E+04  mag=    20.0000
   4 F= -.15634195E+04 E0= -.15634195E+04  d E =-.156342E+04  mag=    20.0000
   5 F= -.15634741E+04 E0= -.15634741E+04  d E =-.156347E+04  mag=    20.0000
   6 F= -.15637096E+04 E0= -.15637096E+04  d E =-.156371E+04  mag=    20.0000
   7 F= -.15633264E+04 E0= -.15633264E+04  d E =-.156333E+04  mag=    20.0000
   8 F= -.15640664E+04 E0= -.15640664E+04  d E =-.156407E+04  mag=    20.0000
   9 F= -.15638362E+04 E0= -.15638362E+04  d E =-.156384E+04  mag=    20.0000
  10 F= -.15642900E+04 E0= -.15642900E+04  d E =-.156429E+04  mag=    20.0000
  11 F= -.15642657E+04 E0= -.15642657E+04  d E =-.156427E+04  mag=    20.0000
  12 F= -.15643215E+04 E0= -.15643215E+04  d E =-.156432E+04  mag=    20.0000
  13 F= -.15643548E+04 E0= -.15643548E+04  d E =-.156435E+04  mag=    20.0000
  14 F= -.15643433E+04 E0= -.15643433E+04  d E =-.156434E+04  mag=    20.0000
  15 F= -.15643171E+04 E0= -.15643171E+04  d E =-.156432E+04  mag=    20.0000
  16 F= -.15644416E+04 E0= -.15644416E+04  d E =-.156444E+04  mag=    20.0000
  17 F= -.15644488E+04 E0= -.15644488E+04  d E =-.156445E+04  mag=    20.0000
  18 F= -.15644031E+04 E0= -.15644031E+04  d E =-.156440E+04  mag=    20.0000
  19 F= -.15645077E+04 E0= -.15645077E+04  d E =-.156451E+04  mag=    20.0000
  20 F= -.15644781E+04 E0= -.15644781E+04  d E =-.156448E+04  mag=    20.0000
  21 F= -.15645376E+04 E0= -.15645376E+04  d E =-.156454E+04  mag=    20.0000
  22 F= -.15645480E+04 E0= -.15645480E+04  d E =-.156455E+04  mag=    20.0000
  23 F= -.15645476E+04 E0= -.15645476E+04  d E =-.156455E+04  mag=    20.0000
  24 F= -.15644158E+04 E0= -.15644158E+04  d E =-.156442E+04  mag=    20.0000
  25 F= -.15645425E+04 E0= -.15645425E+04  d E =-.156454E+04  mag=    20.0000
  26 F= -.15645350E+04 E0= -.15645350E+04  d E =-.156453E+04  mag=    20.0000
  27 F= -.15645512E+04 E0= -.15645512E+04  d E =-.156455E+04  mag=    20.0000
  28 F= -.15645408E+04 E0= -.15645408E+04  d E =-.156454E+04  mag=    20.0000
  29 F= -.15645518E+04 E0= -.15645518E+04  d E =-.156455E+04  mag=    20.0000
   1 F= -.15645618E+04 E0= -.15645618E+04  d E =-.139896E-47  mag=    20.0000
   1 F= -.15620257E+04 E0= -.15620257E+04  d E =-.300441E-61  mag=    20.0000
   1 F= -.15644883E+04 E0= -.15644883E+04  d E =-.158062E-12  mag=    20.0000
   1 F= -.15645466E+04 E0= -.15645466E+04  d E =-.272791E-51  mag=    20.0000
   1 F= -.15645528E+04 E0= -.15645528E+04  d E =-.550352E-14  mag=    20.0000
   1 F= -.15645599E+04 E0= -.15645599E+04  d E =-.972902E-12  mag=    20.0000
   1 F= -.15645732E+04 E0= -.15645732E+04  d E =-.306682E-51  mag=    20.0000
   1 F= -.15645703E+04 E0= -.15645703E+04  d E =-.374508E-11  mag=    20.0000

       N       E                     dE             d eps       ncg     rms          rms(c)
DAV:   1    -0.156457018438E+04   -0.15646E+04   -0.19043E-03   840   0.413E-01    0.987E-02
DAV:   2    -0.156457024217E+04   -0.57789E-04   -0.58253E-04   784   0.180E-01    0.746E-02
DAV:   3    -0.156457027903E+04   -0.36858E-04   -0.36598E-04   736   0.207E-01
   1 F= -.15645703E+04 E0= -.15645703E+04  d E =-.374508E-11  mag=    20.0000

  free  energy   TOTEN  =     -1564.57027903 eV
  energy  without entropy=    -1564.57027903  energy(sigma->0) =    -1564.57027903
```

It has 2 electrons more than the nominal charges would give. It started from the perfect crystal's positions, with the bonds round one or two ions bent to hold the extra charge, slightly shaken. In 38 steps F fell by 9.21 eV, E0 ended at −1564.5703 eV, and the largest force ended at 0.780 eV/Å. The cell's moment is 20.00 μB, against 24.00 without the defect. The relaxation and the second sampling of k took 397 min of wall time on 16 CPU cores.

Its atoms are O 1 to 72, As 73 to 84, Eu 85 to 87 and W 88 to 100. These are the relaxed atoms nearest to the defect, and any others that moved far, with the moments that VASP found in their spheres.

| Atom | From the defect (Å) | Offset x, y, z (Å) | Moved (Å) | Moment (μB) |
|---|---|---|---|---|
| W94 (the defect's) | 0.00 | 0.00 0.00 0.00 | 0.71 | 1.41 |
| O12 | 1.96 | 1.28 1.23 0.84 | 0.24 | −0.02 |
| O53 | 1.97 | 1.52 −1.17 −0.42 | 0.21 | −0.03 |
| O33 | 1.98 | 0.21 1.19 −1.57 | 0.17 | −0.02 |
| O63 | 2.01 | −1.20 −1.09 −1.18 | 0.31 | 0.02 |
| O47 | 2.02 | −0.04 −0.99 1.76 | 0.41 | 0.02 |
| O44 | 2.68 | −2.27 1.42 −0.16 | 0.30 | 0.02 |
| O43 | 3.23 | −2.65 −1.55 1.00 | 0.24 | 0.00 |
| O10 | 3.37 | −1.78 1.29 2.56 | 0.29 | 0.00 |
| O19 | 3.55 | 3.24 0.44 −1.40 | 0.12 | 0.01 |
| As84 | 3.62 | −2.67 −1.42 −1.99 | 0.22 | 0.01 |
| O5 | 3.66 | 2.78 −0.26 2.37 | 0.13 | 0.01 |
| W100 | 3.67 | 3.12 −1.47 −1.25 | 0.30 | 0.17 |
| As79 | 3.69 | −0.04 −1.49 3.38 | 0.29 | 0.00 |
| O49 | 4.71 | 1.51 −1.74 4.11 | 0.33 | 0.00 |
| As80 | 4.78 | 3.24 −1.76 3.05 | 0.31 | 0.00 |

VASP's levels round the last filled one were these, in eV.

```
 spin component 1
 k-point     1 :       0.2300    0.3120   -0.2080
  band No.  band energies     occupation
    315       0.4108      1.00000
    316       0.5095      1.00000
    317       0.5459      1.00000
    318       0.5982      1.00000
    319       2.3432      1.00000
    320       2.5827      1.00000
    321       3.3271      0.00000
    322       3.7177      0.00000
    323       3.8388      0.00000
    324       3.8652      0.00000
    325       3.9722      0.00000
    326       4.0072      0.00000
 spin component 2
 k-point     1 :       0.2300    0.3120   -0.2080
  band No.  band energies     occupation
    295       0.3447      1.00000
    296       0.3736      1.00000
    297       0.4060      1.00000
    298       0.5010      1.00000
    299       0.5359      1.00000
    300       0.5923      1.00000
    301       3.4972      0.00000
    302       3.7017      0.00000
    303       3.8192      0.00000
    304       3.8560      0.00000
    305       4.0078      0.00000
    306       4.0586      0.00000
```

The mean potential at the atoms differs from the perfect cell's so that +0.061 eV is added to each, and the perfect cell's highest filled level, 0.497 eV, is taken away. The shares are from VASP's projections on the atoms.

| Spin | Band | Level (eV) | Filling | Atoms spanned | Largest shares |
|---|---|---|---|---|---|
| up | 317 | 0.11 | 1.00 | 18.4 | O45 13%, O48 10%, O43 7% |
| up | 318 | 0.16 | 1.00 | 10.1 | O43 19%, O48 17%, O45 11% |
| up | 319 | 1.91 | 1.00 | 2.8 | W94 59%, W100 9%, W91 6% |
| up | 320 | 2.15 | 1.00 | 2.5 | W94 62%, W100 6%, W89 6% |
| up | 321 | 2.89 | 0.00 | 3.2 | W94 52%, W91 17%, W89 7% |
| down | 300 | 0.16 | 1.00 | 9.9 | O43 20%, O48 17%, O45 11% |
| down | 301 | 3.06 | 0.00 | 5.9 | W94 27%, W100 22%, W91 16% |

VASP's potentials at the atoms were these, in eV.

```
       1 -77.0438       2 -76.9125       3 -77.2920       4 -77.1283       5 -77.3331
       6 -77.2094       7 -76.9686       8 -76.6543       9 -76.0844      10 -76.3055
      11 -75.9385      12 -77.2443      13 -76.8580      14 -77.1556      15 -76.4416
      16 -76.9491      17 -76.7738      18 -76.9617      19 -77.3408      20 -77.4619
      21 -77.4818      22 -77.0870      23 -77.3259      24 -77.2140      25 -76.7357
      26 -76.8334      27 -76.0929      28 -77.0349      29 -76.0833      30 -76.5528
      31 -76.8757      32 -77.9766      33 -77.5742      34 -77.5061      35 -76.7596
      36 -76.8496      37 -76.9384      38 -77.1466      39 -77.0123      40 -77.0593
      41 -77.1599      42 -77.1971      43 -76.3237      44 -77.2017      45 -75.8899
      46 -76.8104      47 -77.2252      48 -76.2553      49 -77.3783      50 -77.3480
      51 -76.8977      52 -77.0012      53 -77.6466      54 -76.5941      55 -77.4536
      56 -77.4352      57 -77.5447      58 -77.4728      59 -77.3099      60 -77.3678
      61 -76.5605      62 -76.5430      63 -77.2837      64 -77.0532      65 -76.2971
      66 -76.5812      67 -77.6801      68 -77.4978      69 -77.0631      70 -77.3048
      71 -76.5759      72 -76.7109      73 -58.5034      74 -59.0609      75 -58.6310
      76 -58.6913      77 -59.4380      78 -58.5985      79 -59.1216      80 -58.9312
      81 -58.4047      82 -58.9203      83 -59.1858      84 -59.1190      85 -49.2133
      86 -49.7294      87 -49.5263      88 -50.9137      89 -51.2031      90 -50.9332
      91 -51.5365      92 -50.9791      93 -50.9639      94 -50.6903      95 -51.0468
      96 -50.5078      97 -50.8776      98 -51.2484      99 -50.9006     100 -51.3657
```

The point-charge model gives +0.118 eV for the images. Beyond 3.71 Å the 85 far atoms' potentials differ from the model's by +0.053 V, with a scatter of 0.209 V. So E_corr = 0.118 − (+1)(0.053) = +0.066 eV.

E_defect − E_perfect = −1564.5703 − (−1555.8197) = −8.751 eV.

With the second sampling of k the same atoms gave this.

```
   1 F= -.15648602E+04 E0= -.15648602E+04  d E =-.726946E-15  mag=    20.0000
```

There the difference is −1564.8602 − (−1556.1450) = −8.715 eV. The error bar is √(0.035² + 0.209² + 0.027²), which is rounded to 0.22 eV.

Against the pure elements, with E_F = 0, E_f = −8.751 + (0.066) + (−38.357) − (−51.384) + (+1)(0.546) = 4.89 ± 0.22 eV. It becomes 4.89 + (−10.32) − (−9.17) = 3.75 eV when O-rich and 4.89 + (−8.48) − (−5.51) = 1.92 eV when O-poor.

##### Charge 0

VASP printed this energy after each step of the relaxation, in eV, and then these last iterations.

```
   1 F= -.15576355E+04 E0= -.15576355E+04  d E =-.377228E-33  mag=    19.0000
   1 F= -.15590375E+04 E0= -.15590375E+04  d E =-.155904E+04  mag=    19.0000
   2 F= -.15589421E+04 E0= -.15589421E+04  d E =-.155894E+04  mag=    19.0000
   3 F= -.15602518E+04 E0= -.15602518E+04  d E =-.156025E+04  mag=    19.0000
   4 F= -.15599704E+04 E0= -.15599704E+04  d E =-.155997E+04  mag=    19.0000
   5 F= -.15607810E+04 E0= -.15607810E+04  d E =-.156078E+04  mag=    19.0000
   6 F= -.15605301E+04 E0= -.15605301E+04  d E =-.156053E+04  mag=    19.0000
   7 F= -.15609850E+04 E0= -.15609850E+04  d E =-.156099E+04  mag=    19.0000
   8 F= -.15609609E+04 E0= -.15609609E+04  d E =-.156096E+04  mag=    19.0000
   9 F= -.15610971E+04 E0= -.15610971E+04  d E =-.156110E+04  mag=    19.0000
  10 F= -.15610247E+04 E0= -.15610247E+04  d E =-.156102E+04  mag=    19.0000
  11 F= -.15611321E+04 E0= -.15611321E+04  d E =-.156113E+04  mag=    19.0000
  12 F= -.15611262E+04 E0= -.15611262E+04  d E =-.156113E+04  mag=    19.0000
  13 F= -.15611307E+04 E0= -.15611307E+04  d E =-.156113E+04  mag=    19.0000
  14 F= -.15611502E+04 E0= -.15611502E+04  d E =-.156115E+04  mag=    19.0000
  15 F= -.15611443E+04 E0= -.15611443E+04  d E =-.156114E+04  mag=    19.0000
  16 F= -.15610977E+04 E0= -.15610977E+04  d E =-.156110E+04  mag=    19.0000
  17 F= -.15611757E+04 E0= -.15611757E+04  d E =-.156118E+04  mag=    19.0000
  18 F= -.15611536E+04 E0= -.15611536E+04  d E =-.156115E+04  mag=    19.0000
  19 F= -.15611827E+04 E0= -.15611827E+04  d E =-.156118E+04  mag=    19.0000
  20 F= -.15611927E+04 E0= -.15611927E+04  d E =-.156119E+04  mag=    19.0000
  21 F= -.15611014E+04 E0= -.15611014E+04  d E =-.156110E+04  mag=    19.0000
  22 F= -.15611852E+04 E0= -.15611852E+04  d E =-.156119E+04  mag=    19.0000
  23 F= -.15611556E+04 E0= -.15611556E+04  d E =-.156116E+04  mag=    19.0000
  24 F= -.15611969E+04 E0= -.15611969E+04  d E =-.156120E+04  mag=    19.0000
  25 F= -.15611365E+04 E0= -.15611365E+04  d E =-.156114E+04  mag=    19.0000
  26 F= -.15612088E+04 E0= -.15612088E+04  d E =-.156121E+04  mag=    19.0000
  27 F= -.15611301E+04 E0= -.15611301E+04  d E =-.156113E+04  mag=    19.0000
  28 F= -.15612152E+04 E0= -.15612152E+04  d E =-.156122E+04  mag=    19.0000
  29 F= -.15611501E+04 E0= -.15611501E+04  d E =-.156115E+04  mag=    19.0000
  30 F= -.15612014E+04 E0= -.15612014E+04  d E =-.156120E+04  mag=    19.0000
  31 F= -.15612034E+04 E0= -.15612034E+04  d E =-.156120E+04  mag=    19.0000
  32 F= -.15611122E+04 E0= -.15611122E+04  d E =-.156111E+04  mag=    19.0000
  33 F= -.15611936E+04 E0= -.15611936E+04  d E =-.156119E+04  mag=    19.0000
  34 F= -.15611996E+04 E0= -.15611996E+04  d E =-.156120E+04  mag=    19.0000
  35 F= -.15611260E+04 E0= -.15611260E+04  d E =-.156113E+04  mag=    19.0000
   1 F= -.15612109E+04 E0= -.15612109E+04  d E =-.349784E-18  mag=    19.0000

       N       E                     dE             d eps       ncg     rms          rms(c)
DAV:   1    -0.156121075879E+04   -0.15612E+04   -0.73426E-03  1008   0.343E-01    0.927E-01
DAV:   2    -0.156121082635E+04   -0.67558E-04   -0.58745E-04   784   0.231E-01    0.929E-01
DAV:   3    -0.156121086765E+04   -0.41299E-04   -0.42444E-04   720   0.189E-01
   1 F= -.15612109E+04 E0= -.15612109E+04  d E =-.349784E-18  mag=    19.0000

  free  energy   TOTEN  =     -1561.21086765 eV
  energy  without entropy=    -1561.21086765  energy(sigma->0) =    -1561.21086765
```

It has 3 electrons more than the nominal charges would give. It started from PET-OMat's structure, with the bonds round one or two ions bent to hold the extra charge, slightly shaken. In 37 steps F fell by 3.58 eV, E0 ended at −1561.2109 eV, and the largest force ended at 0.265 eV/Å. The cell's moment is 19.00 μB, against 24.00 without the defect. The relaxation and the second sampling of k took 252 min of wall time on 16 CPU cores.

Its atoms are O 1 to 72, As 73 to 84, Eu 85 to 87 and W 88 to 100. These are the relaxed atoms nearest to the defect, and any others that moved far, with the moments that VASP found in their spheres.

| Atom | From the defect (Å) | Offset x, y, z (Å) | Moved (Å) | Moment (μB) |
|---|---|---|---|---|
| W94 (the defect's) | 0.00 | 0.00 0.00 0.00 | 0.77 | 0.99 |
| O33 | 1.90 | 0.21 1.07 −1.55 | 0.25 | 0.03 |
| O12 | 1.95 | 1.23 1.19 0.93 | 0.25 | −0.02 |
| O53 | 1.96 | 1.53 −1.18 −0.35 | 0.25 | −0.04 |
| O63 | 2.03 | −1.25 −1.17 −1.09 | 0.34 | 0.01 |
| O47 | 2.11 | −0.08 −1.05 1.83 | 0.39 | 0.01 |
| O44 | 2.64 | −2.26 1.36 −0.12 | 0.35 | 0.02 |
| O43 | 3.35 | −2.71 −1.65 1.08 | 0.31 | 0.00 |
| O10 | 3.46 | −1.83 1.26 2.65 | 0.30 | 0.00 |
| O19 | 3.50 | 3.21 0.41 −1.32 | 0.15 | 0.01 |
| As84 | 3.61 | −2.70 −1.44 −1.92 | 0.24 | 0.01 |
| W100 | 3.67 | 3.12 −1.52 −1.20 | 0.34 | 0.22 |
| W89 | 3.70 | 2.55 1.59 2.15 | 0.12 | 0.10 |
| W91 | 3.70 | −0.07 1.70 −3.28 | 0.08 | −0.41 |
| As79 | 3.75 | −0.09 −1.52 3.42 | 0.31 | 0.00 |
| O49 | 4.78 | 1.46 −1.80 4.18 | 0.32 | 0.00 |
| As80 | 4.81 | 3.18 −1.79 3.13 | 0.32 | 0.00 |

VASP's levels round the last filled one were these, in eV.

```
 spin component 1
 k-point     1 :       0.2300    0.3120   -0.2080
  band No.  band energies     occupation
    315       0.3779      1.00000
    316       0.4768      1.00000
    317       0.5169      1.00000
    318       0.5837      1.00000
    319       2.8082      1.00000
    320       2.9773      1.00000
    321       3.7388      0.00000
    322       3.8342      0.00000
    323       3.8950      0.00000
    324       3.9540      0.00000
    325       3.9854      0.00000
    326       4.0373      0.00000
 spin component 2
 k-point     1 :       0.2300    0.3120   -0.2080
  band No.  band energies     occupation
    296       0.3421      1.00000
    297       0.3655      1.00000
    298       0.4686      1.00000
    299       0.5078      1.00000
    300       0.5780      1.00000
    301       3.2666      1.00000
    302       3.7112      0.00000
    303       3.8861      0.00000
    304       3.9495      0.00000
    305       4.0159      0.00000
    306       4.1388      0.00000
    307       4.1731      0.00000
```

The mean potential at the atoms differs from the perfect cell's so that +0.029 eV is added to each, and the perfect cell's highest filled level, 0.497 eV, is taken away. The shares are from VASP's projections on the atoms.

| Spin | Band | Level (eV) | Filling | Atoms spanned | Largest shares |
|---|---|---|---|---|---|
| up | 318 | 0.12 | 1.00 | 7.1 | O43 26%, O48 24%, O54 7% |
| up | 319 | 2.34 | 1.00 | 3.2 | W94 52%, W100 16%, W89 9% |
| up | 320 | 2.51 | 1.00 | 2.6 | W94 61%, W100 6%, W91 6% |
| up | 321 | 3.27 | 0.00 | 4.1 | W94 44%, W89 15%, W91 15% |
| down | 300 | 0.11 | 1.00 | 7.1 | O43 26%, O48 24%, O54 7% |
| down | 301 | 2.80 | 1.00 | 3.8 | W91 43%, W94 26%, W89 6% |
| down | 302 | 3.24 | 0.00 | 6.7 | W100 24%, W94 21%, W89 18% |

E_defect − E_perfect = −1561.2109 − (−1555.8197) = −5.391 eV.

With the second sampling of k the same atoms gave this.

```
   1 F= -.15614503E+04 E0= -.15614503E+04  d E =-.220331E-22  mag=    19.0000
```

There the difference is −1561.4503 − (−1556.1450) = −5.305 eV. The error bar is √(0.086² + 0.010²), which is rounded to 0.09 eV.

Against the pure elements, with E_F = 0, E_f = −5.391 + (−38.357) − (−51.384) = 7.64 ± 0.09 eV. It becomes 7.64 + (−10.32) − (−9.17) = 6.50 eV when O-rich and 7.64 + (−8.48) − (−5.51) = 4.67 eV when O-poor.

##### Its transition levels

Its lowest states cross where E_F = (2.76 − (1.20))/1 = 1.56 eV, from +3 to +2, E_F = (4.89 − (2.76))/1 = 2.13 eV, from +2 to +1 and E_F = (7.64 − (4.89))/1 = 2.75 eV, from +1 to 0.

#### The W-on-As antisite, on site As2

##### Charge +1

VASP printed this energy after each step of the relaxation, in eV, and then these last iterations.

```
   1 F= -.15963012E+04 E0= -.15963012E+04  d E =-.578216E-17  mag=    24.0000
   1 F= -.15957050E+04 E0= -.15957050E+04  d E =-.159571E+04  mag=    24.0000
   2 F= -.15974473E+04 E0= -.15974473E+04  d E =-.159745E+04  mag=    24.0000
   3 F= -.15971635E+04 E0= -.15971635E+04  d E =-.159716E+04  mag=    24.0000
   4 F= -.15978986E+04 E0= -.15978986E+04  d E =-.159790E+04  mag=    24.0000
   5 F= -.15974655E+04 E0= -.15974655E+04  d E =-.159747E+04  mag=    24.0000
   6 F= -.15981641E+04 E0= -.15981641E+04  d E =-.159816E+04  mag=    24.0000
   7 F= -.15978537E+04 E0= -.15978537E+04  d E =-.159785E+04  mag=    24.0000
   8 F= -.15982391E+04 E0= -.15982391E+04  d E =-.159824E+04  mag=    24.0000
   9 F= -.15981637E+04 E0= -.15981637E+04  d E =-.159816E+04  mag=    24.0000
  10 F= -.15982815E+04 E0= -.15982815E+04  d E =-.159828E+04  mag=    24.0000
  11 F= -.15981830E+04 E0= -.15981830E+04  d E =-.159818E+04  mag=    24.0000
  12 F= -.15982871E+04 E0= -.15982871E+04  d E =-.159829E+04  mag=    24.0000
  13 F= -.15981428E+04 E0= -.15981428E+04  d E =-.159814E+04  mag=    24.0000
  14 F= -.15982640E+04 E0= -.15982640E+04  d E =-.159826E+04  mag=    24.0000
  15 F= -.15983016E+04 E0= -.15983016E+04  d E =-.159830E+04  mag=    24.0000
  16 F= -.15982949E+04 E0= -.15982949E+04  d E =-.159829E+04  mag=    24.0000
  17 F= -.15982997E+04 E0= -.15982997E+04  d E =-.159830E+04  mag=    24.0000
  18 F= -.15982746E+04 E0= -.15982746E+04  d E =-.159827E+04  mag=    24.0000
  19 F= -.15982985E+04 E0= -.15982985E+04  d E =-.159830E+04  mag=    24.0000
  20 F= -.15982903E+04 E0= -.15982903E+04  d E =-.159829E+04  mag=    24.0000
  21 F= -.15982961E+04 E0= -.15982961E+04  d E =-.159830E+04  mag=    24.0000
  22 F= -.15982923E+04 E0= -.15982923E+04  d E =-.159829E+04  mag=    24.0000
   1 F= -.15983021E+04 E0= -.15983021E+04  d E =-.650923E-12  mag=    24.0000

       N       E                     dE             d eps       ncg     rms          rms(c)
DAV:   1    -0.159830193717E+04   -0.15983E+04   -0.19960E-03   832   0.319E-01    0.969E-02
DAV:   2    -0.159830201707E+04   -0.79900E-04   -0.79265E-04   752   0.317E-01    0.886E-02
DAV:   3    -0.159830206904E+04   -0.51972E-04   -0.52463E-04   752   0.193E-01
   1 F= -.15983021E+04 E0= -.15983021E+04  d E =-.650923E-12  mag=    24.0000

  free  energy   TOTEN  =     -1598.30206904 eV
  energy  without entropy=    -1598.30206904  energy(sigma->0) =    -1598.30206904
```

At this charge every ion could keep its nominal one. It started from the perfect crystal's positions, slightly shaken. In 24 steps F fell by 2.00 eV, E0 ended at −1598.3021 eV, and the largest force ended at 0.516 eV/Å. The cell's moment is 24.00 μB, against 24.00 without the defect. The relaxation and the second sampling of k took 263 min of wall time on 16 CPU cores.

Its atoms are O 1 to 72, As 73 to 83, Eu 84 to 87 and W 88 to 100. These are the relaxed atoms nearest to the defect, and any others that moved far, with the moments that VASP found in their spheres.

| Atom | From the defect (Å) | Offset x, y, z (Å) | Moved (Å) | Moment (μB) |
|---|---|---|---|---|
| W94 (the defect's) | 0.00 | 0.00 0.00 0.00 | 0.30 | 0.00 |
| O5 | 1.78 | −0.40 1.64 −0.57 | 0.12 | 0.00 |
| O10 | 1.80 | 1.69 −0.19 −0.57 | 0.20 | 0.00 |
| O39 | 1.82 | −1.01 −1.03 −1.10 | 0.30 | 0.00 |
| O14 | 1.91 | 0.72 0.26 1.75 | 0.25 | 0.00 |
| O49 | 2.14 | −1.73 0.03 1.27 | 0.14 | 0.00 |
| O54 | 2.41 | 0.17 −2.27 0.78 | 0.39 | 0.00 |
| W88 | 3.15 | 2.83 0.34 1.35 | 0.09 | 0.00 |
| W96 | 3.25 | −0.70 −2.98 −1.10 | 0.14 | 0.00 |
| O2 | 3.28 | 2.40 2.13 0.69 | 0.05 | 0.00 |
| As79 | 3.37 | −3.30 0.37 0.57 | 0.02 | 0.00 |
| O47 | 3.38 | −3.12 0.85 −0.99 | 0.06 | −0.01 |
| O44 | 3.39 | 0.80 0.09 −3.30 | 0.02 | −0.01 |
| W97 | 3.43 | −0.90 0.36 3.29 | 0.13 | 0.00 |

These pairs are much closer than any of their kind in the perfect crystal: W–W at 3.15 Å and W–W at 3.25 Å.

VASP's levels round the last filled one were these, in eV.

```
 spin component 1
 k-point     1 :       0.2300    0.3120   -0.2080
  band No.  band energies     occupation
    323       0.4009      1.00000
    324       0.4145      1.00000
    325       0.4509      1.00000
    326       0.4776      1.00000
    327       0.5545      1.00000
    328       0.5819      1.00000
    329       3.4178      0.00000
    330       3.6466      0.00000
    331       3.9040      0.00000
    332       4.0552      0.00000
    333       4.0805      0.00000
    334       4.1220      0.00000
 spin component 2
 k-point     1 :       0.2300    0.3120   -0.2080
  band No.  band energies     occupation
    299       0.3893      1.00000
    300       0.3969      1.00000
    301       0.4428      1.00000
    302       0.4616      1.00000
    303       0.5437      1.00000
    304       0.5720      1.00000
    305       3.4245      0.00000
    306       3.6487      0.00000
    307       3.9137      0.00000
    308       4.0736      0.00000
    309       4.1019      0.00000
    310       4.1590      0.00000
```

The mean potential at the atoms differs from the perfect cell's so that +0.013 eV is added to each, and the perfect cell's highest filled level, 0.497 eV, is taken away. The shares are from VASP's projections on the atoms.

| Spin | Band | Level (eV) | Filling | Atoms spanned | Largest shares |
|---|---|---|---|---|---|
| up | 328 | 0.10 | 1.00 | 9.2 | O61 21%, O66 19%, O65 9% |
| up | 329 | 2.93 | 0.00 | 6.5 | W88 27%, W94 23%, W89 14% |
| up | 330 | 3.16 | 0.00 | 6.4 | W94 27%, W95 25%, W96 12% |
| down | 304 | 0.09 | 1.00 | 9.3 | O61 21%, O66 19%, O65 9% |
| down | 305 | 2.94 | 0.00 | 6.5 | W88 27%, W94 23%, W89 15% |
| down | 306 | 3.17 | 0.00 | 6.3 | W94 27%, W95 25%, W96 12% |

VASP's potentials at the atoms were these, in eV.

```
       1 -77.2466       2 -77.3931       3 -77.7185       4 -77.2329       5 -78.0416
       6 -77.5130       7 -76.9107       8 -76.4602       9 -76.0943      10 -77.5946
      11 -76.1897      12 -76.7967      13 -77.0249      14 -77.3687      15 -77.2029
      16 -77.2330      17 -76.6652      18 -76.9156      19 -77.0256      20 -77.1359
      21 -77.2907      22 -76.9252      23 -77.1264      24 -76.9089      25 -76.5532
      26 -76.9473      27 -75.9848      28 -76.8248      29 -75.9982      30 -76.3952
      31 -76.7492      32 -77.2950      33 -76.6949      34 -76.9944      35 -76.8538
      36 -76.6201      37 -77.0945      38 -77.2977      39 -77.6221      40 -77.2451
      41 -77.8447      42 -77.5472      43 -76.8835      44 -76.5531      45 -76.1215
      46 -77.1039      47 -76.3164      48 -76.8982      49 -77.7406      50 -77.6345
      51 -77.0706      52 -77.3161      53 -76.7289      54 -77.1918      55 -77.0105
      56 -77.1092      57 -77.2748      58 -76.9390      59 -77.1536      60 -76.9199
      61 -76.5296      62 -76.6886      63 -76.0466      64 -76.7050      65 -75.9295
      66 -76.3482      67 -76.6833      68 -77.2218      69 -76.7012      70 -76.9429
      71 -76.8415      72 -76.6101      73 -58.8050      74 -59.4335      75 -58.6853
      76 -58.4618      77 -59.0302      78 -58.4261      79 -58.9881      80 -58.7396
      81 -58.4331      82 -58.9695      83 -58.4491      84 -49.3385      85 -49.4394
      86 -49.4842      87 -49.3929      88 -51.3826      89 -51.0856      90 -50.9881
      91 -50.9602      92 -50.8041      93 -50.8192      94 -51.6887      95 -51.3183
      96 -51.0979      97 -51.0465      98 -50.9371      99 -50.7930     100 -50.8929
```

The point-charge model gives +0.118 eV for the images. Beyond 3.71 Å the 82 far atoms' potentials differ from the model's by +0.010 V, with a scatter of 0.121 V. So E_corr = 0.118 − (+1)(0.010) = +0.108 eV.

E_defect − E_perfect = −1598.3021 − (−1555.8197) = −42.482 eV.

With the second sampling of k the same atoms gave this.

```
   1 F= -.15985722E+04 E0= -.15985722E+04  d E =-.184817E-11  mag=    24.0000
```

There the difference is −1598.5722 − (−1556.1450) = −42.427 eV. The error bar is √(0.055² + 0.121² + 0.006²), which is rounded to 0.13 eV.

Against the pure elements, with E_F = 0, E_f = −42.482 + (0.108) + (−14.596) − (−51.384) + (+1)(0.546) = −5.04 ± 0.13 eV. It becomes −5.04 + (−4.51) − (−9.17) = −0.38 eV when O-rich and −5.04 + (−1.46) − (−5.51) = −0.99 eV when O-poor.

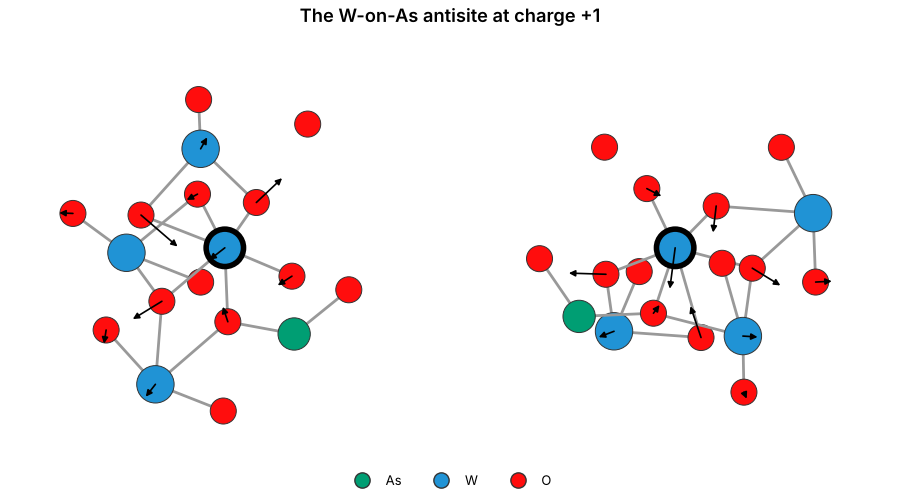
The relaxed atoms within 3.7 Å of the W-on-As antisite at charge +1, in two views. The defect's own atom has a thick black ring. An arrow starts at an atom's new place and shows the move that brought it there, 3 times enlarged, where that is over 0.1 Å.

##### Charge 0

VASP printed this energy after each step of the relaxation, in eV, and then these last iterations.

```
   1 F= -.15935330E+04 E0= -.15935330E+04  d E =-.116616E-24  mag=    25.0000
   1 F= -.15939127E+04 E0= -.15939127E+04  d E =-.159391E+04  mag=    25.0000
   2 F= -.15940279E+04 E0= -.15940279E+04  d E =-.159403E+04  mag=    25.0000
   3 F= -.15941225E+04 E0= -.15941225E+04  d E =-.159412E+04  mag=    25.0000
   4 F= -.15940175E+04 E0= -.15940175E+04  d E =-.159402E+04  mag=    25.0000
   5 F= -.15947137E+04 E0= -.15947137E+04  d E =-.159471E+04  mag=    25.0000
   6 F= -.15944260E+04 E0= -.15944260E+04  d E =-.159443E+04  mag=    25.0000
   7 F= -.15947733E+04 E0= -.15947733E+04  d E =-.159477E+04  mag=    25.0000
   8 F= -.15945259E+04 E0= -.15945259E+04  d E =-.159453E+04  mag=    25.0000
   9 F= -.15948431E+04 E0= -.15948431E+04  d E =-.159484E+04  mag=    25.0000
  10 F= -.15947951E+04 E0= -.15947951E+04  d E =-.159480E+04  mag=    25.0000
  11 F= -.15948685E+04 E0= -.15948685E+04  d E =-.159487E+04  mag=    25.0000
  12 F= -.15947014E+04 E0= -.15947014E+04  d E =-.159470E+04  mag=    25.0000
  13 F= -.15948597E+04 E0= -.15948597E+04  d E =-.159486E+04  mag=    25.0000
  14 F= -.15948222E+04 E0= -.15948222E+04  d E =-.159482E+04  mag=    25.0000
  15 F= -.15949057E+04 E0= -.15949057E+04  d E =-.159491E+04  mag=    25.0000
  16 F= -.15948333E+04 E0= -.15948333E+04  d E =-.159483E+04  mag=    25.0000
  17 F= -.15949131E+04 E0= -.15949131E+04  d E =-.159491E+04  mag=    25.0000
  18 F= -.15949008E+04 E0= -.15949008E+04  d E =-.159490E+04  mag=    25.0000
  19 F= -.15949094E+04 E0= -.15949094E+04  d E =-.159491E+04  mag=    25.0000
  20 F= -.15948968E+04 E0= -.15948968E+04  d E =-.159490E+04  mag=    25.0000
  21 F= -.15948818E+04 E0= -.15948818E+04  d E =-.159488E+04  mag=    25.0000
  22 F= -.15948824E+04 E0= -.15948824E+04  d E =-.159488E+04  mag=    25.0000
  23 F= -.15948843E+04 E0= -.15948843E+04  d E =-.159488E+04  mag=    25.0000
  24 F= -.15949005E+04 E0= -.15949005E+04  d E =-.159490E+04  mag=    25.0000
   1 F= -.15949099E+04 E0= -.15949099E+04  d E =-.324684E-20  mag=    25.0000

       N       E                     dE             d eps       ncg     rms          rms(c)
DAV:   1    -0.159490972771E+04   -0.15949E+04   -0.24098E-03   888   0.340E-01    0.124E-01
DAV:   2    -0.159490980003E+04   -0.72315E-04   -0.85410E-04   832   0.309E-01    0.113E-01
DAV:   3    -0.159490985556E+04   -0.55532E-04   -0.56937E-04   784   0.208E-01
   1 F= -.15949099E+04 E0= -.15949099E+04  d E =-.324684E-20  mag=    25.0000

  free  energy   TOTEN  =     -1594.90985556 eV
  energy  without entropy=    -1594.90985556  energy(sigma->0) =    -1594.90985556
```

It has 1 electron more than the nominal charges would give. It started from PET-OMat's structure, with the bonds round one or two ions bent to hold the extra charge, slightly shaken. In 26 steps F fell by 1.38 eV, E0 ended at −1594.9099 eV, and the largest force ended at 0.607 eV/Å. The cell's moment is 25.00 μB, against 24.00 without the defect. The relaxation and the second sampling of k took 272 min of wall time on 16 CPU cores.

Its atoms are O 1 to 72, As 73 to 83, Eu 84 to 87 and W 88 to 100. These are the relaxed atoms nearest to the defect, and any others that moved far, with the moments that VASP found in their spheres.

| Atom | From the defect (Å) | Offset x, y, z (Å) | Moved (Å) | Moment (μB) |
|---|---|---|---|---|
| W94 (the defect's) | 0.00 | 0.00 0.00 0.00 | 0.31 | 0.27 |
| O5 | 1.78 | −0.37 1.64 −0.59 | 0.10 | −0.02 |
| O39 | 1.82 | −0.98 −1.05 −1.12 | 0.32 | −0.01 |
| O10 | 1.84 | 1.75 −0.20 −0.54 | 0.18 | 0.02 |
| O14 | 1.92 | 0.73 0.29 1.75 | 0.23 | 0.01 |
| O49 | 2.11 | −1.71 0.01 1.24 | 0.16 | 0.00 |
| O54 | 2.44 | 0.20 −2.30 0.77 | 0.37 | 0.00 |
| W88 | 3.16 | 2.85 0.34 1.32 | 0.05 | 0.32 |
| W96 | 3.26 | −0.69 −2.99 −1.09 | 0.15 | 0.01 |
| O2 | 3.31 | 2.42 2.16 0.68 | 0.03 | 0.00 |
| O47 | 3.36 | −3.11 0.78 −1.00 | 0.04 | −0.01 |
| As79 | 3.36 | −3.29 0.37 0.57 | 0.02 | 0.02 |
| O44 | 3.40 | 0.81 0.10 −3.30 | 0.01 | −0.01 |
| W97 | 3.40 | −0.86 0.35 3.27 | 0.11 | 0.00 |

These pairs are much closer than any of their kind in the perfect crystal: W–W at 3.16 Å and W–W at 3.26 Å.

VASP's levels round the last filled one were these, in eV.

```
 spin component 1
 k-point     1 :       0.2300    0.3120   -0.2080
  band No.  band energies     occupation
    324       0.3813      1.00000
    325       0.4165      1.00000
    326       0.4433      1.00000
    327       0.5159      1.00000
    328       0.6286      1.00000
    329       3.3767      1.00000
    330       3.7594      0.00000
    331       3.9038      0.00000
    332       4.0494      0.00000
    333       4.0813      0.00000
    334       4.1039      0.00000
    335       4.1223      0.00000
 spin component 2
 k-point     1 :       0.2300    0.3120   -0.2080
  band No.  band energies     occupation
    299       0.3380      1.00000
    300       0.3728      1.00000
    301       0.4084      1.00000
    302       0.4339      1.00000
    303       0.5064      1.00000
    304       0.6233      1.00000
    305       3.7806      0.00000
    306       3.9144      0.00000
    307       3.9952      0.00000
    308       4.1732      0.00000
    309       4.2362      0.00000
    310       4.3562      0.00000
```

The mean potential at the atoms differs from the perfect cell's so that −0.016 eV is added to each, and the perfect cell's highest filled level, 0.497 eV, is taken away. The shares are from VASP's projections on the atoms.

| Spin | Band | Level (eV) | Filling | Atoms spanned | Largest shares |
|---|---|---|---|---|---|
| up | 328 | 0.12 | 1.00 | 7.7 | O7 25%, O12 19%, O27 9% |
| up | 329 | 2.86 | 1.00 | 5.9 | W88 28%, W94 24%, W89 17% |
| up | 330 | 3.25 | 0.00 | 5.6 | W95 35%, W94 19%, W96 12% |
| down | 304 | 0.11 | 1.00 | 7.6 | O7 26%, O12 19%, O27 9% |
| down | 305 | 3.27 | 0.00 | 6.1 | W95 35%, W94 13%, W96 12% |

E_defect − E_perfect = −1594.9099 − (−1555.8197) = −39.090 eV.

With the second sampling of k the same atoms gave this.

```
   1 F= -.15951394E+04 E0= -.15951394E+04  d E =-.251042E-13  mag=    25.0000
```

There the difference is −1595.1394 − (−1556.1450) = −38.994 eV. The error bar is √(0.096² + 0.009²), which is rounded to 0.10 eV.

Against the pure elements, with E_F = 0, E_f = −39.090 + (−14.596) − (−51.384) = −2.30 ± 0.10 eV. It becomes −2.30 + (−4.51) − (−9.17) = 2.36 eV when O-rich and −2.30 + (−1.46) − (−5.51) = 1.75 eV when O-poor.

##### Its transition levels

Its lowest states cross where E_F = (−2.30 − (−5.04))/1 = 2.74 eV, from +1 to 0. This leaves out charge −1, for which no run reached a usable energy, and which could add a level or replace one.

#### The O vacancy, on site O11

##### Charge +2

VASP printed this energy after each step of the relaxation, in eV, and then these last iterations.

```
   1 F= -.15217851E+04 E0= -.15217816E+04  d E =-.693794E-02  mag=    24.0000
   1 F= -.15241241E+04 E0= -.15241207E+04  d E =-.152412E+04  mag=    24.0000
   2 F= -.15244817E+04 E0= -.15244795E+04  d E =-.152448E+04  mag=    24.0000
   3 F= -.15240743E+04 E0= -.15240734E+04  d E =-.152407E+04  mag=    24.0000
   4 F= -.15251022E+04 E0= -.15251022E+04  d E =-.152510E+04  mag=    24.0000
   5 F= -.15254305E+04 E0= -.15254305E+04  d E =-.152543E+04  mag=    24.0000
   6 F= -.15249429E+04 E0= -.15249429E+04  d E =-.152494E+04  mag=    24.0000
   7 F= -.15258309E+04 E0= -.15258309E+04  d E =-.152583E+04  mag=    24.0000
   8 F= -.15261851E+04 E0= -.15261851E+04  d E =-.152619E+04  mag=    24.0000
   9 F= -.15259445E+04 E0= -.15259445E+04  d E =-.152594E+04  mag=    24.0000
  10 F= -.15264235E+04 E0= -.15264235E+04  d E =-.152642E+04  mag=    24.0000
  11 F= -.15266214E+04 E0= -.15266213E+04  d E =-.152662E+04  mag=    24.0000
  12 F= -.15258650E+04 E0= -.15258602E+04  d E =-.152586E+04  mag=    24.0000
  13 F= -.15267310E+04 E0= -.15267304E+04  d E =-.152673E+04  mag=    24.0000
  14 F= -.15263794E+04 E0= -.15263770E+04  d E =-.152638E+04  mag=    24.0000
  15 F= -.15268062E+04 E0= -.15268054E+04  d E =-.152681E+04  mag=    24.0000
  16 F= -.15267846E+04 E0= -.15267844E+04  d E =-.152678E+04  mag=    24.0000
  17 F= -.15269071E+04 E0= -.15269065E+04  d E =-.152691E+04  mag=    24.0000
  18 F= -.15268763E+04 E0= -.15268763E+04  d E =-.152688E+04  mag=    24.0000
  19 F= -.15269738E+04 E0= -.15269737E+04  d E =-.152697E+04  mag=    24.0000
  20 F= -.15269840E+04 E0= -.15269840E+04  d E =-.152698E+04  mag=    24.0000
  21 F= -.15269256E+04 E0= -.15269256E+04  d E =-.152693E+04  mag=    24.0000
  22 F= -.15270483E+04 E0= -.15270483E+04  d E =-.152705E+04  mag=    24.0000
  23 F= -.15270657E+04 E0= -.15270657E+04  d E =-.152707E+04  mag=    24.0000
  24 F= -.15270730E+04 E0= -.15270730E+04  d E =-.152707E+04  mag=    24.0000
  25 F= -.15270198E+04 E0= -.15270198E+04  d E =-.152702E+04  mag=    24.0000
  26 F= -.15271091E+04 E0= -.15271091E+04  d E =-.152711E+04  mag=    24.0000
  27 F= -.15270840E+04 E0= -.15270840E+04  d E =-.152708E+04  mag=    24.0000
  28 F= -.15271245E+04 E0= -.15271245E+04  d E =-.152712E+04  mag=    24.0000
  29 F= -.15270755E+04 E0= -.15270755E+04  d E =-.152708E+04  mag=    24.0000
  30 F= -.15271399E+04 E0= -.15271399E+04  d E =-.152714E+04  mag=    24.0000
  31 F= -.15271131E+04 E0= -.15271131E+04  d E =-.152711E+04  mag=    24.0000
  32 F= -.15271449E+04 E0= -.15271449E+04  d E =-.152714E+04  mag=    24.0000
  33 F= -.15271313E+04 E0= -.15271313E+04  d E =-.152713E+04  mag=    24.0000
  34 F= -.15271270E+04 E0= -.15271270E+04  d E =-.152713E+04  mag=    24.0000
  35 F= -.15271033E+04 E0= -.15271033E+04  d E =-.152710E+04  mag=    24.0000
  36 F= -.15271598E+04 E0= -.15271598E+04  d E =-.152716E+04  mag=    24.0000
  37 F= -.15271079E+04 E0= -.15271079E+04  d E =-.152711E+04  mag=    24.0000
  38 F= -.15271389E+04 E0= -.15271389E+04  d E =-.152714E+04  mag=    24.0000
  39 F= -.15271701E+04 E0= -.15271701E+04  d E =-.152717E+04  mag=    24.0000
  40 F= -.15271589E+04 E0= -.15271589E+04  d E =-.152716E+04  mag=    24.0000
  41 F= -.15271453E+04 E0= -.15271453E+04  d E =-.152715E+04  mag=    24.0000
  42 F= -.15271408E+04 E0= -.15271408E+04  d E =-.152714E+04  mag=    24.0000
  43 F= -.15271381E+04 E0= -.15271381E+04  d E =-.152714E+04  mag=    24.0000
  44 F= -.15271517E+04 E0= -.15271517E+04  d E =-.152715E+04  mag=    24.0000
  45 F= -.15271286E+04 E0= -.15271286E+04  d E =-.152713E+04  mag=    24.0000
  46 F= -.15271706E+04 E0= -.15271706E+04  d E =-.152717E+04  mag=    24.0000
   1 F= -.15271847E+04 E0= -.15271847E+04  d E =-.429892E-13  mag=    24.0000
   1 F= -.15268296E+04 E0= -.15268296E+04  d E =-.126697E-40  mag=    24.0000
   1 F= -.15271945E+04 E0= -.15271945E+04  d E =-.671753E-17  mag=    24.0000
   1 F= -.15319924E+04 E0= -.15319870E+04  d E =-.107583E-01  mag=    24.0000
   1 F= -.15330554E+04 E0= -.15330517E+04  d E =-.153306E+04  mag=    24.0000
   2 F= -.15331358E+04 E0= -.15331311E+04  d E =-.153314E+04  mag=    24.0000
   3 F= -.15331649E+04 E0= -.15331606E+04  d E =-.153316E+04  mag=    24.0000
   4 F= -.15331178E+04 E0= -.15331129E+04  d E =-.153312E+04  mag=    24.0000
   5 F= -.15334193E+04 E0= -.15334148E+04  d E =-.153342E+04  mag=    24.0000
   6 F= -.15334946E+04 E0= -.15334890E+04  d E =-.153349E+04  mag=    24.0000
   7 F= -.15335479E+04 E0= -.15335432E+04  d E =-.153355E+04  mag=    24.0000
   8 F= -.15333839E+04 E0= -.15333800E+04  d E =-.153338E+04  mag=    24.0000
   9 F= -.15336116E+04 E0= -.15336065E+04  d E =-.153361E+04  mag=    24.0000
  10 F= -.15335420E+04 E0= -.15335372E+04  d E =-.153354E+04  mag=    24.0000
  11 F= -.15336820E+04 E0= -.15336768E+04  d E =-.153368E+04  mag=    24.0000
  12 F= -.15335302E+04 E0= -.15335252E+04  d E =-.153353E+04  mag=    24.0000
  13 F= -.15337238E+04 E0= -.15337186E+04  d E =-.153372E+04  mag=    24.0000
  14 F= -.15335342E+04 E0= -.15335296E+04  d E =-.153353E+04  mag=    24.0000
  15 F= -.15337408E+04 E0= -.15337359E+04  d E =-.153374E+04  mag=    24.0000
  16 F= -.15336175E+04 E0= -.15336121E+04  d E =-.153362E+04  mag=    24.0000
  17 F= -.15337496E+04 E0= -.15337446E+04  d E =-.153375E+04  mag=    24.0000
  18 F= -.15336950E+04 E0= -.15336897E+04  d E =-.153370E+04  mag=    24.0000
  19 F= -.15337573E+04 E0= -.15337521E+04  d E =-.153376E+04  mag=    24.0000
  20 F= -.15336878E+04 E0= -.15336825E+04  d E =-.153369E+04  mag=    24.0000
  21 F= -.15337585E+04 E0= -.15337532E+04  d E =-.153376E+04  mag=    24.0000
  22 F= -.15337264E+04 E0= -.15337211E+04  d E =-.153373E+04  mag=    24.0000
  23 F= -.15337612E+04 E0= -.15337560E+04  d E =-.153376E+04  mag=    24.0000
  24 F= -.15336922E+04 E0= -.15336872E+04  d E =-.153369E+04  mag=    24.0000
  25 F= -.15337440E+04 E0= -.15337387E+04  d E =-.153374E+04  mag=    24.0000
  26 F= -.15336369E+04 E0= -.15336319E+04  d E =-.153364E+04  mag=    24.0000
   1 F= -.15337692E+04 E0= -.15337639E+04  d E =-.104758E-01  mag=    24.0000
   1 F= -.15337122E+04 E0= -.15337069E+04  d E =-.105021E-01  mag=    24.0000
   1 F= -.15337564E+04 E0= -.15337518E+04  d E =-.903988E-02  mag=    24.0000

       N       E                     dE             d eps       ncg     rms          rms(c)
DAV:   1    -0.153375621702E+04   -0.15338E+04   -0.15475E-02  1088   0.845E-01    0.103E+00
DAV:   2    -0.153375682645E+04   -0.60943E-03   -0.41388E-03   960   0.419E-01    0.108E+00
DAV:   3    -0.153375635658E+04    0.46987E-03   -0.12556E-03   720   0.438E-01
   1 F= -.15337564E+04 E0= -.15337518E+04  d E =-.903988E-02  mag=    24.0000

  free  energy   TOTEN  =     -1533.75635658 eV
  energy  without entropy=    -1533.74731670  energy(sigma->0) =    -1533.75183664
```

It started from the perfect crystal's positions, slightly shaken. In 80 steps F fell by 11.97 eV, E0 ended at −1533.7518 eV, and the largest force ended at 0.169 eV/Å. The cell's moment is 24.00 μB, against 24.00 without the defect. The last 30 of those steps, a run of their own, took 450 min of wall time on 16 CPU cores.

Its atoms are O 1 to 71, As 72 to 83, Eu 84 to 87 and W 88 to 99. These are the relaxed atoms nearest to the defect, and any others that moved far, with the moments that VASP found in their spheres.

| Atom | From the defect (Å) | Offset x, y, z (Å) | Moved (Å) | Moment (μB) |
|---|---|---|---|---|
| As78 | 1.54 | −0.06 −0.47 1.46 | 0.15 | 0.21 |
| Eu86 | 2.42 | −0.86 1.35 −1.82 | 0.17 | 5.82 |
| O38 | 2.67 | −1.03 −1.85 1.63 | 0.07 | 0.17 |
| O42 | 2.68 | −0.74 0.75 2.47 | 0.15 | 0.22 |
| O52 | 2.71 | 1.13 −0.22 −2.45 | 0.10 | 0.00 |
| O48 | 2.73 | 1.49 −0.79 2.15 | 0.26 | 0.12 |
| O43 | 2.75 | −2.62 −0.16 −0.82 | 0.23 | 0.71 |
| O12 | 2.83 | 1.07 2.41 −1.04 | 0.22 | −0.02 |
| O10 | 2.86 | −1.67 2.29 0.38 | 0.10 | −0.01 |
| O5 | 2.99 | 2.88 0.80 0.21 | 0.20 | 0.05 |
| O39 | 3.05 | 2.47 −1.79 −0.06 | 0.28 | 0.16 |
| O16 | 3.21 | 0.94 2.67 1.53 | 0.10 | −0.06 |
| W89 | 3.54 | 2.33 2.66 0.15 | 0.27 | 0.39 |
| As79 | 3.55 | 3.37 −0.68 0.88 | 0.07 | 0.01 |
| Eu84 | 5.54 | −0.80 −5.20 −1.72 | 0.01 | 3.89 |
| Eu87 | 6.43 | −1.24 −2.12 5.94 | 0.02 | −1.96 |

On the way, 1 of the magnetic ions' moments turned over, so this energy also has that change of spin order in it.

VASP's levels round the last filled one were these, in eV.

```
 spin component 1
 k-point     1 :       0.2300    0.3120   -0.2080
  band No.  band energies     occupation
    319       0.2601      1.00000
    320       0.3830      1.00000
    321       2.8014      1.00000
    322       2.8291      1.00000
    323       2.9715      1.00000
    324       3.0397      1.00000
    325       3.7658      0.00000
    326       3.8825      0.00000
    327       3.9628      0.00000
    328       4.2167      0.00000
    329       4.2764      0.00000
    330       4.2980      0.00000
 spin component 2
 k-point     1 :       0.2300    0.3120   -0.2080
  band No.  band energies     occupation
    295       0.2248      1.00000
    296       0.2354      1.00000
    297       0.2485      1.00000
    298       0.3932      1.00000
    299       0.4706      0.99994
    300       0.5155      0.74748
    301       0.5344      0.25258
    302       1.5425      0.00000
    303       1.8787      0.00000
    304       1.9120      0.00000
    305       2.0806      0.00000
    306       2.0992      0.00000
```

The mean potential at the atoms differs from the perfect cell's so that +0.063 eV is added to each, and the perfect cell's highest filled level, 0.497 eV, is taken away. The shares are from VASP's projections on the atoms.

| Spin | Band | Level (eV) | Filling | Atoms spanned | Largest shares |
|---|---|---|---|---|---|
| up | 321 | 2.37 | 1.00 | 11.5 | W98 19%, W92 11%, W97 11% |
| up | 322 | 2.39 | 1.00 | 11.5 | W89 17%, W88 13%, W95 12% |
| up | 323 | 2.54 | 1.00 | 5.9 | W95 25%, W94 23%, W88 17% |
| up | 324 | 2.61 | 1.00 | 5.9 | W91 25%, W92 24%, W98 17% |
| up | 325 | 3.33 | 0.00 | 1.1 | Eu86 94% |
| down | 300 | 0.08 | 0.75 | 13.7 | O25 14%, O27 14%, O7 11% |
| down | 301 | 0.10 | 0.25 | 7.4 | O60 30%, O45 15%, O64 10% |
| down | 302 | 1.11 | 0.00 | 6.1 | As78 28%, O42 20%, O38 17% |
| down | 303 | 1.44 | 0.00 | 4.3 | O60 43%, O25 15%, O58 14% |
| down | 304 | 1.48 | 0.00 | 5 | O43 38%, O7 19%, O39 10% |
| down | 305 | 1.65 | 0.00 | 4.3 | O25 42%, O60 17%, O23 12% |
| down | 306 | 1.66 | 0.00 | 4.8 | O7 37%, O43 21%, O3 13% |

The defect, or an ion beside it, has taken one or more electrons from the host, each of which leaves a hole. The orbital that holds the hole, or part of it, spans 13.7 atoms and lies near the valence band's edge, so the hole has gone to the band. From this start the defect doesn't localise that carrier, so this isn't counted as a charge state of its own. The carrier is taken as free, which leaves out any weaker binding.

##### Charge +1

VASP printed this energy after each step of the relaxation, in eV, and then these last iterations.

```
   1 F= -.15445760E+04 E0= -.15445760E+04  d E =-.494600E-18  mag=   -19.0000
   1 F= -.15457365E+04 E0= -.15457365E+04  d E =-.154574E+04  mag=   -19.0000
   2 F= -.15453204E+04 E0= -.15453204E+04  d E =-.154532E+04  mag=   -19.0000
   3 F= -.15460814E+04 E0= -.15460814E+04  d E =-.154608E+04  mag=   -19.0000
   4 F= -.15462161E+04 E0= -.15462161E+04  d E =-.154622E+04  mag=   -19.0000
   5 F= -.15456899E+04 E0= -.15456899E+04  d E =-.154569E+04  mag=   -19.0000
   6 F= -.15462690E+04 E0= -.15462690E+04  d E =-.154627E+04  mag=   -19.0000
   7 F= -.15461731E+04 E0= -.15461731E+04  d E =-.154617E+04  mag=   -19.0000
   8 F= -.15463145E+04 E0= -.15463145E+04  d E =-.154631E+04  mag=   -19.0000
   9 F= -.15463105E+04 E0= -.15463105E+04  d E =-.154631E+04  mag=   -19.0000
  10 F= -.15462918E+04 E0= -.15462918E+04  d E =-.154629E+04  mag=   -19.0000
  11 F= -.15463221E+04 E0= -.15463221E+04  d E =-.154632E+04  mag=   -19.0000
  12 F= -.15461949E+04 E0= -.15461949E+04  d E =-.154619E+04  mag=   -19.0000
  13 F= -.15463132E+04 E0= -.15463132E+04  d E =-.154631E+04  mag=   -19.0000
  14 F= -.15463117E+04 E0= -.15463117E+04  d E =-.154631E+04  mag=   -19.0000
  15 F= -.15463050E+04 E0= -.15463050E+04  d E =-.154630E+04  mag=   -19.0000
  16 F= -.15463083E+04 E0= -.15463083E+04  d E =-.154631E+04  mag=   -19.0000
  17 F= -.15462878E+04 E0= -.15462878E+04  d E =-.154629E+04  mag=   -19.0000
  18 F= -.15463360E+04 E0= -.15463360E+04  d E =-.154634E+04  mag=   -19.0000
  19 F= -.15463309E+04 E0= -.15463309E+04  d E =-.154633E+04  mag=   -19.0000
  20 F= -.15462905E+04 E0= -.15462905E+04  d E =-.154629E+04  mag=   -19.0000
  21 F= -.15463425E+04 E0= -.15463425E+04  d E =-.154634E+04  mag=   -19.0000
  22 F= -.15462668E+04 E0= -.15462668E+04  d E =-.154627E+04  mag=   -19.0000
  23 F= -.15463429E+04 E0= -.15463429E+04  d E =-.154634E+04  mag=   -19.0000
  24 F= -.15463386E+04 E0= -.15463386E+04  d E =-.154634E+04  mag=   -19.0000
  25 F= -.15463145E+04 E0= -.15463145E+04  d E =-.154631E+04  mag=   -19.0000
  26 F= -.15463518E+04 E0= -.15463518E+04  d E =-.154635E+04  mag=   -19.0000
  27 F= -.15463242E+04 E0= -.15463242E+04  d E =-.154632E+04  mag=   -19.0000
  28 F= -.15463556E+04 E0= -.15463556E+04  d E =-.154636E+04  mag=   -19.0000
  29 F= -.15463424E+04 E0= -.15463424E+04  d E =-.154634E+04  mag=   -19.0000
  30 F= -.15463394E+04 E0= -.15463394E+04  d E =-.154634E+04  mag=   -19.0000
  31 F= -.15451606E+04 E0= -.15451606E+04  d E =-.154516E+04  mag=   -19.0000
  32 F= -.15462794E+04 E0= -.15462794E+04  d E =-.154628E+04  mag=   -19.0000
  33 F= -.15463219E+04 E0= -.15463219E+04  d E =-.154632E+04  mag=   -19.0000
   1 F= -.15463307E+04 E0= -.15463307E+04  d E =-.962666E-62  mag=   -19.0000
   1 F= -.15463627E+04 E0= -.15463627E+04  d E =-.478195E-12  mag=   -19.0000
   1 F= -.15493638E+04 E0= -.15493638E+04  d E =-.926100E-16  mag=    25.0000
   1 F= -.15493351E+04 E0= -.15493351E+04  d E =-.154934E+04  mag=    25.0000
   2 F= -.15493561E+04 E0= -.15493561E+04  d E =-.154936E+04  mag=    25.0000
   3 F= -.15492913E+04 E0= -.15492913E+04  d E =-.154929E+04  mag=    25.0000
   4 F= -.15493580E+04 E0= -.15493580E+04  d E =-.154936E+04  mag=    25.0000
   5 F= -.15493156E+04 E0= -.15493156E+04  d E =-.154932E+04  mag=    25.0000
   6 F= -.15493388E+04 E0= -.15493388E+04  d E =-.154934E+04  mag=    25.0000
   7 F= -.15493419E+04 E0= -.15493419E+04  d E =-.154934E+04  mag=    25.0000
   8 F= -.15493286E+04 E0= -.15493286E+04  d E =-.154933E+04  mag=    25.0000
   9 F= -.15493265E+04 E0= -.15493265E+04  d E =-.154933E+04  mag=    25.0000
  10 F= -.15492788E+04 E0= -.15492788E+04  d E =-.154928E+04  mag=    25.0000
  11 F= -.15493464E+04 E0= -.15493464E+04  d E =-.154935E+04  mag=    25.0000
  12 F= -.15493552E+04 E0= -.15493552E+04  d E =-.154936E+04  mag=    25.0000
   1 F= -.15493662E+04 E0= -.15493662E+04  d E =-.766408E-39  mag=    25.0000

       N       E                     dE             d eps       ncg     rms          rms(c)
DAV:   1    -0.154936601651E+04   -0.15494E+04   -0.30924E-03   880   0.297E-01    0.132E-01
DAV:   2    -0.154936610029E+04   -0.83787E-04   -0.86839E-04   824   0.345E-01    0.139E-01
DAV:   3    -0.154936615289E+04   -0.52598E-04   -0.53574E-04   752   0.175E-01
   1 F= -.15493662E+04 E0= -.15493662E+04  d E =-.766408E-39  mag=    25.0000

  free  energy   TOTEN  =     -1549.36615289 eV
  energy  without entropy=    -1549.36615289  energy(sigma->0) =    -1549.36615289
```

It has 1 electron more than the nominal charges would give. It started from the perfect crystal's positions, with the bonds round one or two ions bent to hold the extra charge, slightly shaken. In 50 steps F fell by 4.79 eV, E0 ended at −1549.3662 eV, and the largest force ended at 0.320 eV/Å. The cell's moment is 25.00 μB, against 24.00 without the defect. The last 14 of those steps, a run of their own, and the second sampling of k took 113 min of wall time on 16 CPU cores.

Its atoms are O 1 to 71, As 72 to 83, Eu 84 to 87 and W 88 to 99. These are the relaxed atoms nearest to the defect, and any others that moved far, with the moments that VASP found in their spheres.

| Atom | From the defect (Å) | Offset x, y, z (Å) | Moved (Å) | Moment (μB) |
|---|---|---|---|---|
| As78 | 1.62 | −0.09 −0.48 1.54 | 0.08 | 0.20 |
| Eu86 | 2.43 | −0.81 1.36 −1.84 | 0.18 | 5.82 |
| O38 | 2.66 | −1.10 −1.86 1.55 | 0.10 | 0.15 |
| O42 | 2.68 | −0.84 0.82 2.41 | 0.09 | 0.18 |
| O52 | 2.69 | 1.16 −0.19 −2.42 | 0.12 | −0.01 |
| O43 | 2.73 | −2.58 −0.21 −0.89 | 0.19 | 0.00 |
| O5 | 2.78 | 2.64 0.79 0.36 | 0.11 | 0.01 |
| O48 | 2.89 | 1.29 −0.88 2.44 | 0.18 | 0.11 |
| O10 | 2.90 | −1.68 2.35 0.27 | 0.07 | −0.01 |
| O39 | 2.90 | 2.30 −1.75 0.15 | 0.01 | 0.01 |
| O12 | 2.96 | 1.18 2.48 −1.11 | 0.08 | −0.01 |
| O16 | 3.23 | 0.90 2.70 1.51 | 0.03 | 0.00 |
| As79 | 3.55 | 3.39 −0.64 0.81 | 0.06 | 0.00 |
| W88 | 3.63 | −0.69 2.76 2.25 | 0.01 | −0.01 |

VASP's levels round the last filled one were these, in eV.

```
 spin component 1
 k-point     1 :       0.2300    0.3120   -0.2080
  band No.  band energies     occupation
    320       0.3340      1.00000
    321       0.3806      1.00000
    322       0.4020      1.00000
    323       0.4205      1.00000
    324       0.4872      1.00000
    325       0.5078      1.00000
    326       3.6437      0.00000
    327       3.7787      0.00000
    328       3.9465      0.00000
    329       3.9986      0.00000
    330       4.0782      0.00000
    331       4.1291      0.00000
 spin component 2
 k-point     1 :       0.2300    0.3120   -0.2080
  band No.  band energies     occupation
    295       0.3073      1.00000
    296       0.3278      1.00000
    297       0.3772      1.00000
    298       0.3980      1.00000
    299       0.4570      1.00000
    300       0.4778      1.00000
    301       1.5504      0.00000
    302       3.8076      0.00000
    303       3.9553      0.00000
    304       4.0246      0.00000
    305       4.2260      0.00000
    306       4.2578      0.00000
```

The mean potential at the atoms differs from the perfect cell's so that +0.037 eV is added to each, and the perfect cell's highest filled level, 0.497 eV, is taken away. The shares are from VASP's projections on the atoms.

| Spin | Band | Level (eV) | Filling | Atoms spanned | Largest shares |
|---|---|---|---|---|---|
| up | 325 | 0.05 | 1.00 | 20.7 | O45 9%, O60 9%, O65 8% |
| up | 326 | 3.18 | 0.00 | 1.1 | Eu86 95% |
| down | 300 | 0.02 | 1.00 | 15.4 | O25 16%, O30 12%, O9 8% |
| down | 301 | 1.09 | 0.00 | 6.1 | As78 28%, O42 19%, O38 17% |

VASP's potentials at the atoms were these, in eV.

```
       1 -77.1004       2 -77.4113       3 -77.4994       4 -77.2057       5 -77.5955
       6 -77.5128       7 -76.8744       8 -76.5281       9 -76.0677      10 -77.2617
      11 -76.2032      12 -76.6607      13 -77.0425      14 -77.5487      15 -77.1910
      16 -77.3035      17 -76.7532      18 -76.8904      19 -77.2284      20 -77.2845
      21 -77.3846      22 -76.9989      23 -77.2970      24 -77.0531      25 -76.6472
      26 -76.6299      27 -76.0085      28 -77.0073      29 -76.0387      30 -76.4843
      31 -76.8166      32 -77.3041      33 -76.9320      34 -77.1950      35 -76.8606
      36 -76.7006      37 -77.0811      38 -77.4311      39 -77.5213      40 -77.1921
      41 -77.5818      42 -77.7035      43 -76.8184      44 -76.7328      45 -76.1488
      46 -77.0296      47 -76.6020      48 -77.0749      49 -77.5624      50 -77.0015
      51 -77.2694      52 -76.9527      53 -76.7817      54 -77.0921      55 -77.2357
      56 -77.4059      57 -77.0553      58 -77.2873      59 -77.0580      60 -76.6956
      61 -76.6597      62 -76.1445      63 -76.8931      64 -76.0405      65 -76.4462
      66 -76.9046      67 -77.3492      68 -76.8304      69 -77.1181      70 -76.8034
      71 -76.7742      72 -58.7871      73 -59.2987      74 -58.6113      75 -58.5549
      76 -59.1176      77 -58.5236      78 -58.6177      79 -59.3266      80 -58.5850
      81 -58.5771      82 -59.0982      83 -58.5809      84 -49.5225      85 -49.4191
      86 -49.9090      87 -49.4535      88 -51.2944      89 -51.0802      90 -50.9838
      91 -51.1690      92 -50.8871      93 -50.9068      94 -51.2016      95 -51.0663
      96 -50.9310      97 -51.0638      98 -50.9050      99 -51.1522
```

The point-charge model gives +0.118 eV for the images. Beyond 3.71 Å the 85 far atoms' potentials differ from the model's by +0.061 V, with a scatter of 0.075 V. So E_corr = 0.118 − (+1)(0.061) = +0.057 eV.

E_defect − E_perfect = −1549.3662 − (−1555.8197) = 6.454 eV.

With the second sampling of k the same atoms gave this.

```
   1 F= -.15497268E+04 E0= -.15497268E+04  d E =-.823481E-18  mag=    25.0000
```

There the difference is −1549.7268 − (−1556.1450) = 6.418 eV. The error bar is √(0.035² + 0.075² + 0.006²), which is rounded to 0.09 eV.

Against the pure elements, with E_F = 0, E_f = 6.454 + (0.057) + (−5.676) + (+1)(0.546) = 1.38 ± 0.09 eV. It becomes 1.38 + (0.05) = 1.43 eV when O-rich and 1.38 + (−1.17) = 0.21 eV when O-poor.

##### Charge 0

VASP printed this energy after each step of the relaxation, in eV, and then these last iterations.

```
   1 F= -.15458090E+04 E0= -.15458090E+04  d E =-.144960E-23  mag=    24.0000
   1 F= -.15470946E+04 E0= -.15470946E+04  d E =-.154709E+04  mag=    24.0000
   2 F= -.15466123E+04 E0= -.15466123E+04  d E =-.154661E+04  mag=    24.0000
   3 F= -.15479180E+04 E0= -.15479180E+04  d E =-.154792E+04  mag=    24.0000
   4 F= -.15474538E+04 E0= -.15474538E+04  d E =-.154745E+04  mag=    24.0000
   5 F= -.15482544E+04 E0= -.15482544E+04  d E =-.154825E+04  mag=    24.0000
   6 F= -.15481935E+04 E0= -.15481935E+04  d E =-.154819E+04  mag=    24.0000
   7 F= -.15483467E+04 E0= -.15483467E+04  d E =-.154835E+04  mag=    24.0000
   8 F= -.15483440E+04 E0= -.15483440E+04  d E =-.154834E+04  mag=    24.0000
   9 F= -.15482771E+04 E0= -.15482771E+04  d E =-.154828E+04  mag=    24.0000
  10 F= -.15483703E+04 E0= -.15483703E+04  d E =-.154837E+04  mag=    24.0000
  11 F= -.15483493E+04 E0= -.15483493E+04  d E =-.154835E+04  mag=    24.0000
  12 F= -.15483772E+04 E0= -.15483772E+04  d E =-.154838E+04  mag=    24.0000
  13 F= -.15483677E+04 E0= -.15483677E+04  d E =-.154837E+04  mag=    24.0000
  14 F= -.15483708E+04 E0= -.15483708E+04  d E =-.154837E+04  mag=    24.0000
  15 F= -.15483868E+04 E0= -.15483868E+04  d E =-.154839E+04  mag=    24.0000
  16 F= -.15483361E+04 E0= -.15483361E+04  d E =-.154834E+04  mag=    24.0000
  17 F= -.15484008E+04 E0= -.15484008E+04  d E =-.154840E+04  mag=    24.0000
  18 F= -.15483746E+04 E0= -.15483746E+04  d E =-.154837E+04  mag=    24.0000
  19 F= -.15484077E+04 E0= -.15484077E+04  d E =-.154841E+04  mag=    24.0000
  20 F= -.15483799E+04 E0= -.15483799E+04  d E =-.154838E+04  mag=    24.0000
  21 F= -.15484112E+04 E0= -.15484112E+04  d E =-.154841E+04  mag=    24.0000
  22 F= -.15482897E+04 E0= -.15482897E+04  d E =-.154829E+04  mag=    24.0000
  23 F= -.15484020E+04 E0= -.15484020E+04  d E =-.154840E+04  mag=    24.0000
  24 F= -.15483732E+04 E0= -.15483732E+04  d E =-.154837E+04  mag=    24.0000
  25 F= -.15484027E+04 E0= -.15484027E+04  d E =-.154840E+04  mag=    24.0000
  26 F= -.15483987E+04 E0= -.15483987E+04  d E =-.154840E+04  mag=    24.0000
   1 F= -.15484027E+04 E0= -.15484027E+04  d E =-.160414E-14  mag=    24.0000

       N       E                     dE             d eps       ncg     rms          rms(c)
DAV:   1    -0.154840259109E+04   -0.15484E+04   -0.60595E-04   800   0.204E-01    0.178E-01
DAV:   2    -0.154840263073E+04   -0.39634E-04   -0.39461E-04   800   0.203E-01    0.169E-01
DAV:   3    -0.154840265603E+04   -0.25300E-04   -0.25651E-04   728   0.119E-01
   1 F= -.15484027E+04 E0= -.15484027E+04  d E =-.160414E-14  mag=    24.0000

  free  energy   TOTEN  =     -1548.40265603 eV
  energy  without entropy=    -1548.40265603  energy(sigma->0) =    -1548.40265603
```

It has 2 electrons more than the nominal charges would give. It started from PET-OMat's structure, with the bonds round one or two ions bent to hold the extra charge, slightly shaken. In 28 steps F fell by 2.59 eV, E0 ended at −1548.4027 eV, and the largest force ended at 0.327 eV/Å. The cell's moment is 24.00 μB, against 24.00 without the defect. The relaxation and the second sampling of k took 269 min of wall time on 16 CPU cores.

Its atoms are O 1 to 71, As 72 to 83, Eu 84 to 87 and W 88 to 99. These are the relaxed atoms nearest to the defect, and any others that moved far, with the moments that VASP found in their spheres.

| Atom | From the defect (Å) | Offset x, y, z (Å) | Moved (Å) | Moment (μB) |
|---|---|---|---|---|
| As78 | 1.29 | 0.00 −0.39 1.23 | 0.38 | 0.00 |
| Eu86 | 2.34 | −0.87 1.33 −1.72 | 0.14 | 5.82 |
| O42 | 2.62 | −0.65 0.77 2.42 | 0.23 | 0.00 |
| O38 | 2.63 | −0.90 −1.83 1.66 | 0.19 | 0.00 |
| O52 | 2.68 | 1.16 −0.20 −2.41 | 0.12 | −0.01 |
| O48 | 2.74 | 1.54 −0.71 2.15 | 0.29 | 0.00 |
| O43 | 2.75 | −2.58 −0.28 −0.92 | 0.18 | −0.01 |
| O5 | 2.89 | 2.76 0.81 0.35 | 0.06 | 0.00 |
| O12 | 2.91 | 1.18 2.43 −1.09 | 0.12 | −0.01 |
| O39 | 2.92 | 2.31 −1.79 0.04 | 0.12 | 0.00 |
| O10 | 2.94 | −1.82 2.27 0.43 | 0.17 | −0.01 |
| O16 | 3.25 | 0.91 2.74 1.49 | 0.04 | 0.00 |
| As79 | 3.44 | 3.21 −0.69 1.02 | 0.23 | 0.00 |
| W88 | 3.56 | −0.69 2.67 2.26 | 0.08 | 0.00 |

VASP's levels round the last filled one were these, in eV.

```
 spin component 1
 k-point     1 :       0.2300    0.3120   -0.2080
  band No.  band energies     occupation
    320       0.3538      1.00000
    321       0.4013      1.00000
    322       0.4131      1.00000
    323       0.4527      1.00000
    324       0.5035      1.00000
    325       0.7147      1.00000
    326       3.5214      0.00000
    327       3.7855      0.00000
    328       4.0108      0.00000
    329       4.0635      0.00000
    330       4.0895      0.00000
    331       4.1032      0.00000
 spin component 2
 k-point     1 :       0.2300    0.3120   -0.2080
  band No.  band energies     occupation
    296       0.3433      1.00000
    297       0.3915      1.00000
    298       0.4025      1.00000
    299       0.4443      1.00000
    300       0.4956      1.00000
    301       0.7129      1.00000
    302       3.7942      0.00000
    303       4.0240      0.00000
    304       4.0772      0.00000
    305       4.1757      0.00000
    306       4.2885      0.00000
    307       4.3465      0.00000
```

The mean potential at the atoms differs from the perfect cell's so that +0.007 eV is added to each, and the perfect cell's highest filled level, 0.497 eV, is taken away. The shares are from VASP's projections on the atoms.

| Spin | Band | Level (eV) | Filling | Atoms spanned | Largest shares |
|---|---|---|---|---|---|
| up | 325 | 0.23 | 1.00 | 9.5 | O42 19%, O38 16%, O45 14% |
| up | 326 | 3.03 | 0.00 | 1.1 | Eu86 98% |
| down | 301 | 0.22 | 1.00 | 9.3 | O42 19%, O38 16%, As78 14% |
| down | 302 | 3.30 | 0.00 | 6.7 | W91 27%, W97 25%, W98 7% |

E_defect − E_perfect = −1548.4027 − (−1555.8197) = 7.417 eV.

With the second sampling of k the same atoms gave this.

```
   1 F= -.15487465E+04 E0= -.15487465E+04  d E =-.317091E-25  mag=    24.0000
```

There the difference is −1548.7465 − (−1556.1450) = 7.399 eV. The error bar is √(0.018² + 0.015²), which is rounded to 0.03 eV.

Against the pure elements, with E_F = 0, E_f = 7.417 + (−5.676) = 1.74 ± 0.03 eV. It becomes 1.74 + (0.05) = 1.79 eV when O-rich and 1.74 + (−1.17) = 0.57 eV when O-poor.

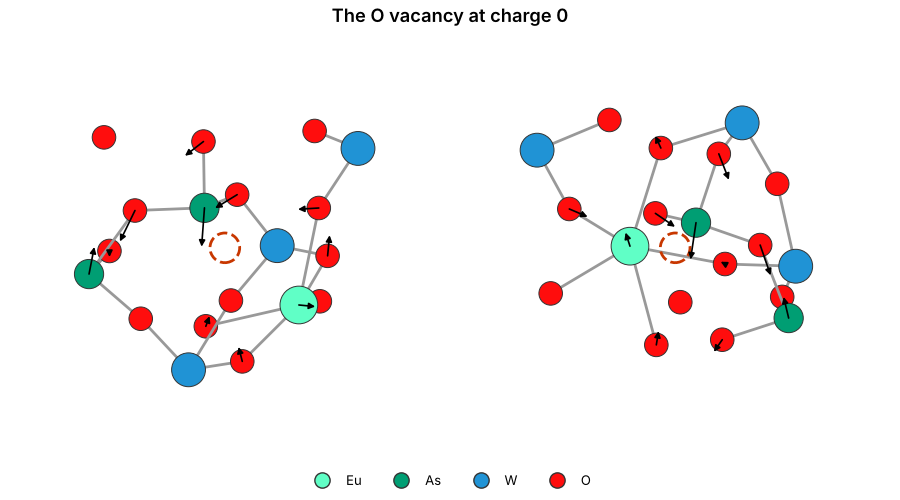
The relaxed atoms within 4.2 Å of the O vacancy at charge 0, in two views. The dashed ring is the site that was emptied. An arrow starts at an atom's new place and shows the move that brought it there, 3 times enlarged, where that is over 0.1 Å.

##### Charge −1

VASP printed this energy after each step of the relaxation, in eV, and then these last iterations.

```
   1 F= -.15398653E+04 E0= -.15398620E+04  d E =-.674812E-02  mag=    25.0000
   1 F= -.15442422E+04 E0= -.15442373E+04  d E =-.154424E+04  mag=    25.0000
   2 F= -.15428275E+04 E0= -.15428275E+04  d E =-.154283E+04  mag=    25.0000
   3 F= -.15447076E+04 E0= -.15447076E+04  d E =-.154471E+04  mag=    25.0000
   4 F= -.15442516E+04 E0= -.15442516E+04  d E =-.154425E+04  mag=    25.0000
   5 F= -.15449292E+04 E0= -.15449292E+04  d E =-.154493E+04  mag=    25.0000
   6 F= -.15446372E+04 E0= -.15446372E+04  d E =-.154464E+04  mag=    25.0000
   7 F= -.15450095E+04 E0= -.15450095E+04  d E =-.154501E+04  mag=    25.0000
   8 F= -.15449236E+04 E0= -.15449236E+04  d E =-.154492E+04  mag=    25.0000
   9 F= -.15450455E+04 E0= -.15450455E+04  d E =-.154505E+04  mag=    25.0000
  10 F= -.15450345E+04 E0= -.15450345E+04  d E =-.154503E+04  mag=    25.0000
  11 F= -.15450140E+04 E0= -.15450140E+04  d E =-.154501E+04  mag=    25.0000
  12 F= -.15450698E+04 E0= -.15450698E+04  d E =-.154507E+04  mag=    25.0000
  13 F= -.15450654E+04 E0= -.15450654E+04  d E =-.154507E+04  mag=    25.0000
  14 F= -.15450624E+04 E0= -.15450624E+04  d E =-.154506E+04  mag=    25.0000
  15 F= -.15450925E+04 E0= -.15450925E+04  d E =-.154509E+04  mag=    25.0000
  16 F= -.15449842E+04 E0= -.15449842E+04  d E =-.154498E+04  mag=    25.0000
  17 F= -.15450893E+04 E0= -.15450893E+04  d E =-.154509E+04  mag=    25.0000
  18 F= -.15450592E+04 E0= -.15450592E+04  d E =-.154506E+04  mag=    25.0000
  19 F= -.15451087E+04 E0= -.15451087E+04  d E =-.154511E+04  mag=    25.0000
  20 F= -.15450750E+04 E0= -.15450750E+04  d E =-.154508E+04  mag=    25.0000
  21 F= -.15451146E+04 E0= -.15451146E+04  d E =-.154511E+04  mag=    25.0000
  22 F= -.15450740E+04 E0= -.15450740E+04  d E =-.154507E+04  mag=    25.0000
  23 F= -.15451284E+04 E0= -.15451284E+04  d E =-.154513E+04  mag=    25.0000
  24 F= -.15450819E+04 E0= -.15450819E+04  d E =-.154508E+04  mag=    25.0000
  25 F= -.15451296E+04 E0= -.15451296E+04  d E =-.154513E+04  mag=    25.0000
  26 F= -.15450815E+04 E0= -.15450815E+04  d E =-.154508E+04  mag=    25.0000
  27 F= -.15451291E+04 E0= -.15451291E+04  d E =-.154513E+04  mag=    25.0000
  28 F= -.15450958E+04 E0= -.15450958E+04  d E =-.154510E+04  mag=    25.0000
  29 F= -.15451341E+04 E0= -.15451341E+04  d E =-.154513E+04  mag=    25.0000
  30 F= -.15450943E+04 E0= -.15450943E+04  d E =-.154509E+04  mag=    25.0000
   1 F= -.15451433E+04 E0= -.15451433E+04  d E =-.138534E-32  mag=    25.0000
   1 F= -.15451098E+04 E0= -.15451098E+04  d E =-.605694E-25  mag=    25.0000
   1 F= -.15451446E+04 E0= -.15451446E+04  d E =-.151341E-29  mag=    25.0000
   1 F= -.15451369E+04 E0= -.15451369E+04  d E =-.195492E-19  mag=    25.0000
   1 F= -.15451445E+04 E0= -.15451445E+04  d E =-.433873E-25  mag=    25.0000
   1 F= -.15451366E+04 E0= -.15451366E+04  d E =-.222957E-32  mag=    25.0000
   1 F= -.15451461E+04 E0= -.15451461E+04  d E =-.150480E-24  mag=    25.0000
   1 F= -.15451325E+04 E0= -.15451325E+04  d E =-.963953E-22  mag=    25.0000

       N       E                     dE             d eps       ncg     rms          rms(c)
DAV:   1    -0.154513239331E+04   -0.15451E+04   -0.27872E-03   840   0.415E-01    0.962E-02
DAV:   2    -0.154513243370E+04   -0.40393E-04   -0.43538E-04   760   0.168E-01    0.724E-02
DAV:   3    -0.154513245940E+04   -0.25700E-04   -0.26833E-04   728   0.198E-01
   1 F= -.15451325E+04 E0= -.15451325E+04  d E =-.963953E-22  mag=    25.0000

  free  energy   TOTEN  =     -1545.13245940 eV
  energy  without entropy=    -1545.13245940  energy(sigma->0) =    -1545.13245940
```

It has 3 electrons more than the nominal charges would give. It started from the perfect crystal's positions, with the bonds round one or two ions bent to hold the extra charge, slightly shaken. In 39 steps F fell by 5.27 eV, E0 ended at −1545.1325 eV, and the largest force ended at 0.376 eV/Å. The cell's moment is 25.00 μB, against 24.00 without the defect. The relaxation took 362 min of wall time on 16 CPU cores.

Its atoms are O 1 to 71, As 72 to 83, Eu 84 to 87 and W 88 to 99. These are the relaxed atoms nearest to the defect, and any others that moved far, with the moments that VASP found in their spheres.

| Atom | From the defect (Å) | Offset x, y, z (Å) | Moved (Å) | Moment (μB) |
|---|---|---|---|---|
| As78 | 1.33 | −0.06 −0.39 1.27 | 0.32 | 0.00 |
| Eu86 | 2.23 | −0.74 1.28 −1.66 | 0.10 | 6.63 |
| O42 | 2.66 | −0.68 0.79 2.45 | 0.18 | 0.00 |
| O38 | 2.69 | −0.96 −1.82 1.74 | 0.16 | 0.00 |
| O52 | 2.73 | 1.24 −0.30 −2.41 | 0.14 | −0.01 |
| O48 | 2.74 | 1.49 −0.69 2.19 | 0.23 | 0.00 |
| O5 | 2.85 | 2.70 0.82 0.37 | 0.06 | 0.00 |
| O43 | 2.86 | −2.68 −0.37 −0.95 | 0.15 | −0.01 |
| O39 | 2.89 | 2.28 −1.78 0.07 | 0.08 | 0.00 |
| O10 | 3.01 | −1.88 2.30 0.51 | 0.25 | −0.01 |
| O12 | 3.16 | 1.35 2.59 −1.20 | 0.15 | −0.01 |
| O16 | 3.19 | 0.85 2.73 1.40 | 0.09 | 0.00 |
| As79 | 3.39 | 3.15 −0.67 1.07 | 0.30 | 0.00 |
| W88 | 3.56 | −0.72 2.68 2.22 | 0.07 | 0.00 |

VASP's levels round the last filled one were these, in eV.

```
 spin component 1
 k-point     1 :       0.2300    0.3120   -0.2080
  band No.  band energies     occupation
    321       2.7941      1.00000
    322       2.8030      1.00000
    323       2.8273      1.00000
    324       2.8397      1.00000
    325       2.8744      1.00000
    326       2.9136      1.00000
    327       3.7683      0.00000
    328       3.9892      0.00000
    329       4.0196      0.00000
    330       4.0411      0.00000
    331       4.0508      0.00000
    332       4.1354      0.00000
 spin component 2
 k-point     1 :       0.2300    0.3120   -0.2080
  band No.  band energies     occupation
    296       0.3459      1.00000
    297       0.3881      1.00000
    298       0.3989      1.00000
    299       0.4945      1.00000
    300       0.5034      1.00000
    301       0.6468      1.00000
    302       3.7795      0.00000
    303       4.0109      0.00000
    304       4.0477      0.00000
    305       4.1662      0.00000
    306       4.3126      0.00000
    307       4.3622      0.00000
```

The mean potential at the atoms differs from the perfect cell's so that −0.059 eV is added to each, and the perfect cell's highest filled level, 0.497 eV, is taken away. The shares are from VASP's projections on the atoms.

| Spin | Band | Level (eV) | Filling | Atoms spanned | Largest shares |
|---|---|---|---|---|---|
| up | 321 | 2.24 | 1.00 | 1 | Eu86 99% |
| up | 322 | 2.25 | 1.00 | 1 | Eu86 99% |
| up | 323 | 2.27 | 1.00 | 1 | Eu86 99% |
| up | 324 | 2.28 | 1.00 | 1 | Eu86 99% |
| up | 325 | 2.32 | 1.00 | 1 | Eu86 98% |
| up | 326 | 2.36 | 1.00 | 1 | Eu86 98% |
| up | 327 | 3.21 | 0.00 | 7 | W97 27%, W91 23%, W98 8% |
| down | 301 | 0.09 | 1.00 | 10.4 | O42 18%, O38 15%, O45 13% |
| down | 302 | 3.22 | 0.00 | 6.7 | W97 28%, W91 23%, W98 8% |

VASP's potentials at the atoms were these, in eV.

```
       1 -77.1732       2 -76.8029       3 -77.2624       4 -77.2421       5 -77.3893
       6 -77.0756       7 -76.6659       8 -76.7482       9 -76.1428      10 -76.5562
      11 -75.9870      12 -76.4700      13 -76.8781      14 -77.3533      15 -76.6823
      16 -76.9763      17 -76.8912      18 -76.7900      19 -77.1136      20 -77.3735
      21 -77.5795      22 -77.1214      23 -77.4776      24 -77.2571      25 -76.7718
      26 -76.8674      27 -76.1822      28 -77.0558      29 -76.1945      30 -76.6679
      31 -77.0069      32 -77.4694      33 -76.9595      34 -77.2417      35 -76.8772
      36 -76.8653      37 -77.0965      38 -77.0107      39 -77.2582      40 -77.2248
      41 -77.4993      42 -77.0121      43 -76.6173      44 -76.5173      45 -76.0970
      46 -77.0503      47 -76.5890      48 -77.3565      49 -77.4848      50 -76.8308
      51 -77.1403      52 -76.7176      53 -76.8021      54 -77.3073      55 -77.4510
      56 -77.6192      57 -77.0696      58 -77.4673      59 -77.2524      60 -76.8093
      61 -76.6233      62 -75.7834      63 -77.0425      64 -76.1655      65 -76.5841
      66 -76.8767      67 -77.6173      68 -77.0581      69 -77.2688      70 -76.8281
      71 -76.8759      72 -58.5198      73 -59.2082      74 -58.6520      75 -58.7604
      76 -59.2951      77 -58.6556      78 -57.9959      79 -59.1777      80 -58.6218
      81 -58.7414      82 -59.3331      83 -58.5225      84 -49.5741      85 -49.5684
      86 -42.2852      87 -49.4639      88 -51.0288      89 -50.8554      90 -51.0141
      91 -51.1472      92 -51.0555      93 -51.0567      94 -51.1027      95 -50.9218
      96 -51.0726      97 -51.2607      98 -51.0326      99 -50.7716
```

Eu86, 2.2 Å away, lies 6.8 V from the far atoms' median, and its moment has gone from 5.81 to 6.63 μB, so it holds a carrier. So the alignment leaves out O33, O44 and O62.

The point-charge model gives +0.118 eV for the images. Beyond 3.71 Å the 81 remaining far atoms' potentials differ from the model's by −0.014 V, with a scatter of 0.096 V. So E_corr = 0.118 − (−1)(−0.014) = +0.104 eV.

E_defect − E_perfect = −1545.1325 − (−1555.8197) = 10.687 eV.

The error bar lacks the part for the sampling of k, which wasn't measured. The error bar is √(0.000² + 0.096² + 0.020²), which is rounded to 0.10 eV.

Against the pure elements, with E_F = 0, E_f = 10.687 + (0.104) + (−5.676) + (−1)(0.546) = 4.57 ± 0.10 eV. It becomes 4.57 + (0.05) = 4.62 eV when O-rich and 4.57 + (−1.17) = 3.40 eV when O-poor.

##### Its transition levels

Its lowest states cross where E_F = (1.74 − (1.38))/1 = 0.36 eV, from +1 to 0 and E_F = (4.57 − (1.74))/1 = 2.83 eV, from 0 to −1.

#### The O interstitial, from void 7

##### Charge +1

VASP printed this energy after each step of the relaxation, in eV, and then these last iterations.

```
   1 F= -.15591396E+04 E0= -.15591359E+04  d E =-.743753E-02  mag=    26.5501
   1 F= -.15586543E+04 E0= -.15586499E+04  d E =-.155865E+04  mag=    26.5208
   2 F= -.15595605E+04 E0= -.15595554E+04  d E =-.155956E+04  mag=    26.3506
   3 F= -.15592530E+04 E0= -.15592492E+04  d E =-.155925E+04  mag=    26.6419
   4 F= -.15597268E+04 E0= -.15597216E+04  d E =-.155973E+04  mag=    26.3157
   5 F= -.15596013E+04 E0= -.15595957E+04  d E =-.155960E+04  mag=    25.8094
   6 F= -.15597218E+04 E0= -.15597162E+04  d E =-.155972E+04  mag=    26.2703
   7 F= -.15596853E+04 E0= -.15596797E+04  d E =-.155969E+04  mag=    25.8732
   8 F= -.15597702E+04 E0= -.15597646E+04  d E =-.155977E+04  mag=    26.1421
   9 F= -.15597034E+04 E0= -.15596978E+04  d E =-.155970E+04  mag=    25.8707
  10 F= -.15598055E+04 E0= -.15597999E+04  d E =-.155981E+04  mag=    26.0774
  11 F= -.15596293E+04 E0= -.15596237E+04  d E =-.155963E+04  mag=    26.0033
  12 F= -.15597939E+04 E0= -.15597882E+04  d E =-.155979E+04  mag=    25.9854
  13 F= -.15597098E+04 E0= -.15597043E+04  d E =-.155971E+04  mag=    25.8762
  14 F= -.15598103E+04 E0= -.15598047E+04  d E =-.155981E+04  mag=    25.9742
  15 F= -.15597706E+04 E0= -.15597650E+04  d E =-.155977E+04  mag=    25.9277
  16 F= -.15598301E+04 E0= -.15598244E+04  d E =-.155983E+04  mag=    25.9646
  17 F= -.15598363E+04 E0= -.15598307E+04  d E =-.155984E+04  mag=    25.8772
  18 F= -.15598161E+04 E0= -.15598106E+04  d E =-.155982E+04  mag=    25.8143
  19 F= -.15598010E+04 E0= -.15597954E+04  d E =-.155980E+04  mag=    25.8524
  20 F= -.15598445E+04 E0= -.15598389E+04  d E =-.155984E+04  mag=    25.8733
  21 F= -.15598292E+04 E0= -.15598236E+04  d E =-.155983E+04  mag=    25.8890
  22 F= -.15598284E+04 E0= -.15598228E+04  d E =-.155983E+04  mag=    25.8704
  23 F= -.15598178E+04 E0= -.15598122E+04  d E =-.155982E+04  mag=    25.8941
  24 F= -.15598117E+04 E0= -.15598062E+04  d E =-.155981E+04  mag=    25.8687
  25 F= -.15596928E+04 E0= -.15596873E+04  d E =-.155969E+04  mag=    25.8288
  26 F= -.15598208E+04 E0= -.15598152E+04  d E =-.155982E+04  mag=    25.8619
  27 F= -.15597867E+04 E0= -.15597815E+04  d E =-.155979E+04  mag=    25.7045
   1 F= -.15598475E+04 E0= -.15598419E+04  d E =-.112109E-01  mag=    25.8689

       N       E                     dE             d eps       ncg     rms          rms(c)
DAV:   1    -0.155984742781E+04   -0.15598E+04   -0.10134E-02   968   0.534E-01    0.417E-01
DAV:   2    -0.155984754787E+04   -0.12006E-03   -0.15156E-03   800   0.312E-01    0.572E-01
DAV:   3    -0.155984752761E+04    0.20263E-04   -0.74364E-04   712   0.253E-01
   1 F= -.15598475E+04 E0= -.15598419E+04  d E =-.112109E-01  mag=    25.8689

  free  energy   TOTEN  =     -1559.84752761 eV
  energy  without entropy=    -1559.83631667  energy(sigma->0) =    -1559.84192214
```

It started from PET-OMat's structure, with the bonds round one or two ions bent to hold the extra charge, slightly shaken. In 29 steps F fell by 0.71 eV, E0 ended at −1559.8419 eV, and the largest force ended at 0.575 eV/Å. The cell's moment is 25.91 μB, against 24.00 without the defect. The relaxation and the second sampling of k took 345 min of wall time on 16 CPU cores.

Its atoms are O 1 to 73, As 74 to 85, Eu 86 to 89 and W 90 to 101. These are the relaxed atoms nearest to the defect, and any others that moved far, with the moments that VASP found in their spheres.

| Atom | From the defect (Å) | Offset x, y, z (Å) | Moved (Å) | Moment (μB) |
|---|---|---|---|---|
| O73 (the defect's) | 0.00 | 0.00 0.00 0.00 |  | 1.50 |
| O48 | 2.36 | 1.98 −1.28 0.13 | 0.12 | 0.13 |
| Eu86 | 2.54 | −0.15 −2.50 −0.41 | 0.06 | 5.80 |
| O46 | 2.55 | −1.15 −1.48 1.74 | 0.12 | 0.04 |
| O8 | 2.70 | −2.15 −1.30 −0.98 | 0.07 | 0.01 |
| O69 | 2.82 | 0.61 −1.35 −2.40 | 0.01 | 0.01 |
| O38 | 3.07 | −0.42 0.80 2.93 | 0.05 | 0.00 |
| O47 | 3.10 | 0.72 2.71 1.33 | 0.09 | 0.01 |
| O43 | 3.12 | −1.97 2.39 0.38 | 0.12 | 0.07 |
| O53 | 3.26 | 1.84 2.41 −1.19 | 0.04 | 0.00 |
| O52 | 3.31 | 1.54 −1.06 2.73 | 0.08 | 0.02 |
| O39 | 3.44 | 2.99 0.89 1.44 | 0.05 | 0.00 |
| O63 | 3.55 | −0.95 2.67 −2.13 | 0.07 | 0.06 |
| O41 | 3.66 | −3.26 0.28 1.65 | 0.06 | 0.00 |

VASP's levels round the last filled one were these, in eV.

```
 spin component 1
 k-point     1 :       0.2300    0.3120   -0.2080
  band No.  band energies     occupation
    326       0.3289      1.00000
    327       0.3425      1.00000
    328       0.3633      1.00000
    329       0.3887      1.00000
    330       0.4535      1.00000
    331       0.4854      1.00000
    332       0.5644      0.45469
    333       3.8834      0.00000
    334       3.9334      0.00000
    335       4.1236      0.00000
    336       4.1352      0.00000
    337       4.1452      0.00000
 spin component 2
 k-point     1 :       0.2300    0.3120   -0.2080
  band No.  band energies     occupation
    301       0.3374      1.00000
    302       0.3537      1.00000
    303       0.3796      1.00000
    304       0.4352      1.00000
    305       0.4860      1.00000
    306       0.5612      0.54531
    307       2.5698      0.00000
    308       2.7471      0.00000
    309       3.8968      0.00000
    310       3.9451      0.00000
    311       4.1448      0.00000
    312       4.1874      0.00000
```

The mean potential at the atoms differs from the perfect cell's so that −0.015 eV is added to each, and the perfect cell's highest filled level, 0.497 eV, is taken away. The shares are from VASP's projections on the atoms.

| Spin | Band | Level (eV) | Filling | Atoms spanned | Largest shares |
|---|---|---|---|---|---|
| up | 331 | −0.03 | 1.00 | 12.9 | O9 18%, O25 12%, O30 12% |
| up | 332 | 0.05 | 0.45 | 12 | O27 20%, O7 13%, O12 11% |
| down | 306 | 0.05 | 0.55 | 12.6 | O63 15%, O43 15%, O48 14% |
| down | 307 | 2.06 | 0.00 | 1.4 | O73 85% |
| down | 308 | 2.24 | 0.00 | 1.5 | O73 82%, W97 6%, O48 3% |

The orbital that holds the hole, or part of it, spans 12.6 atoms and lies near the valence band's edge, so the hole has gone to the band. From this start the defect doesn't localise that carrier, so this isn't counted as a charge state of its own. The carrier is taken as free, which leaves out any weaker binding.

##### Charge 0

VASP printed this energy after each step of the relaxation, in eV, and then these last iterations.

```
   1 F= -.15584804E+04 E0= -.15584804E+04  d E =-.253896E-42  mag=    26.0000
   1 F= -.15584267E+04 E0= -.15584267E+04  d E =-.155843E+04  mag=    26.0000
   2 F= -.15590340E+04 E0= -.15590340E+04  d E =-.155903E+04  mag=    26.0000
   3 F= -.15590638E+04 E0= -.15590638E+04  d E =-.155906E+04  mag=    26.0000
   4 F= -.15591360E+04 E0= -.15591360E+04  d E =-.155914E+04  mag=    26.0000
   5 F= -.15591647E+04 E0= -.15591647E+04  d E =-.155916E+04  mag=    26.0000
   6 F= -.15590759E+04 E0= -.15590759E+04  d E =-.155908E+04  mag=    26.0000
   7 F= -.15592761E+04 E0= -.15592761E+04  d E =-.155928E+04  mag=    26.0000
   8 F= -.15591370E+04 E0= -.15591370E+04  d E =-.155914E+04  mag=    26.0000
   9 F= -.15592907E+04 E0= -.15592907E+04  d E =-.155929E+04  mag=    26.0000
  10 F= -.15592066E+04 E0= -.15592066E+04  d E =-.155921E+04  mag=    26.0000
  11 F= -.15593080E+04 E0= -.15593080E+04  d E =-.155931E+04  mag=    26.0000
  12 F= -.15592017E+04 E0= -.15592017E+04  d E =-.155920E+04  mag=    26.0000
  13 F= -.15593059E+04 E0= -.15593059E+04  d E =-.155931E+04  mag=    26.0000
  14 F= -.15592898E+04 E0= -.15592898E+04  d E =-.155929E+04  mag=    26.0000
  15 F= -.15593053E+04 E0= -.15593053E+04  d E =-.155931E+04  mag=    26.0000
  16 F= -.15592963E+04 E0= -.15592963E+04  d E =-.155930E+04  mag=    26.0000
  17 F= -.15593042E+04 E0= -.15593042E+04  d E =-.155930E+04  mag=    26.0000
  18 F= -.15592407E+04 E0= -.15592407E+04  d E =-.155924E+04  mag=    26.0000
   1 F= -.15592488E+04 E0= -.15592488E+04  d E =-.336202E-23  mag=    26.0000
   1 F= -.15593246E+04 E0= -.15593246E+04  d E =-.144154E-20  mag=    26.0000

       N       E                     dE             d eps       ncg     rms          rms(c)
DAV:   1    -0.155932447198E+04   -0.15593E+04   -0.43031E-03  1024   0.277E-01    0.298E-01
DAV:   2    -0.155932451963E+04   -0.47648E-04   -0.47091E-04   840   0.203E-01    0.292E-01
DAV:   3    -0.155932455477E+04   -0.35143E-04   -0.34631E-04   760   0.176E-01
   1 F= -.15593246E+04 E0= -.15593246E+04  d E =-.144154E-20  mag=    26.0000

  free  energy   TOTEN  =     -1559.32455477 eV
  energy  without entropy=    -1559.32455477  energy(sigma->0) =    -1559.32455477
```

It has 2 holes more than the nominal charges would give. It started from PET-OMat's structure, with the bonds round one or two ions bent to hold the extra charge, slightly shaken. In 21 steps F fell by 0.84 eV, E0 ended at −1559.3246 eV, and the largest force ended at 0.356 eV/Å. The cell's moment is 26.00 μB, against 24.00 without the defect. The relaxation and the second sampling of k took 141 min of wall time on 16 CPU cores.

Its atoms are O 1 to 73, As 74 to 85, Eu 86 to 89 and W 90 to 101. These are the relaxed atoms nearest to the defect, and any others that moved far, with the moments that VASP found in their spheres.

| Atom | From the defect (Å) | Offset x, y, z (Å) | Moved (Å) | Moment (μB) |
|---|---|---|---|---|
| O73 (the defect's) | 0.00 | 0.00 0.00 0.00 |  | 1.49 |
| O48 | 2.37 | 1.94 −1.32 0.35 | 0.10 | 0.06 |
| Eu86 | 2.54 | −0.15 −2.52 −0.21 | 0.08 | 5.80 |
| O8 | 2.66 | −2.16 −1.33 −0.79 | 0.05 | 0.01 |
| O46 | 2.69 | −1.14 −1.51 1.91 | 0.08 | 0.02 |
| O69 | 2.70 | 0.61 −1.40 −2.23 | 0.03 | 0.01 |
| O43 | 3.15 | −2.02 2.34 0.59 | 0.10 | 0.00 |
| O47 | 3.15 | 0.70 2.66 1.55 | 0.08 | −0.01 |
| O53 | 3.19 | 1.86 2.39 −0.99 | 0.01 | 0.00 |
| O38 | 3.27 | −0.45 0.75 3.15 | 0.03 | 0.00 |
| O63 | 3.43 | −0.95 2.65 −1.96 | 0.03 | −0.01 |
| O39 | 3.49 | 2.96 0.84 1.66 | 0.03 | 0.00 |
| O52 | 3.52 | 1.50 −1.11 2.98 | 0.04 | 0.00 |
| W97 | 3.74 | 3.22 −1.11 1.54 | 0.05 | 0.01 |

VASP's levels round the last filled one were these, in eV.

```
 spin component 1
 k-point     1 :       0.2300    0.3120   -0.2080
  band No.  band energies     occupation
    327       0.3934      1.00000
    328       0.4447      1.00000
    329       0.4641      1.00000
    330       0.5073      1.00000
    331       0.5358      1.00000
    332       0.5777      1.00000
    333       3.8883      0.00000
    334       3.9659      0.00000
    335       4.1434      0.00000
    336       4.1715      0.00000
    337       4.1839      0.00000
    338       4.2150      0.00000
 spin component 2
 k-point     1 :       0.2300    0.3120   -0.2080
  band No.  band energies     occupation
    301       0.4059      1.00000
    302       0.4365      1.00000
    303       0.4718      1.00000
    304       0.5013      1.00000
    305       0.5336      1.00000
    306       0.5700      1.00000
    307       2.5049      0.00000
    308       2.6590      0.00000
    309       3.9019      0.00000
    310       3.9781      0.00000
    311       4.1707      0.00000
    312       4.2227      0.00000
```

The mean potential at the atoms differs from the perfect cell's so that −0.053 eV is added to each, and the perfect cell's highest filled level, 0.497 eV, is taken away. The shares are from VASP's projections on the atoms.

| Spin | Band | Level (eV) | Filling | Atoms spanned | Largest shares |
|---|---|---|---|---|---|
| up | 332 | 0.03 | 1.00 | 15.5 | O7 13%, O27 11%, O9 10% |
| up | 333 | 3.34 | 0.00 | 8.9 | W93 23%, W99 22%, W94 6% |
| down | 306 | 0.02 | 1.00 | 17.3 | O7 12%, O27 10%, O12 9% |
| down | 307 | 1.96 | 0.00 | 1.3 | O73 87% |
| down | 308 | 2.11 | 0.00 | 1.5 | O73 82%, W97 6%, O48 3% |

E_defect − E_perfect = −1559.3246 − (−1555.8197) = −3.505 eV.

With the second sampling of k the same atoms gave this.

```
   1 F= -.15596581E+04 E0= -.15596581E+04  d E =-.114852E-34  mag=    26.0000
```

There the difference is −1559.6581 − (−1556.1450) = −3.513 eV. The error bar is √(0.008² + 0.029²), which is rounded to 0.03 eV.

Against the pure elements, with E_F = 0, E_f = −3.505 − (−5.676) = 2.17 ± 0.03 eV. It becomes 2.17 − (0.05) = 2.12 eV when O-rich and 2.17 − (−1.17) = 3.34 eV when O-poor.

##### Charge −1

VASP printed this energy after each step of the relaxation, in eV, and then these last iterations.

```
   1 F= -.15555563E+04 E0= -.15555561E+04  d E =-.464528E-03  mag=    25.0000
   1 F= -.15564325E+04 E0= -.15564325E+04  d E =-.155643E+04  mag=    25.0000
   2 F= -.15563353E+04 E0= -.15563353E+04  d E =-.155634E+04  mag=    25.0000
   3 F= -.15565528E+04 E0= -.15565528E+04  d E =-.155655E+04  mag=    25.0000
   4 F= -.15566573E+04 E0= -.15566573E+04  d E =-.155666E+04  mag=    25.0000
   5 F= -.15565831E+04 E0= -.15565831E+04  d E =-.155658E+04  mag=    25.0000
   6 F= -.15566939E+04 E0= -.15566939E+04  d E =-.155669E+04  mag=    25.0000
   7 F= -.15567021E+04 E0= -.15567021E+04  d E =-.155670E+04  mag=    25.0000
   8 F= -.15567077E+04 E0= -.15567077E+04  d E =-.155671E+04  mag=    25.0000
   9 F= -.15566982E+04 E0= -.15566982E+04  d E =-.155670E+04  mag=    25.0000
  10 F= -.15567228E+04 E0= -.15567228E+04  d E =-.155672E+04  mag=    25.0000
  11 F= -.15566477E+04 E0= -.15566477E+04  d E =-.155665E+04  mag=    25.0000
  12 F= -.15567295E+04 E0= -.15567295E+04  d E =-.155673E+04  mag=    25.0000
  13 F= -.15566996E+04 E0= -.15566996E+04  d E =-.155670E+04  mag=    25.0000
  14 F= -.15567409E+04 E0= -.15567409E+04  d E =-.155674E+04  mag=    25.0000
  15 F= -.15567119E+04 E0= -.15567119E+04  d E =-.155671E+04  mag=    25.0000
  16 F= -.15567453E+04 E0= -.15567453E+04  d E =-.155675E+04  mag=    25.0000
  17 F= -.15567348E+04 E0= -.15567348E+04  d E =-.155673E+04  mag=    25.0000
  18 F= -.15567468E+04 E0= -.15567468E+04  d E =-.155675E+04  mag=    25.0000
  19 F= -.15566837E+04 E0= -.15566837E+04  d E =-.155668E+04  mag=    25.0000
  20 F= -.15567430E+04 E0= -.15567430E+04  d E =-.155674E+04  mag=    25.0000
  21 F= -.15567160E+04 E0= -.15567160E+04  d E =-.155672E+04  mag=    25.0000
   1 F= -.15567645E+04 E0= -.15567645E+04  d E =-.213676E-33  mag=    25.0000
   1 F= -.15567028E+04 E0= -.15567028E+04  d E =-.248522E-26  mag=    25.0000
   1 F= -.15567717E+04 E0= -.15567717E+04  d E =-.265887E-35  mag=    25.0000
   1 F= -.15567644E+04 E0= -.15567644E+04  d E =-.167277E-30  mag=    25.0000
   1 F= -.15567741E+04 E0= -.15567741E+04  d E =-.117932E-39  mag=    25.0000
   1 F= -.15567408E+04 E0= -.15567408E+04  d E =-.895680E-39  mag=    25.0000
   1 F= -.15567778E+04 E0= -.15567778E+04  d E =-.137399E-36  mag=    25.0000
   1 F= -.15567673E+04 E0= -.15567673E+04  d E =-.182993E-41  mag=    25.0000
   1 F= -.15567782E+04 E0= -.15567782E+04  d E =-.508641E-39  mag=    25.0000
   1 F= -.15566825E+04 E0= -.15566825E+04  d E =-.609278E-41  mag=    25.0000
   1 F= -.15567780E+04 E0= -.15567780E+04  d E =-.246065E-42  mag=    25.0000
   1 F= -.15567568E+04 E0= -.15567568E+04  d E =-.203981E-44  mag=    25.0000
   1 F= -.15567796E+04 E0= -.15567796E+04  d E =-.121162E-38  mag=    25.0000

       N       E                     dE             d eps       ncg     rms          rms(c)
DAV:   1    -0.155677952953E+04   -0.15568E+04   -0.23323E-03   888   0.322E-01    0.435E-01
DAV:   2    -0.155677959822E+04   -0.68692E-04   -0.68062E-04   784   0.238E-01    0.511E-01
DAV:   3    -0.155677964640E+04   -0.48177E-04   -0.48788E-04   736   0.219E-01
   1 F= -.15567796E+04 E0= -.15567796E+04  d E =-.121162E-38  mag=    25.0000

  free  energy   TOTEN  =     -1556.77964640 eV
  energy  without entropy=    -1556.77964640  energy(sigma->0) =    -1556.77964640
```

It has 1 hole more than the nominal charges would give. It started from PET-OMat's structure, with the bonds round one or two ions bent to hold the extra charge, slightly shaken. In 35 steps F fell by 1.22 eV, E0 ended at −1556.7796 eV, and the largest force ended at 0.129 eV/Å. The cell's moment is 25.00 μB, against 24.00 without the defect. The relaxation and the second sampling of k took 307 min of wall time on 16 CPU cores.

Its atoms are O 1 to 73, As 74 to 85, Eu 86 to 89 and W 90 to 101. These are the relaxed atoms nearest to the defect, and any others that moved far, with the moments that VASP found in their spheres.

| Atom | From the defect (Å) | Offset x, y, z (Å) | Moved (Å) | Moment (μB) |
|---|---|---|---|---|
| O73 (the defect's) | 0.00 | 0.00 0.00 0.00 |  | 0.74 |
| Eu86 | 2.23 | −0.07 −2.22 −0.16 | 0.30 | 5.81 |
| O48 | 2.54 | 2.15 −1.32 0.30 | 0.26 | 0.00 |
| O8 | 2.62 | −2.18 −1.26 −0.72 | 0.16 | 0.00 |
| O69 | 2.80 | 0.78 −1.39 −2.30 | 0.17 | 0.00 |
| O46 | 2.83 | −1.18 −1.52 2.07 | 0.29 | 0.00 |
| O43 | 3.13 | −1.88 2.41 0.65 | 0.18 | −0.01 |
| O47 | 3.29 | 0.83 2.75 1.60 | 0.15 | −0.01 |
| O53 | 3.31 | 1.96 2.48 −0.98 | 0.04 | −0.01 |
| O38 | 3.31 | −0.41 0.83 3.18 | 0.03 | 0.00 |
| O52 | 3.48 | 1.55 −1.04 2.94 | 0.10 | 0.00 |
| O63 | 3.52 | −0.87 2.77 −1.99 | 0.04 | −0.01 |
| O39 | 3.59 | 3.04 0.91 1.66 | 0.05 | 0.00 |
| O56 | 3.76 | 0.32 0.99 −3.61 | 0.01 | 0.00 |

VASP's levels round the last filled one were these, in eV.

```
 spin component 1
 k-point     1 :       0.2300    0.3120   -0.2080
  band No.  band energies     occupation
    327       0.4963      1.00000
    328       0.5009      1.00000
    329       0.5836      1.00000
    330       0.8212      1.00000
    331       1.7591      1.00000
    332       2.2932      1.00000
    333       3.8576      0.00000
    334       3.9304      0.00000
    335       4.0430      0.00000
    336       4.1206      0.00000
    337       4.1274      0.00000
    338       4.1607      0.00000
 spin component 2
 k-point     1 :       0.2300    0.3120   -0.2080
  band No.  band energies     occupation
    302       0.4344      1.00000
    303       0.4872      1.00000
    304       0.5009      1.00000
    305       0.5758      1.00000
    306       2.4289      1.00000
    307       2.9175      1.00000
    308       3.8691      0.00000
    309       3.9327      0.00000
    310       4.1238      0.00000
    311       4.1362      0.00000
    312       4.3496      0.00000
    313       4.3655      0.00000
```

The mean potential at the atoms differs from the perfect cell's so that −0.022 eV is added to each, and the perfect cell's highest filled level, 0.497 eV, is taken away. The shares are from VASP's projections on the atoms.

| Spin | Band | Level (eV) | Filling | Atoms spanned | Largest shares |
|---|---|---|---|---|---|
| up | 330 | 0.30 | 1.00 | 2.4 | O73 64%, O48 8%, O8 7% |
| up | 331 | 1.24 | 1.00 | 1.6 | O73 79%, Eu86 14% |
| up | 332 | 1.77 | 1.00 | 1.3 | O73 88% |
| up | 333 | 3.34 | 0.00 | 9.1 | W93 27%, W99 14%, W94 8% |
| down | 306 | 1.91 | 1.00 | 1.4 | O73 82%, Eu86 12% |
| down | 307 | 2.40 | 1.00 | 1.3 | O73 87%, W99 3% |
| down | 308 | 3.35 | 0.00 | 8.2 | W93 28%, W99 16%, W94 8% |

VASP's potentials at the atoms were these, in eV.

```
       1 -77.1365       2 -77.1842       3 -77.1937       4 -77.2376       5 -77.4098
       6 -77.1994       7 -76.5766       8 -76.4582       9 -76.0968      10 -77.0094
      11 -75.9891      12 -76.4895      13 -77.5419      14 -77.4531      15 -76.9630
      16 -77.2026      17 -76.6291      18 -76.7965      19 -77.1178      20 -77.3401
      21 -77.4975      22 -76.8915      23 -77.3963      24 -77.0870      25 -76.7362
      26 -76.6658      27 -75.7501      28 -76.9972      29 -76.1049      30 -76.5311
      31 -76.9023      32 -77.5524      33 -76.9605      34 -77.1958      35 -76.8354
      36 -76.7200      37 -77.1914      38 -77.0773      39 -77.2731      40 -77.2525
      41 -77.2864      42 -77.3170      43 -76.6578      44 -76.5917      45 -76.1569
      46 -76.6834      47 -76.0244      48 -76.5012      49 -76.9554      50 -77.3656
      51 -76.7120      52 -77.0928      53 -76.8051      54 -76.7378      55 -77.0566
      56 -77.2334      57 -77.5362      58 -76.9999      59 -77.4072      60 -77.1445
      61 -76.7565      62 -76.8881      63 -76.0083      64 -76.9280      65 -76.1044
      66 -76.6172      67 -76.8856      68 -77.3587      69 -76.9048      70 -77.1540
      71 -76.9071      72 -76.7842      73 -73.6654      74 -58.7306      75 -59.1616
      76 -58.6423      77 -58.6614      78 -59.2734      79 -58.4286      80 -58.6339
      81 -59.1930      82 -58.6495      83 -58.6592      84 -59.2352      85 -58.5403
      86 -48.4789      87 -49.4442      88 -49.4037      89 -49.5446      90 -51.1983
      91 -50.7972      92 -51.0796      93 -51.1697      94 -50.9737      95 -50.6568
      96 -51.0879      97 -50.7898      98 -51.0567      99 -51.0030     100 -51.0257
     101 -50.9406
```

The point-charge model gives +0.118 eV for the images. Beyond 3.71 Å the 88 far atoms' potentials differ from the model's by −0.047 V, with a scatter of 0.105 V. So E_corr = 0.118 − (−1)(−0.047) = +0.071 eV.

E_defect − E_perfect = −1556.7796 − (−1555.8197) = −0.960 eV.

With the second sampling of k the same atoms gave this.

```
   1 F= -.15570778E+04 E0= -.15570778E+04  d E =-.351698E-12  mag=    25.0000
```

There the difference is −1557.0778 − (−1556.1450) = −0.933 eV. The error bar is √(0.027² + 0.105² + 0.006²), which is rounded to 0.11 eV.

Against the pure elements, with E_F = 0, E_f = −0.960 + (0.071) − (−5.676) + (−1)(0.546) = 4.24 ± 0.11 eV. It becomes 4.24 − (0.05) = 4.19 eV when O-rich and 4.24 − (−1.17) = 5.41 eV when O-poor.

##### Charge −2

VASP printed this energy after each step of the relaxation, in eV, and then these last iterations.

```
   1 F= -.15521833E+04 E0= -.15521824E+04  d E =-.179814E-02  mag=    24.0000
   1 F= -.15525709E+04 E0= -.15525696E+04  d E =-.155257E+04  mag=    24.0000
   2 F= -.15523280E+04 E0= -.15523257E+04  d E =-.155233E+04  mag=    24.0000
   3 F= -.15528045E+04 E0= -.15528034E+04  d E =-.155280E+04  mag=    24.0000
   4 F= -.15523610E+04 E0= -.15523599E+04  d E =-.155236E+04  mag=    24.0000
   5 F= -.15529027E+04 E0= -.15529016E+04  d E =-.155290E+04  mag=    24.0000
   6 F= -.15528770E+04 E0= -.15528757E+04  d E =-.155288E+04  mag=    24.0000
   7 F= -.15529548E+04 E0= -.15529538E+04  d E =-.155295E+04  mag=    24.0000
   8 F= -.15528265E+04 E0= -.15528255E+04  d E =-.155283E+04  mag=    24.0000
   9 F= -.15529790E+04 E0= -.15529781E+04  d E =-.155298E+04  mag=    24.0000
  10 F= -.15529606E+04 E0= -.15529600E+04  d E =-.155296E+04  mag=    24.0000
  11 F= -.15529988E+04 E0= -.15529982E+04  d E =-.155300E+04  mag=    24.0000
  12 F= -.15528975E+04 E0= -.15528967E+04  d E =-.155290E+04  mag=    24.0000
  13 F= -.15530035E+04 E0= -.15530029E+04  d E =-.155300E+04  mag=    24.0000
  14 F= -.15529917E+04 E0= -.15529912E+04  d E =-.155299E+04  mag=    24.0000
  15 F= -.15529671E+04 E0= -.15529667E+04  d E =-.155297E+04  mag=    24.0000
  16 F= -.15530044E+04 E0= -.15530039E+04  d E =-.155300E+04  mag=    24.0000
  17 F= -.15529317E+04 E0= -.15529311E+04  d E =-.155293E+04  mag=    24.0000
  18 F= -.15529910E+04 E0= -.15529904E+04  d E =-.155299E+04  mag=    24.0000
   1 F= -.15530165E+04 E0= -.15530156E+04  d E =-.188328E-02  mag=    24.0000
   1 F= -.15527233E+04 E0= -.15527227E+04  d E =-.129559E-02  mag=    24.0000
   1 F= -.15530113E+04 E0= -.15530106E+04  d E =-.139291E-02  mag=    24.0000
   1 F= -.15530095E+04 E0= -.15530090E+04  d E =-.118100E-02  mag=    24.0000

       N       E                     dE             d eps       ncg     rms          rms(c)
DAV:   1    -0.155300954092E+04   -0.15530E+04   -0.59104E-03   976   0.434E-01    0.505E-01
DAV:   2    -0.155300939085E+04    0.15007E-03   -0.11911E-03   752   0.252E-01    0.350E-01
DAV:   3    -0.155300954867E+04   -0.15781E-03   -0.51345E-04   736   0.204E-01
   1 F= -.15530095E+04 E0= -.15530090E+04  d E =-.118100E-02  mag=    24.0000

  free  energy   TOTEN  =     -1553.00954867 eV
  energy  without entropy=    -1553.00836767  energy(sigma->0) =    -1553.00895817
```

It started from PET-OMat's structure, slightly shaken. In 23 steps F fell by 0.83 eV, E0 ended at −1553.0090 eV, and the largest force ended at 0.485 eV/Å. The cell's moment is 24.00 μB, against 24.00 without the defect. The relaxation took 450 min of wall time on 16 CPU cores.

Its atoms are O 1 to 73, As 74 to 85, Eu 86 to 89 and W 90 to 101. These are the relaxed atoms nearest to the defect, and any others that moved far, with the moments that VASP found in their spheres.

| Atom | From the defect (Å) | Offset x, y, z (Å) | Moved (Å) | Moment (μB) |
|---|---|---|---|---|
| O73 (the defect's) | 0.00 | 0.00 0.00 0.00 |  | −0.81 |
| Eu86 | 2.23 | −0.16 −2.21 −0.29 | 0.34 | 5.85 |
| O48 | 2.49 | 2.09 −1.34 0.12 | 0.30 | −0.02 |
| O8 | 2.73 | −2.25 −1.25 −0.89 | 0.13 | −0.02 |
| O46 | 2.76 | −1.29 −1.52 1.91 | 0.29 | −0.01 |
| O69 | 2.87 | 0.69 −1.39 −2.42 | 0.14 | −0.01 |
| O43 | 3.14 | −1.96 2.39 0.51 | 0.20 | −0.01 |
| O38 | 3.17 | −0.51 0.83 3.02 | 0.05 | 0.00 |
| O47 | 3.19 | 0.74 2.74 1.45 | 0.16 | −0.01 |
| O52 | 3.29 | 1.45 −1.05 2.76 | 0.12 | 0.00 |
| O53 | 3.32 | 1.90 2.47 −1.14 | 0.06 | −0.01 |
| O39 | 3.44 | 2.96 0.90 1.50 | 0.06 | 0.00 |
| O63 | 3.58 | −0.97 2.71 −2.13 | 0.04 | −0.01 |
| W97 | 3.69 | 3.24 −1.07 1.40 | 0.09 | −0.01 |
| W93 | 6.81 | 0.36 5.49 −4.02 | 0.03 | 0.44 |

VASP's levels round the last filled one were these, in eV.

```
 spin component 1
 k-point     1 :       0.2300    0.3120   -0.2080
  band No.  band energies     occupation
    327       0.5730      1.00000
    328       0.6066      1.00000
    329       0.7062      1.00000
    330       2.2561      1.00000
    331       2.7901      1.00000
    332       3.7274      0.98319
    333       3.7875      0.01681
    334       3.9983      0.00000
    335       4.0047      0.00000
    336       4.0834      0.00000
    337       4.1848      0.00000
    338       4.2158      0.00000
 spin component 2
 k-point     1 :       0.2300    0.3120   -0.2080
  band No.  band energies     occupation
    303       0.5533      1.00000
    304       0.5968      1.00000
    305       0.6864      1.00000
    306       0.6960      1.00000
    307       1.6763      1.00000
    308       2.0771      1.00000
    309       3.8929      0.00000
    310       4.1025      0.00000
    311       4.1176      0.00000
    312       4.3137      0.00000
    313       4.3378      0.00000
    314       4.3895      0.00000
```

The mean potential at the atoms differs from the perfect cell's so that −0.062 eV is added to each, and the perfect cell's highest filled level, 0.497 eV, is taken away. The shares are from VASP's projections on the atoms.

| Spin | Band | Level (eV) | Filling | Atoms spanned | Largest shares |
|---|---|---|---|---|---|
| up | 329 | 0.15 | 1.00 | 10.1 | O25 18%, O30 15%, O36 11% |
| up | 330 | 1.70 | 1.00 | 1.6 | O73 78%, Eu86 16% |
| up | 331 | 2.23 | 1.00 | 1.4 | O73 86%, Eu86 5% |
| up | 332 | 3.17 | 0.98 | 5.5 | W93 40%, W94 10%, W99 6% |
| up | 333 | 3.23 | 0.02 | 6.8 | W90 32%, W96 18%, W93 8% |
| down | 305 | 0.13 | 1.00 | 6.1 | O73 38%, O27 6%, O48 6% |
| down | 306 | 0.14 | 1.00 | 12.2 | O73 17%, O25 13%, O30 12% |
| down | 307 | 1.12 | 1.00 | 1.5 | O73 82%, Eu86 10% |
| down | 308 | 1.52 | 1.00 | 1.3 | O73 89% |
| down | 309 | 3.33 | 0.00 | 6 | W90 30%, W96 26%, W91 5% |

The defect, or an ion beside it, has given up one or more of the electrons that its nominal charge would keep. The orbital that holds the electron, or part of it, spans 5.5 atoms and lies near the conduction band's edge, so the electron has gone to the band. From this start the defect doesn't localise that carrier, so this isn't counted as a charge state of its own. The carrier is taken as free, which leaves out any weaker binding.

##### Its transition levels

Its lowest states cross where E_F = (4.24 − (2.17))/1 = 2.07 eV, from 0 to −1.

### All the formation energies

| Defect | Charge | O-rich (eV) | O-poor (eV) | Error bar (eV) |
|---|---|---|---|---|
| Eu vacancy | −2 | 6.89 | 8.72 | 0.47 |
| Eu vacancy | −3 | 8.07 | 9.90 | 0.60 |
| Eu interstitial | +2 | 2.18 | 0.35 | 0.24 |
| Eu-on-As antisite | 0 | 4.13 | 5.35 | 0.06 |
| Eu-on-As antisite | −1 | 5.70 | 6.92 | 0.24 |
| Eu-on-As antisite | −2 | 7.71 | 8.93 | 0.47 |
| Eu-on-W antisite | −1 | 6.09 | 7.92 | 0.19 |
| Eu-on-W antisite | −2 | 7.57 | 9.40 | 0.44 |
| Eu-on-W antisite | −3 | 10.10 | 11.93 | 0.60 |
| As vacancy | −5 | 13.87 | 16.92 | 1.71 |
| As interstitial | +5 | −0.22 | −3.27 | 2.13 |
| As interstitial | +3 | −0.93 | −3.98 | 0.69 |
| As-on-Eu antisite | +2 | 1.64 | 0.43 | 0.44 |
| As-on-Eu antisite | +1 | 1.67 | 0.46 | 0.22 |
| As-on-Eu antisite | 0 | 2.07 | 0.85 | 0.07 |
| As-on-Eu antisite | −1 | 4.98 | 3.76 | 0.24 |
| As-on-W antisite | +1 | 1.41 | 2.02 | 0.14 |
| As-on-W antisite | 0 | 1.66 | 2.27 | 0.07 |
| As-on-W antisite | −1 | 2.50 | 3.11 | 0.11 |
| W vacancy | −3 | 11.24 | 14.90 | 0.74 |
| W vacancy | −4 | 12.14 | 15.80 | 1.43 |
| W interstitial | +6 | 0.46 | −3.20 | 2.61 |
| W interstitial | +5 | 1.62 | −2.04 | 1.94 |
| W-on-Eu antisite | +3 | 0.06 | −1.77 | 0.69 |
| W-on-Eu antisite | +2 | 1.62 | −0.21 | 0.32 |
| W-on-Eu antisite | +1 | 3.75 | 1.92 | 0.22 |
| W-on-Eu antisite | 0 | 6.50 | 4.67 | 0.09 |
| W-on-As antisite | +1 | −0.38 | −0.99 | 0.13 |
| W-on-As antisite | 0 | 2.36 | 1.75 | 0.10 |
| O vacancy | +1 | 1.43 | 0.21 | 0.09 |
| O vacancy | 0 | 1.79 | 0.57 | 0.03 |
| O vacancy | −1 | 4.62 | 3.40 | 0.10 |
| O interstitial | 0 | 2.12 | 3.34 | 0.03 |
| O interstitial | −1 | 4.19 | 5.41 | 0.11 |

These are for a Fermi level at the valence band's top, and each grows by its charge times the Fermi level.

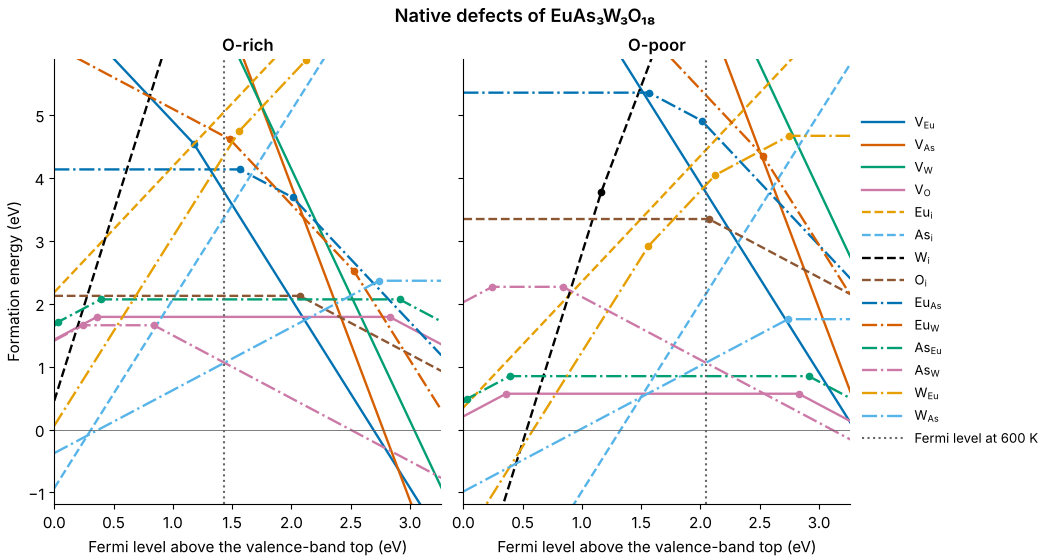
Each defect's formation energy against the Fermi level, in the lowest of the charge states that gave an energy, under O-rich and O-poor conditions. A line's slope is the charge, and a dot is a transition level. Vacancies (V) are solid, interstitials (i) dashed and antisites dash-dotted. The dotted line is the Fermi level at which the undoped crystal is neutral at 600 K. Lines above 5.9 eV or below −1.2 eV are cut off.

| Defect | Transition levels (eV above the valence band's top) |
|---|---|
| Eu vacancy | (−2/−3) at 1.18 ± 0.75 (no energy for charge −1 and 0) |
| Eu interstitial | only +2 is known (at +2 the host's Eu at 7.6 Å is reduced) (no energy for charge +3 and +1) |
| Eu-on-As antisite | (0/−1) at 1.57 ± 0.23; (−1/−2) at 2.01 ± 0.52 |
| Eu-on-W antisite | (−1/−2) at 1.48 ± 0.48; (−2/−3) at 2.53 ± 0.74 (no energy for charge 0) |
| As vacancy | only −5 is known (no energy for charge −4, −3 and −2) |
| As interstitial | +3 throughout, of the charges tried (no energy for charge 0) |
| As-on-Eu antisite | (+2/+1) at 0.03 ± 0.49; (+1/0) at 0.39 ± 0.23; (0/−1) at 2.91 ± 0.23 (at +2 a hole is on a host O 3.4 Å away) (at −1 an electron is on a host W 3.6 Å away) |
| As-on-W antisite | (+1/0) at 0.24 ± 0.12; (0/−1) at 0.84 ± 0.06 |
| W vacancy | (−3/−4) at 0.89 ± 1.60 (no energy for charge −6 and −5) |
| W interstitial | (+6/+5) at 1.16 ± 3.25 (no energy for charge +4) |
| W-on-Eu antisite | (+3/+2) at 1.56 ± 0.76; (+2/+1) at 2.13 ± 0.38; (+1/0) at 2.75 ± 0.22 (at 0 an electron is on a host W 3.7 Å away) |
| W-on-As antisite | (+1/0) at 2.74 ± 0.13 (no energy for charge −1) |
| O vacancy | (+1/0) at 0.36 ± 0.08; (0/−1) at 2.83 ± 0.10 (at −1 the host's Eu at 2.2 Å is reduced) |
| O interstitial | (0/−1) at 2.07 ± 0.11 |

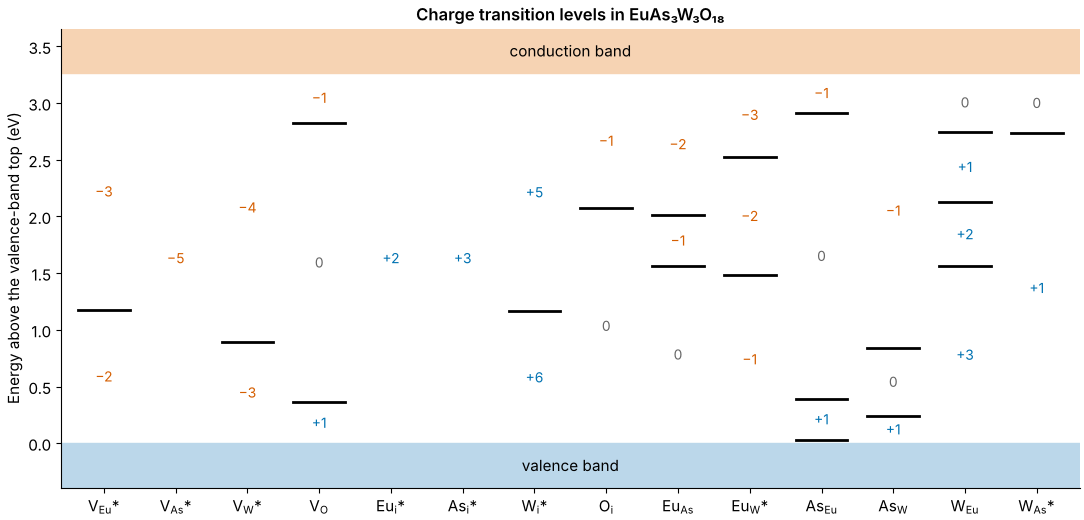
Each defect's transition levels in the gap, as black bars, with the charge that it takes for a Fermi level between them. Only some charges were tried, so a level can be missing, most of all for a dear defect. A defect without a bar keeps one of those charges across the gap, and a range too narrow for a label has none. A star marks one for which some charge gave no energy, so that its levels may be incomplete or misplaced. No error bars are drawn, though for 2 of these levels they exceed 1 eV.

### Disorder that keeps the composition

A set of defects that changes neither the composition nor the charge has an energy that depends on no chemical potential or band edge. Its members are far apart, and take the cheapest of their calculated charges that cancel, one for each kind. Where a charge gave no energy, that can force unlikely ones, and the sum is only an upper bound. In its error bar their changes with k add with their signs.

| Set | Defects | Their E_f against the pure elements (eV) | Sum (eV) | For each defect (eV) |
|---|---|---|---|---|
| As–W exchange | As-on-W antisite at −1, W-on-As antisite at +1 | (7.16) + (−5.04) | 2.12 ± 0.20 | 1.06 |
| O Frenkel pair | O vacancy at 0, O interstitial at 0 | (1.74) + (2.17) | 3.91 ± 0.05 | 1.96 |
| Eu–As exchange | Eu-on-As antisite at 0, As-on-Eu antisite at 0 | (−1.67) + (7.87) | 6.20 ± 0.12 | 3.10 |
| Eu Frenkel pair | Eu vacancy at −2, Eu interstitial at +2 | (17.21) + (−8.14) | 9.07 ± 0.53 | 4.54 |
| Eu–W exchange | Eu-on-W antisite at −2, W-on-Eu antisite at +2 | (6.43) + (2.76) | 9.19 ± 0.55 | 4.60 |
| As Frenkel pair | As vacancy at −5, As interstitial at +5 | (18.38) + (−4.73) | 13.65 ± 2.73 | 6.83 |

### A larger supercell

The error bars leave out the supercell's size, so the leading defects were relaxed again in 150 atoms, a cell with edges of 11.74, 11.74 and 15.31 Å. Only the directions in which it grew are tested. Each started from the smaller cell's displacements, with the k-point (0.230, 0.312, −0.333).

The perfect supercell's runs took 285 min of wall time on 16 CPU cores. VASP's last iterations for it, and its energy in eV, were these.

```
       N       E                     dE             d eps       ncg     rms          rms(c)
DAV:   1    -0.233386416345E+04   -0.23339E+04   -0.24823E-03  1216   0.422E-01    0.108E-01
DAV:   2    -0.233386424569E+04   -0.82235E-04   -0.83895E-04  1192   0.152E-01    0.114E-01
DAV:   3    -0.233386429637E+04   -0.50684E-04   -0.51633E-04  1112   0.220E-01
   1 F= -.23338643E+04 E0= -.23338643E+04  d E =-.767535E-16  mag=    36.0000

  free  energy   TOTEN  =     -2333.86429637 eV
  energy  without entropy=    -2333.86429637  energy(sigma->0) =    -2333.86429637
```

It printed this electrostatic potential at each atom, as an electron's energy in eV. Its atoms are O 1 to 108, As 109 to 126, Eu 127 to 132 and W 133 to 150.

```
       1 -77.0503       2 -77.1512       3 -77.3718       4 -77.1759       5 -77.4761
       6 -77.3241       7 -76.7080       8 -76.5840       9 -76.0474      10 -76.9713
      11 -76.0878      12 -76.5224      13 -76.9024      14 -77.4530      15 -76.9360
      16 -77.1809      17 -76.8118      18 -76.7646      19 -77.1802      20 -77.3253
      21 -77.4776      22 -77.0512      23 -77.3714      24 -77.1523      25 -76.7120
      26 -76.5846      27 -76.0449      28 -76.9728      29 -76.0859      30 -76.5205
      31 -76.9043      32 -77.4559      33 -76.9357      34 -77.1805      35 -76.8103
      36 -76.7639      37 -77.0504      38 -77.1514      39 -77.3720      40 -77.1786
      41 -77.4776      42 -77.3234      43 -76.7105      44 -76.5824      45 -76.0533
      46 -76.9751      47 -76.0851      48 -76.5241      49 -76.9023      50 -77.4553
      51 -76.9364      52 -77.1794      53 -76.8115      54 -76.7662      55 -77.1780
      56 -77.3248      57 -77.4787      58 -77.0501      59 -77.3706      60 -77.1518
      61 -76.7085      62 -76.5817      63 -76.0533      64 -76.9704      65 -76.0855
      66 -76.5234      67 -76.9039      68 -77.4547      69 -76.9360      70 -77.1803
      71 -76.8112      72 -76.7639      73 -77.0497      74 -77.1510      75 -77.3726
      76 -77.1772      77 -77.4778      78 -77.3251      79 -76.7114      80 -76.5860
      81 -76.0446      82 -76.9745      83 -76.0863      84 -76.5248      85 -76.9029
      86 -77.4545      87 -76.9332      88 -77.1810      89 -76.8118      90 -76.7673
      91 -77.1804      92 -77.3260      93 -77.4785      94 -77.0502      95 -77.3710
      96 -77.1524      97 -76.7088      98 -76.5837      99 -76.0474     100 -76.9785
     101 -76.0874     102 -76.5199     103 -76.9036     104 -77.4570     105 -76.9364
     106 -77.1799     107 -76.8102     108 -76.7663     109 -58.6460     110 -59.2026
     111 -58.5641     112 -58.6470     113 -59.2048     114 -58.5665     115 -58.6458
     116 -59.2016     117 -58.5668     118 -58.6465     119 -59.2027     120 -58.5648
     121 -58.6462     122 -59.2011     123 -58.5678     124 -58.6483     125 -59.2015
     126 -58.5687     127 -49.4499     128 -49.4521     129 -49.4463     130 -49.4465
     131 -49.4506     132 -49.4724     133 -51.1509     134 -50.9492     135 -50.9527
     136 -51.1516     137 -50.9474     138 -50.9562     139 -51.1521     140 -50.9503
     141 -50.9538     142 -51.1514     143 -50.9485     144 -50.9560     145 -51.1497
     146 -50.9508     147 -50.9540     148 -51.1527     149 -50.9482     150 -50.9540
```

#### The As-on-W antisite at −1

VASP's energies, step by step, were these.

```
   1 F= -.22889066E+04 E0= -.22889066E+04  d E =-.210279E-18  mag=    36.0000
   1 F= -.22889648E+04 E0= -.22889648E+04  d E =-.228896E+04  mag=    36.0000
   2 F= -.22890095E+04 E0= -.22890095E+04  d E =-.228901E+04  mag=    36.0000
   3 F= -.22890275E+04 E0= -.22890275E+04  d E =-.228903E+04  mag=    36.0000
   4 F= -.22891026E+04 E0= -.22891026E+04  d E =-.228910E+04  mag=    36.0000
   5 F= -.22891325E+04 E0= -.22891325E+04  d E =-.228913E+04  mag=    36.0000
   6 F= -.22892589E+04 E0= -.22892589E+04  d E =-.228926E+04  mag=    36.0000
   7 F= -.22892482E+04 E0= -.22892482E+04  d E =-.228925E+04  mag=    36.0000
   8 F= -.22893201E+04 E0= -.22893201E+04  d E =-.228932E+04  mag=    36.0000
   9 F= -.22892558E+04 E0= -.22892558E+04  d E =-.228926E+04  mag=    36.0000
  10 F= -.22894546E+04 E0= -.22894546E+04  d E =-.228945E+04  mag=    36.0000
   1 F= -.22894714E+04 E0= -.22894714E+04  d E =-.448474E-27  mag=    36.0000
   1 F= -.22894669E+04 E0= -.22894669E+04  d E =-.124313E-27  mag=    36.0000
   1 F= -.22890090E+04 E0= -.22890090E+04  d E =-.228901E+04  mag=    36.0000
   2 F= -.22894934E+04 E0= -.22894934E+04  d E =-.228949E+04  mag=    36.0000
   3 F= -.22892910E+04 E0= -.22892910E+04  d E =-.228929E+04  mag=    36.0000
   4 F= -.22894858E+04 E0= -.22894858E+04  d E =-.228949E+04  mag=    36.0000
   5 F= -.22894256E+04 E0= -.22894256E+04  d E =-.228943E+04  mag=    36.0000
   6 F= -.22894926E+04 E0= -.22894926E+04  d E =-.228949E+04  mag=    36.0000
   7 F= -.22894780E+04 E0= -.22894780E+04  d E =-.228948E+04  mag=    36.0000
   8 F= -.22894879E+04 E0= -.22894879E+04  d E =-.228949E+04  mag=    36.0000
   9 F= -.22876572E+04 E0= -.22876572E+04  d E =-.228766E+04  mag=    36.0000
  10 F= -.22894436E+04 E0= -.22894436E+04  d E =-.228944E+04  mag=    36.0000
  11 F= -.22894828E+04 E0= -.22894828E+04  d E =-.228948E+04  mag=    36.0000
  12 F= -.22894102E+04 E0= -.22894102E+04  d E =-.228941E+04  mag=    36.0000
   1 F= -.22894932E+04 E0= -.22894932E+04  d E =-.195406E-34  mag=    36.0000

  free  energy   TOTEN  =     -2289.49317211 eV
  energy  without entropy=    -2289.49317211  energy(sigma->0) =    -2289.49317211
```

Its potentials at the atoms were these. Its atoms are O 1 to 108, As 109 to 127, Eu 128 to 133 and W 134 to 150.

```
       1 -76.9747       2 -77.0457       3 -77.2799       4 -77.1036       5 -77.3973
       6 -77.0148       7 -76.6316       8 -76.6775       9 -76.0439      10 -77.0012
      11 -75.9980      12 -76.4804      13 -76.8457      14 -77.4493      15 -76.9341
      16 -77.1270      17 -76.8734      18 -76.7408      19 -77.2883      20 -77.4038
      21 -77.5483      22 -77.1245      23 -77.4358      24 -77.2458      25 -76.7792
      26 -76.5457      27 -76.1178      28 -77.0259      29 -76.1644      30 -76.5431
      31 -76.9792      32 -77.5861      33 -77.0146      34 -77.2583      35 -76.7954
      36 -76.8398      37 -76.9978      38 -77.0014      39 -77.2648      40 -77.0514
      41 -77.4188      42 -77.1865      43 -76.3923      44 -76.7058      45 -76.0022
      46 -76.8851      47 -76.0183      48 -76.4896      49 -76.6707      50 -77.4252
      51 -76.9190      52 -77.1279      53 -76.8878      54 -76.7054      55 -77.2860
      56 -77.3872      57 -77.5585      58 -77.1292      59 -77.4779      60 -77.2129
      61 -76.8251      62 -76.5640      63 -76.1510      64 -77.0819      65 -76.1040
      66 -76.5912      67 -76.9009      68 -77.5435      69 -77.0389      70 -77.2777
      71 -76.6132      72 -76.8326      73 -77.0014      74 -77.0232      75 -77.2320
      76 -77.1671      77 -77.3180      78 -77.2419      79 -76.6862      80 -76.6333
      81 -75.9767      82 -77.1647      83 -76.0239      84 -76.4808      85 -76.8983
      86 -76.9604      87 -75.4696      88 -76.1212      89 -76.9309      90 -76.6235
      91 -77.2974      92 -77.4111      93 -77.6023      94 -77.1568      95 -77.4835
      96 -77.2462      97 -76.7234      98 -76.5056      99 -76.1419     100 -77.0201
     101 -76.0796     102 -76.6623     103 -77.0170     104 -77.5146     105 -77.0568
     106 -77.2741     107 -76.8130     108 -76.8592     109 -58.5500     110 -59.1363
     111 -58.5175     112 -58.7428     113 -59.2583     114 -58.6604     115 -58.5362
     116 -59.0385     117 -58.5128     118 -58.6998     119 -59.3184     120 -58.6655
     121 -58.6217     122 -59.1780     123 -58.5099     124 -58.7284     125 -59.2903
     126 -58.6815     127 -58.6597     128 -49.5810     129 -49.4925     130 -49.4846
     131 -49.4569     132 -49.5278     133 -49.4367     134 -51.1423     135 -50.9385
     136 -50.9262     137 -51.2240     138 -50.9352     139 -51.0131     140 -51.1255
     141 -50.9235     142 -50.8905     143 -51.2456     144 -51.0160     145 -51.0414
     146 -50.8889     147 -50.9317     148 -51.2391     149 -51.0620     150 -51.0731
```

The difference from the perfect cell is −2289.4932 − (−2333.8643) = 44.371 eV, and E_corr = 0.124 − (−1)(−0.012) = +0.112 eV. So the formation energy changes by (44.483) − (44.495) = −0.01 eV. The last 14 of those steps, a run of their own, took 346 min of wall time on 16 CPU cores.

#### The W-on-As antisite at +1

VASP's energies, step by step, were these.

```
   1 F= -.23663877E+04 E0= -.23663877E+04  d E =-.159724E-15  mag=   -12.0000
   1 F= -.23645570E+04 E0= -.23645570E+04  d E =-.236456E+04  mag=   -12.0000
   2 F= -.23672806E+04 E0= -.23672806E+04  d E =-.236728E+04  mag=   -12.0000
   3 F= -.23669712E+04 E0= -.23669712E+04  d E =-.236697E+04  mag=   -12.0000
   4 F= -.23676552E+04 E0= -.23676552E+04  d E =-.236766E+04  mag=   -12.0000
   5 F= -.23674396E+04 E0= -.23674396E+04  d E =-.236744E+04  mag=   -12.0000
   6 F= -.23677765E+04 E0= -.23677765E+04  d E =-.236778E+04  mag=   -12.0000
   1 F= -.23677875E+04 E0= -.23677875E+04  d E =-.204102E-47  mag=   -12.0000
   1 F= -.23762592E+04 E0= -.23762592E+04  d E =-.652506E-34  mag=    36.0000
   1 F= -.23751298E+04 E0= -.23751298E+04  d E =-.237513E+04  mag=    36.0000
   2 F= -.23763021E+04 E0= -.23763021E+04  d E =-.237630E+04  mag=    36.0000
   3 F= -.23762358E+04 E0= -.23762358E+04  d E =-.237624E+04  mag=    36.0000
   4 F= -.23763225E+04 E0= -.23763225E+04  d E =-.237632E+04  mag=    36.0000
   5 F= -.23762828E+04 E0= -.23762828E+04  d E =-.237628E+04  mag=    36.0000
   6 F= -.23763212E+04 E0= -.23763212E+04  d E =-.237632E+04  mag=    36.0000
   7 F= -.23763298E+04 E0= -.23763298E+04  d E =-.237633E+04  mag=    36.0000
   8 F= -.23762049E+04 E0= -.23762049E+04  d E =-.237620E+04  mag=    36.0000
   9 F= -.23763219E+04 E0= -.23763219E+04  d E =-.237632E+04  mag=    36.0000
  10 F= -.23762922E+04 E0= -.23762922E+04  d E =-.237629E+04  mag=    36.0000
  11 F= -.23763221E+04 E0= -.23763221E+04  d E =-.237632E+04  mag=    36.0000
  12 F= -.23762964E+04 E0= -.23762964E+04  d E =-.237630E+04  mag=    36.0000
  13 F= -.23763261E+04 E0= -.23763261E+04  d E =-.237633E+04  mag=    36.0000
  14 F= -.23762929E+04 E0= -.23762929E+04  d E =-.237629E+04  mag=    36.0000
   1 F= -.23763356E+04 E0= -.23763356E+04  d E =-.666250E-16  mag=    36.0000

  free  energy   TOTEN  =     -2376.33564840 eV
  energy  without entropy=    -2376.33564840  energy(sigma->0) =    -2376.33564840
```

Its potentials at the atoms were these. Its atoms are O 1 to 108, As 109 to 125, Eu 126 to 131 and W 132 to 150.

```
       1 -77.0663       2 -77.3179       3 -77.5182       4 -77.1440       5 -77.6024
       6 -77.4964       7 -76.9281       8 -76.5124       9 -76.1022      10 -77.5568
      11 -76.1672      12 -76.6027      13 -77.0032      14 -77.3068      15 -77.1264
      16 -77.1932      17 -76.7339      18 -76.7948      19 -77.0850      20 -77.2209
      21 -77.3443      22 -76.9545      23 -77.2179      24 -77.0131      25 -76.5643
      26 -76.8751      27 -75.9838      28 -76.8514      29 -76.0369      30 -76.3970
      31 -76.8141      32 -77.3277      33 -76.8044      34 -77.0711      35 -76.8106
      36 -76.6960      37 -77.2309      38 -77.2490      39 -77.6592      40 -77.2094
      41 -78.0343      42 -77.4313      43 -76.8469      44 -76.4989      45 -76.1012
      46 -77.1189      47 -76.1458      48 -76.7828      49 -77.0079      50 -77.5861
      51 -77.0633      52 -77.3070      53 -76.7643      54 -76.9263      55 -77.0615
      56 -77.2073      57 -77.3301      58 -76.9693      59 -77.2122      60 -77.0188
      61 -76.5932      62 -76.6564      63 -76.0160      64 -76.8208      65 -75.9864
      66 -76.3661      67 -76.7953      68 -77.3245      69 -76.7774      70 -77.0156
      71 -76.8248      72 -76.6725      73 -77.0626      74 -77.2911      75 -77.5909
      76 -77.2403      77 -77.7707      78 -77.4770      79 -76.7726      80 -76.4757
      81 -76.0180      82 -77.0771      83 -76.3056      84 -76.8661      85 -77.6956
      86 -77.6260      87 -77.0102      88 -77.2933      89 -76.6860      90 -77.1725
      91 -77.0996      92 -77.1872      93 -77.3240      94 -76.9775      95 -77.2356
      96 -77.0005      97 -76.5645      98 -76.6209      99 -75.9544     100 -76.8321
     101 -75.9674     102 -76.3889     103 -76.8160     104 -77.2987     105 -76.7777
     106 -77.0243     107 -76.8315     108 -76.6934     109 -58.7693     110 -59.3756
     111 -58.5694     112 -58.5293     113 -59.0449     114 -58.4588     115 -58.7353
     116 -59.3569     117 -58.6709     118 -58.5193     119 -59.0778     120 -58.4600
     121 -58.9545     122 -58.7294     123 -58.5074     124 -59.0504     125 -58.4939
     126 -49.3896     127 -49.4481     128 -49.5296     129 -49.4082     130 -49.4790
     131 -49.4009     132 -51.2559     133 -51.0186     134 -50.9690     135 -51.0446
     136 -50.8240     137 -50.8642     138 -51.3185     139 -51.1014     140 -50.9700
     141 -51.0173     142 -50.8086     143 -50.9094     144 -51.6503     145 -51.2921
     146 -51.0462     147 -51.0061     148 -50.9953     149 -50.8399     150 -50.8663
```

The difference from the perfect cell is −2376.3356 − (−2333.8643) = −42.471 eV, and E_corr = 0.124 − (+1)(−0.007) = +0.131 eV. So the formation energy changes by (−42.340) − (−42.374) = +0.03 eV. The last 16 of those steps, a run of their own, took 344 min of wall time on 16 CPU cores.

#### The O vacancy at 0

VASP's energies, step by step, were these.

```
   1 F= -.23226902E+04 E0= -.23226902E+04  d E =-.261803E-16  mag=    34.0000
   1 F= -.23227619E+04 E0= -.23227619E+04  d E =-.232276E+04  mag=    34.0000
   2 F= -.23226256E+04 E0= -.23226256E+04  d E =-.232263E+04  mag=    34.0000
   3 F= -.23238837E+04 E0= -.23238837E+04  d E =-.232388E+04  mag=    34.0000
   4 F= -.23240722E+04 E0= -.23240722E+04  d E =-.232407E+04  mag=    34.0000
   5 F= -.23237405E+04 E0= -.23237405E+04  d E =-.232374E+04  mag=    34.0000
   6 F= -.23241628E+04 E0= -.23241628E+04  d E =-.232416E+04  mag=    34.0000
   7 F= -.23241147E+04 E0= -.23241147E+04  d E =-.232411E+04  mag=    34.0000
   8 F= -.23241894E+04 E0= -.23241894E+04  d E =-.232419E+04  mag=    34.0000
   9 F= -.23241069E+04 E0= -.23241069E+04  d E =-.232411E+04  mag=    34.0000
  10 F= -.23241858E+04 E0= -.23241858E+04  d E =-.232419E+04  mag=    34.0000
  11 F= -.23241219E+04 E0= -.23241219E+04  d E =-.232412E+04  mag=    34.0000
  12 F= -.23241893E+04 E0= -.23241893E+04  d E =-.232419E+04  mag=    34.0000
  13 F= -.23241307E+04 E0= -.23241307E+04  d E =-.232413E+04  mag=    34.0000
   1 F= -.23242080E+04 E0= -.23242080E+04  d E =-.406148E-61  mag=    34.0000
   1 F= -.23264712E+04 E0= -.23264712E+04  d E =-.997674E-25  mag=    36.0000
   1 F= -.23261650E+04 E0= -.23261650E+04  d E =-.232616E+04  mag=    36.0000
   2 F= -.23264751E+04 E0= -.23264751E+04  d E =-.232648E+04  mag=    36.0000
   3 F= -.23263381E+04 E0= -.23263381E+04  d E =-.232634E+04  mag=    36.0000
   4 F= -.23264598E+04 E0= -.23264598E+04  d E =-.232646E+04  mag=    36.0000
   5 F= -.23264522E+04 E0= -.23264522E+04  d E =-.232645E+04  mag=    36.0000
   6 F= -.23264222E+04 E0= -.23264222E+04  d E =-.232642E+04  mag=    36.0000
   7 F= -.23264847E+04 E0= -.23264847E+04  d E =-.232648E+04  mag=    36.0000
   8 F= -.23263809E+04 E0= -.23263809E+04  d E =-.232638E+04  mag=    36.0000
   9 F= -.23264921E+04 E0= -.23264921E+04  d E =-.232649E+04  mag=    36.0000
  10 F= -.23263927E+04 E0= -.23263927E+04  d E =-.232639E+04  mag=    36.0000
  11 F= -.23264860E+04 E0= -.23264860E+04  d E =-.232649E+04  mag=    36.0000
  12 F= -.23264341E+04 E0= -.23264341E+04  d E =-.232643E+04  mag=    36.0000
  13 F= -.23264908E+04 E0= -.23264908E+04  d E =-.232649E+04  mag=    36.0000
  14 F= -.23264560E+04 E0= -.23264560E+04  d E =-.232646E+04  mag=    36.0000
  15 F= -.23264870E+04 E0= -.23264870E+04  d E =-.232649E+04  mag=    36.0000
  16 F= -.23264288E+04 E0= -.23264288E+04  d E =-.232643E+04  mag=    36.0000
   1 F= -.23264959E+04 E0= -.23264959E+04  d E =-.418626E-13  mag=    36.0000

  free  energy   TOTEN  =     -2326.49585171 eV
  energy  without entropy=    -2326.49585171  energy(sigma->0) =    -2326.49585171
```

The difference from the perfect cell is −2326.4958 − (−2333.8643) = 7.368 eV. So the formation energy changes by (7.368) − (7.417) = −0.05 eV. The last 18 of those steps, a run of their own, took 407 min of wall time on 16 CPU cores.

The tables and diagrams keep the smaller cell's energies, so that all the defects are treated alike.

### Equilibrium

A charge state's concentration is its sites per cm³ times exp(−E_f/kT), held below the number of sites, which a defect's charges share, and the Fermi level is where all charges cancel. Different defects don't compete for a site. Only the chosen site and its equivalents are counted. The entropy of vibrations and of spins is left out, as are clusters of defects. Free carriers follow Boltzmann's statistics in one parabolic valley, whose mass comes from the curvatures along x, y and z at the band's very edge. Those are taken from the calculation that relaxed the crystal with no Hubbard term. In a band this undercounts the states, and so the carriers, if there are several valleys, other bands near the edge, or a heavy direction between the axes. For holes the inverse masses along x, y and z are 0.252, 0.105 and 0.367, so the mass is (1² × 3.97 × 9.52 × 2.72)^(1/3) = 4.69, where the first factor is the edge's degeneracy. No curvature was calculated for the band that holds the electrons here, so they take the free electron's mass. With a net moment each edge is taken to have one spin, so a band offers (2πmkT/h²)^(3/2) states, which at 600 K is 3.6×10²⁰ cm⁻³ for holes and 3.5×10¹⁹ cm⁻³ for electrons. The temperatures are chosen to show the trend, and aren't a recipe for growth. The crystal may not survive the higher ones.

#### O-rich

|  | 450 K | 600 K | 750 K | 900 K | E_f at 600 K (eV) |
|---|---|---|---|---|---|
| Fermi level (eV) | 1.44 | 1.44 | 1.44 | 1.44 |  |
| As-on-W antisite at −1 (cm⁻³) | 4.1×10⁹ | 3.8×10¹² | 2.3×10¹⁴ | 3.5×10¹⁵ | 1.06 |
| W-on-As antisite at +1 (cm⁻³) | 4.1×10⁹ | 3.8×10¹² | 2.3×10¹⁴ | 3.5×10¹⁵ | 1.06 |
| As-on-W antisite at 0 (cm⁻³) | 8.6×10² | 3.7×10⁷ | 2.3×10¹⁰ | 1.6×10¹² | 1.66 |
| O vacancy at 0 (cm⁻³) | 2.8×10¹ | 2.9×10⁶ | 2.9×10⁹ | 2.9×10¹¹ | 1.79 |
| As-on-Eu antisite at 0 (cm⁻³) | under 1 | 1.3×10⁴ | 3.9×10⁷ | 8.1×10⁹ | 2.07 |
| O interstitial at 0 (cm⁻³) | under 1 | 4.4×10³ | 1.6×10⁷ | 3.9×10⁹ | 2.12 |
| W-on-As antisite at 0 (cm⁻³) | under 1 | 4.3×10¹ | 4.0×10⁵ | 1.8×10⁸ | 2.36 |
| O interstitial at −1 (cm⁻³) | under 1 | under 1 | 8.8×10² | 1.1×10⁶ | 2.76 |
| Free holes (cm⁻³) | 2.0×10⁴ | 3.2×10⁸ | 1.1×10¹¹ | 6.1×10¹² |  |
| Free electrons (cm⁻³) | under 1 | 1.5×10⁴ | 2.5×10⁷ | 3.7×10⁹ |  |
| Fermi level after cooling to 300 K (eV) | 1.15 | 1.08 | 1.03 | 1.00 |  |
| Free holes after cooling (cm⁻³) | 5.1×10⁰ | 9.5×10¹ | 6.1×10² | 2.2×10³ |  |
| Free electrons after cooling (cm⁻³) | under 1 | under 1 | under 1 | under 1 |  |

For example, the As-on-W antisite at −1 has 3.0×10²¹ sites per cm³, and at 600 K it costs 1.060 eV, where kT is 0.0517 eV. That gives 3.8×10¹² cm⁻³.

The neutrality was solved again 300 times, with each formation energy drawn independently from its error bar. The middle 68% of those put the Fermi level at 600 K at 1.36 to 1.53 eV and the As-on-W antisite at −1 at 8.1×10¹¹ to 1.7×10¹³ cm⁻³, and after cooling gave under 1 to 2.1×10⁴ free holes and under 1 free electrons per cm³.

#### O-poor

|  | 450 K | 600 K | 750 K | 900 K | E_f at 600 K (eV) |
|---|---|---|---|---|---|
| Fermi level (eV) | 2.05 | 2.05 | 2.05 | 2.04 |  |
| O vacancy at 0 (cm⁻³) | 1.3×10¹⁵ | 5.1×10¹⁶ | 4.6×10¹⁷ | 2.0×10¹⁸ | 0.57 |
| As-on-Eu antisite at 0 (cm⁻³) | 9.7×10¹¹ | 2.3×10¹⁴ | 6.1×10¹⁵ | 5.4×10¹⁶ | 0.85 |
| W-on-As antisite at +1 (cm⁻³) | 4.1×10⁹ | 3.8×10¹² | 2.3×10¹⁴ | 3.6×10¹⁵ | 1.06 |
| As-on-W antisite at −1 (cm⁻³) | 4.1×10⁹ | 3.8×10¹² | 2.3×10¹⁴ | 3.5×10¹⁵ | 1.06 |
| O vacancy at −1 (cm⁻³) | 2.2×10⁶ | 1.4×10¹⁰ | 2.5×10¹² | 8.1×10¹³ | 1.35 |
| As-on-Eu antisite at −1 (cm⁻³) | 1.9×10² | 1.2×10⁷ | 9.1×10⁹ | 7.5×10¹¹ | 1.71 |
| W-on-As antisite at 0 (cm⁻³) | 7.1×10¹ | 5.8×10⁶ | 5.1×10⁹ | 4.7×10¹¹ | 1.75 |
| As interstitial at +3 (cm⁻³) | under 1 | 2.4×10³ | 1.0×10⁷ | 2.7×10⁹ | 2.15 |
| O vacancy at +1 (cm⁻³) | under 1 | 3.6×10² | 2.2×10⁶ | 7.4×10⁸ | 2.25 |
| As-on-W antisite at 0 (cm⁻³) | under 1 | 2.8×10² | 1.8×10⁶ | 6.2×10⁸ | 2.27 |
| As-on-Eu antisite at +1 (cm⁻³) | under 1 | 3.0×10⁰ | 4.8×10⁴ | 3.0×10⁷ | 2.50 |
| Free holes (cm⁻³) | under 1 | 2.4×10³ | 9.1×10⁶ | 2.3×10⁹ |  |
| Free electrons (cm⁻³) | 5.1×10⁵ | 2.0×10⁹ | 3.2×10¹¹ | 9.6×10¹² |  |
| Fermi level after cooling to 300 K (eV) | 2.31 | 2.44 | 2.52 | 2.57 |  |
| Free holes after cooling (cm⁻³) | under 1 | under 1 | under 1 | under 1 |  |
| Free electrons after cooling (cm⁻³) | 1.2×10³ | 1.8×10⁵ | 3.6×10⁶ | 2.6×10⁷ |  |

For example, the O vacancy at 0 has 3.0×10²¹ sites per cm³, and at 600 K it costs 0.569 eV, where kT is 0.0517 eV. That gives 5.1×10¹⁶ cm⁻³.

The neutrality was solved again 300 times, with each formation energy drawn independently from its error bar. The middle 68% of those put the Fermi level at 600 K at 1.97 to 2.14 eV and the O vacancy at 0 at 2.6×10¹⁶ to 8.9×10¹⁶ cm⁻³, and after cooling gave under 1 free holes and 3.7×10³ to 1.4×10⁶ free electrons per cm³.

In cooling, each kind of defect keeps the number that it had when hot, and only its charge changes.

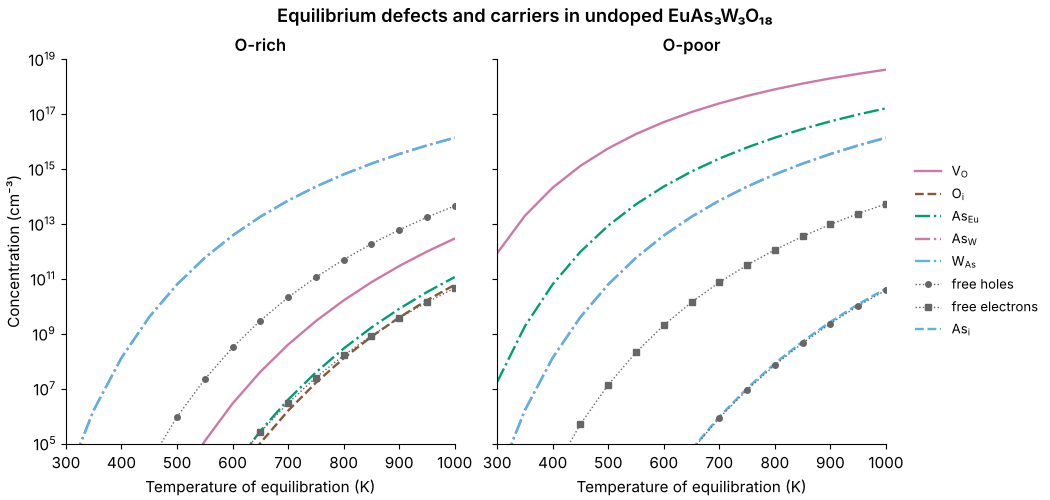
The concentrations of defects, summed over their charge states, and of carriers, if the crystal reaches equilibrium at each temperature. The formation energies and chemical potentials are those at 0 K. Two defects that compensate each other have nearly the same curve, so one can hide the other. What stays below the axis is left out.

#### With the masses of the whole bands

The calculation of the carriers' transport fitted the whole of its own r²SCAN+U bands, and gave density-of-states masses at 300 K of 8.05 for holes and 6.14 for electrons. Such masses change with the temperature, but held at those values they make 2(2πmkT/h²)^(3/2) at 600 K 1.6×10²¹ and 1.1×10²¹ cm⁻³. Solving the neutrality again with them shows how much the masses matter.

| Condition | Fermi level at 600 K (eV) | Free holes (cm⁻³) | Free electrons (cm⁻³) | Holes after cooling (cm⁻³) | Electrons after cooling (cm⁻³) |
|---|---|---|---|---|---|
| O-rich | 1.44 | 1.4×10⁹ | 4.6×10⁵ | 1.8×10³ | under 1 |
| O-poor | 2.05 | 1.1×10⁴ | 6.2×10¹⁰ | under 1 | 2.6×10⁷ |

Everything else here keeps the masses at the edges.

### Limits on doping

Doping moves the Fermi level towards a band, which makes the defects of opposite sign cheaper, and it stops where one of them costs nothing. Each limit is taken at the point of the chemical potentials' region that favours it most, which a linear programme finds, and which can lie between corners. For p-type doping that is Δμ = −10.32 eV for Eu, −4.51 eV for As, −9.17 eV for W and 0.05 eV for O. For n-type doping that is Δμ = −8.48 eV for Eu, −1.46 eV for As, −5.51 eV for W and −1.17 eV for O. Even under the best conditions for p-type doping, the W-on-As antisite at +1 costs nothing once the Fermi level falls to 0.38 eV, which is 0.38 eV short of the valence band. Even under the best conditions for n-type doping, the As-on-W antisite at −1 costs nothing once the Fermi level rises to 3.11 eV, which is 0.16 eV short of the conduction band. This says nothing of whether a suitable dopant exists.

### Limits

The supercell has 100 atoms. In 150 atoms the energy changed by −0.01 eV for the As-on-W antisite at −1, +0.03 eV for the W-on-As antisite at +1 and −0.05 eV for the O vacancy at 0. Each kind was calculated on one site, from one start for each charge, except for the few that were started again, where the lowest corrected formation energy counts. Clusters and impurities are left out, so the commonest defect is only that among defects of single atoms. The crystal has covalent As–O bonds, so a defect of a whole bonded group, which wasn't tried, could be cheaper. The diagrams, the sets and the equilibrium lack the Eu vacancy at −1, Eu vacancy at 0, Eu interstitial at +3, Eu interstitial at +1, Eu-on-W antisite at 0, As vacancy at −4, As vacancy at −3, As vacancy at −2, As interstitial at 0, W vacancy at −6, W vacancy at −5, W interstitial at +4 and W-on-As antisite at −1, for which no run reached a usable energy. Of the 34 states that count, 1 hadn't finished relaxing. In 32 of the others the energy had nearly stopped falling, but a force of over 0.1 eV/Å was left. The error bars cover the k-points, the charge correction and the unfinished relaxation, and leave out the cell's size, the functional and any lower minimum that no start found. The gap of 3.26 eV is that of r²SCAN+rVV10+U, against 3.21 eV in HSE06, and the free carriers and doping limits depend on it. Charges beyond those listed weren't tried. Semilocal DFT tends to bind holes on anions too weakly. Self-trapping wasn't tried. The filling of the shells with U wasn't controlled, so part of an energy's change with k may be a change of filling. Spin–orbit coupling is left out. The balance between an ion's charges, and so the levels and chemical potentials, depends on U. The ions' moments start parallel. A Hubbard term is added, with U − J = 7.5 eV on the f shell of Eu (fitted to give HSE06's gap), in the crystal and in every phase that holds that element.

